# Simulated properties of K3Np5Br28, polymorph S8

The nominal charges in K3Np5Br28 are K +1, Np +5 and Br -1. A structure search gave the polymorphs and their orderings their names. “The learned potential” is the interatomic potential of that search. PET-MAD and PET-OMat are open learned potentials, and are named wherever they're used. Our DFT code, like VASP, is a plane-wave DFT code. These logs supplement a report on the compound, whose other calculations supply the inputs that aren't derived here.

S8, an ordered state, as relaxed in r²SCAN+rVV10 with no U, in fractional coordinates:
P1; a 10.961, b 11.999, c 12.653, α 92.2, β 112.2, γ 105.4
K 0.223 0.428 0.938
K 0.715 0.446 0.944
K 0.454 0.280 0.468
Np 0.565 0.003 0.300
Np 0.094 0.380 0.211
Np 0.868 0.579 0.636
Np 0.326 0.164 0.759
Np 0.639 0.746 0.110
Br 0.463 0.997 0.460
Br 0.317 0.963 0.138
Br 0.813 0.041 0.461
Br 0.619 0.233 0.301
Br 0.883 0.798 0.633
Br 0.717 0.535 0.414
Br 0.563 0.511 0.116
Br 0.382 0.708 0.942
Br 0.570 0.205 0.735
Br 0.190 0.113 0.530
Br 0.268 0.465 0.434
Br 0.896 0.455 0.233
Br 0.539 0.766 0.292
Br 0.890 0.793 0.282
Br 0.291 0.302 0.183
Br 0.190 0.584 0.150
Br 0.851 0.355 0.635
Br 0.094 0.616 0.602
Br 0.297 0.940 0.771
Br 0.091 0.146 0.788
Br 0.933 0.296 0.982
Br 0.994 0.177 0.264
Br 0.636 0.537 0.668
Br 0.007 0.619 0.861
Br 0.474 0.216 0.987
Br 0.361 0.398 0.753
Br 0.655 0.989 0.120
Br 0.748 0.731 0.952
K has 8 or 9 Br at 3.26–3.89 Å; Np has 6 Br at 2.60–2.93 Å.
By those neighbours, the K polyhedra share corners and edges with one another and form sheets; the Np polyhedra share edges with one another and form isolated groups. All the bonds between cations and anions together form a three-dimensional network.

A calculation below may use another cell or other axes, or relax the structure again.

## Magnetism of K3Np5Br28, polymorph S8

These runs look for the magnetic ground state. They fix a Hubbard U, try several fillings of the open shells, and go on to compare spin orders where there are any to compare.

Starting structure, polymorph S8, as r²SCAN+rVV10 relaxed it
atoms  volume (Å³ an atom)
36     40.741

Our DFT code, linear response in r²SCAN+U, polymorph S8, in a first state, with U in = Np 4.0 eV, cell repeated 1×1×1
Crystal: 36 atoms, lattice volume = 1466.681 Å³
Np (atom 31 and its equivalents): n₀ = 3.7031, χ₀ = -0.3005 eV⁻¹, χ = -0.1543 eV⁻¹, U = 3.154 eV
Np (atom 32 and its equivalents): n₀ = 3.6757, χ₀ = -0.4412 eV⁻¹, χ = -0.1762 eV⁻¹, U = 3.410 eV
Np (atom 33 and its equivalents): n₀ = 3.7753, χ₀ = -0.6276 eV⁻¹, χ = -0.1803 eV⁻¹, U = 3.953 eV
Np (atom 34 and its equivalents): n₀ = 3.6728, χ₀ = -0.4476 eV⁻¹, χ = -0.1761 eV⁻¹, U = 3.445 eV
Np (atom 35 and its equivalents): n₀ = 3.6550, χ₀ = -0.3094 eV⁻¹, χ = -0.1568 eV⁻¹, U = 3.147 eV

Our DFT code, linear response in r²SCAN+U, polymorph S8, in the lowest state of the search below, with U in = Np 3.42 eV, cell repeated 1×1×1
Crystal: 36 atoms, lattice volume = 1466.681 Å³
Np (atom 31 and its equivalents): n₀ = 3.7394, χ₀ = -0.3298 eV⁻¹, χ = -0.1590 eV⁻¹, U = 3.258 eV
Np (atom 32 and its equivalents): n₀ = 3.7138, χ₀ = -0.5263 eV⁻¹, χ = -0.1846 eV⁻¹, U = 3.518 eV
Np (atom 33 and its equivalents): n₀ = 3.7782, χ₀ = -0.7248 eV⁻¹, χ = -0.1885 eV⁻¹, U = 3.924 eV
Np (atom 34 and its equivalents): n₀ = 3.7112, χ₀ = -0.5250 eV⁻¹, χ = -0.1840 eV⁻¹, U = 3.530 eV
Np (atom 35 and its equivalents): n₀ = 3.6928, χ₀ = -0.3323 eV⁻¹, χ = -0.1609 eV⁻¹, U = 3.207 eV



Occupation-matrix control in r²SCAN+U, polymorph S8, Np with 3 electrons on four of the cell's five Np ions, over which the whole cell's energy is shared, while the others start as they last ended: 64 of 64 starts converged, and the lowest 13 end within 1 meV an ion of each other
above lowest (eV an ion)  gap (eV)  moments (μB)
0.0000                    0.02      Br |m| 0.07 to 0.24 Np |m| 2.62 to 2.95

Occupation-matrix control in r²SCAN+U, polymorph S8, Np with 2 electrons on one of the cell's five Np ions, over which the whole cell's energy is shared, while the others start as they last ended: 37 of 37 starts converged, and the lowest 30 end within 1 meV an ion of each other
above lowest (eV an ion)  gap (eV)  moments (μB)
0.0000                    0.02      Br |m| 0.07 to 0.24 Np |m| 2.62 to 2.95

The routes to the ground state at that U, polymorph S8. Each is named for its start, which the run is free to leave. The fillings tried have the nominal charge's count of electrons, or one within an electron of it. Where none of them beat the state that the search began with, an element's lowest filling is that state's
route                          E (eV)         gap (eV)  moments (μB)
lowest of all                  -155730.17681  0.023     Br |m| 0.07 to 0.24 Np +2.89,+2.72,+2.62,+2.75,+2.95
each element's lowest filling  -155730.17677  0.023     Br |m| 0.07 to 0.24 Np +2.89,+2.72,+2.62,+2.75,+2.95
Our code's search              -155730.08936  0.025     Br |m| 0.07 to 0.24 Np +2.90,+2.88,+2.63,+2.88,+2.96
U-ramping                      not converged            none

Unlike fillings after relaxation of the cell and atoms in r²SCAN+U+D4, polymorph S8. The spin orders are calculated on filling 1
state                      atoms  volume (Å³ an atom)  space group  E (eV)         gap (eV)  moments (μB)
filling 1 (stopped short)  36     40.404               P1           -155734.02343  0.055     Br |m| 0.05 to 0.43 Np +2.94,+2.94,+2.84,+2.92,+2.96
filling 2 (stopped short)  36     40.741               P1           -155733.08607  0.172     Br |m| 0.06 to 0.23 Np +2.71,+2.73,+2.60,+2.75,+2.97
filling 3 (stopped short)  36     41.075               P1           -155733.87538  0.015     Br |m| 0.07 to 0.38 Np +2.96,+2.93,+2.92,+2.90,+2.96

The primitive cell to which the supercells and wavevectors below refer, and its spins, polymorph S8
a = -11.0022  -0.3511   0.5434  (Å; length 11.021)
b =   3.1040   2.1267 -11.5011  (Å; length 12.101)
c =   4.8486 -11.3013  -1.3270  (Å; length 12.369)
element  fractional position   moment (μB)
Np       0.5395 0.9839 0.2956  +2.94
Np       0.0983 0.3765 0.2222  +2.94
Np       0.8778 0.5954 0.6191  +2.84
Np       0.3191 0.1583 0.7711  +2.92
Np       0.6537 0.7600 0.1104  +2.96

Our DFT code, HSE06, polymorph S8, the lowest order, run in supercell 200/010/001
Crystal: 72 atoms, lattice volume = 2909.103 Å³
Magnetization: 0.0000 μB (298.0000 up, 298.0000 down)
Absolute magnetization: 39.9168 μB (∫|ρ↑−ρ↓|, with the PAW one-centre terms)
E sigma→0 (E₀):  -310918.754929 eV

Our DFT code, HSE06, polymorph S8, a rival (uuduuddudd in 200/010/001), run in supercell 200/010/001
Crystal: 72 atoms, lattice volume = 2909.103 Å³
Magnetization: 0.0000 μB (298.0000 up, 298.0000 down)
Absolute magnetization: 39.7113 μB (∫|ρ↑−ρ↓|, with the PAW one-centre terms)
E sigma→0 (E₀):  -310918.702972 eV

No Monte Carlo for polymorph S8, as the fit doesn't determine the couplings: it misses an order that is left out by over two fifths of the rms energy
range of the orders' energies, a spin, over k_B (K): 696

The lowest order after its own relaxation in r²SCAN+U+D4, polymorph S8. A supercell has its own k-mesh, so this energy doesn't compare with the primitive cell's
state         atoms  volume (Å³ an atom)  space group  E (eV)         gap (eV)  moments (μB)
lowest order  72     39.537               P1           -311473.77572  0.635     Br |m| 0.01 to 0.42 Np |m| 2.93 to 2.97



Our DFT code, the run with spin–orbit coupling, polymorph S8. Fully relativistic potentials give this energy a zero of its own.
r²SCAN+U gives a shell that isn't half full too little orbital moment, in an f shell by several times, so its orbital and total moments here are unreliable
Magnetization: |M| = 1.9645 μB,  M = (-1.9645, -0.0104, -0.0067) μB
E sigma→0 (E₀):  -310987.539030 eV
Magnetization: |M| = 1.9645 μB,  M = (-1.9645, -0.0103, -0.0067) μB
E sigma→0 (E₀):  -310987.539034 eV
--- Hubbard shell moments (per corrected site; Tr N in electrons; μ in μ_B) ---
  shell 0 (Np): Tr N=3.6085  μ_S=(+2.9342, -0.0014, -0.0011)  μ_L=(-1.5087, +0.0228, +0.0118)  μ=(+1.4255, +0.0214, +0.0107)
  shell 1 (Np): Tr N=3.6461  μ_S=(+2.9518, +0.0057, +0.0054)  μ_L=(-1.4175, -0.0574, -0.0486)  μ=(+1.5343, -0.0517, -0.0432)
  shell 2 (Np): Tr N=3.6460  μ_S=(+2.9679, -0.0006, -0.0003)  μ_L=(-1.5190, +0.0164, +0.0020)  μ=(+1.4489, +0.0158, +0.0017)
  shell 3 (Np): Tr N=3.6452  μ_S=(+2.9698, -0.0042, +0.0028)  μ_L=(-1.5143, +0.0455, -0.0178)  μ=(+1.4555, +0.0413, -0.0150)
  shell 4 (Np): Tr N=3.6198  μ_S=(+2.9426, -0.0014, -0.0004)  μ_L=(-1.4878, +0.0200, +0.0037)  μ=(+1.4548, +0.0186, +0.0032)
  (the other shells' lines are left out)

Our DFT code, high-frequency dielectric response in HSE06, polymorph S8
The run left the spins that it started with, so it sets no share of exact exchange, and the final method is HSE06+D4.

On the structure relaxed in HSE06+D4, polymorph S8 (72 atoms, P1, 38.123 Å³ an atom). The gaps are between the points of a coarse k-mesh, and so are upper limits
method and order          E (eV)         gap (eV)  net moment (μB)  moments (μB)
HSE06+D4, lowest order    -310939.65845  1.474     0.0              Br |m| 0.00 to 0.42 Np |m| 2.90 to 2.93
HSE06+D4, parallel spins  -310938.85433  1.465     24.0             Br |m| 0.00 to 0.43 Np |m| 0.97 to 2.93
runs in which some moments turned over or changed size, to under a third, and which so ended in another state than they started in: the second row
runs in which an ion fell to a lower spin than it had in that relaxation, so that their energies don't compare spin orders: the second row
before its relaxations r²SCAN+U gave this order next to no gap, so these gaps come from the relaxations, from the exact exchange or from the coarse mesh

### Limits

An order is the lowest only among the collinear ones that were tried, and on the one state of the open shells that they started from. Any temperature is for classical spins with fitted couplings. For an open f shell that isn't half filled, those leave out the shell's large anisotropy, and the temperature is no prediction.

## Vibrations at the zone centre, in DFT: polymorph S8 of K3Np5Br28

### The relaxed cell

A calculation with spin can converge on a state that isn't the lowest. With a U, here 3.42 eV on Np, several fillings of a partly filled shell can each be self-consistent too. So a single point in r²SCAN+rVV10+U came before the relaxation, on a coarse k-mesh and with scf.lower_state_search set to standard. At that setting our DFT code can try other magnetic orders of the same cell and keep a lower one. It doesn't always try any, and no setting proves that a state is the lowest.

That run ended at an energy of -100.2069 eV, with a net moment of 10.00 μB in its cell. The sizes of the atoms' moments moved from their starting values by up to 0.81 μB. The relaxed cell has a net moment of 14.00 μB, with opposed moments (5 Np up, 2 Br down). The sizes of its atoms' moments differ from the single point's by up to 0.33 μB. The table has each atom that was given a starting moment or ended either run with at least 0.3 μB. These moments needn't add up to the cell's.

| Atom | Start (μB) | After the single point (μB) | Relaxed (μB) |
|---|---:|---:|---:|
| Br10 | 0.00 | -0.20 | -0.33 |
| Br22 | 0.00 | -0.21 | -0.40 |
| Np1 | 2.70 | 2.78 | 3.04 |
| Np2 | 2.70 | 2.82 | 3.06 |
| Np3 | 1.92 | 2.73 | 3.06 |
| Np4 | 2.70 | 2.83 | 3.05 |
| Np5 | 2.70 | 3.04 | 3.05 |

Frequencies are curvatures of the energy at its minimum, and a low one moves a lot with a small error in the structure. So the cell and the atoms were relaxed again with the settings that give the forces: r²SCAN+rVV10 with a Hubbard U of 3.42 eV on Np in our DFT code, with projector-augmented waves up to 396 eV and a mesh of 4×3×3 k-points through Γ. All the runs here are without spin–orbit coupling. Our DFT code's steps follow, between which the energy can also shift slightly as the basis follows the cell. The aim was forces under 0.004 eV/Å and stresses under 0.01 GPa.

| Step | Energy above the lowest (meV/atom) | Largest force component (eV/Å) | Pressure (GPa) |
| --- | --- | --- | --- |
| 1 | 132.693 | 0.7727 | 1.173 |
| 2 | 118.305 | 0.5469 | -0.509 |
| 3 | 111.989 | 0.5877 | 1.002 |
| 4 | 109.588 | 0.4228 | -0.840 |
| 5 | 102.902 | 0.1555 | -0.004 |
| 6 | 99.823 | 0.2632 | 0.028 |
| 7 | 96.074 | 0.2414 | 0.068 |
| 8 | 91.016 | 0.4472 | 0.171 |
| 9 | 87.872 | 0.7248 | -0.075 |
| 10 | 81.165 | 0.3557 | -0.133 |
| 11 | 72.214 | 0.4745 | -0.169 |
| 12 | 69.482 | 0.5184 | -0.105 |
| 13 | 66.655 | 0.6473 | -0.096 |
| 14 | 61.578 | 0.6255 | -0.066 |
| 15 | 59.040 | 0.6097 | -0.185 |
| 16 | 55.198 | 0.4632 | -0.082 |
| 17 | 50.548 | 0.3756 | -0.028 |
| 18 | 44.992 | 0.4311 | 0.026 |
| 19 | 38.115 | 0.3325 | 0.010 |
| 20 | 34.800 | 1.2006 | 0.184 |
| 21 | 31.735 | 0.5273 | -0.018 |
| 22 | 27.779 | 0.2247 | 0.142 |
| 23 | 26.148 | 0.1750 | 0.046 |
| 24 | 25.276 | 0.1655 | 0.024 |
| 25 | 24.209 | 0.1591 | -0.005 |
| 26 | 22.522 | 0.1818 | -0.028 |
| 27 | 19.418 | 0.2238 | -0.017 |
| 28 | 14.696 | 0.2309 | -0.026 |
| 29 | 13.547 | 0.1769 | -0.012 |
| 30 | 12.641 | 0.1681 | 0.003 |
| 31 | 11.488 | 0.1593 | -0.013 |
| 32 | 10.098 | 0.1291 | 0.003 |
| 33 | 8.430 | 0.1005 | -0.014 |
| 34 | 6.728 | 0.0845 | 0.000 |
| 35 | 4.615 | 0.1112 | 0.001 |
| 36 | 4.615 | 0.1112 | 0.001 |
| 37 | 4.073 | 0.0704 | 0.008 |
| 38 | 3.301 | 0.0918 | -0.023 |
| 39 | 2.532 | 0.0953 | 0.034 |
| 40 | 1.584 | 0.0482 | 0.008 |
| 41 | 1.364 | 0.0494 | 0.009 |
| 42 | 1.331 | 0.0701 | 0.016 |
| 43 | 1.144 | 0.0448 | 0.025 |
| 44 | 0.804 | 0.0357 | 0.009 |
| 45 | 0.792 | 0.1466 | -0.023 |
| 46 | 0.663 | 0.0277 | -0.003 |
| 47 | 0.564 | 0.0400 | 0.001 |
| 48 | 0.409 | 0.0350 | -0.004 |
| 49 | 0.204 | 0.0474 | -0.006 |
| 50 | 0.042 | 0.0145 | 0.003 |
| 51 | 0.006 | 0.0104 | 0.002 |
| 52 | 0.001 | 0.0063 | 0.001 |
| 53 | 0.000 | 0.0019 | 0.000 |

The volume went from 40.741 to 35.513 Å³ per atom. The total energy at rest is -2.9162 eV per atom, which compares only with runs of the same build and settings and the same U. The space group is P1 and the point group 1. The gap on this mesh is 0.59 eV. The primitive cell that it returned, averaged over that symmetry, has these vectors, as rows in Å. They fix the Cartesian axes x, y and z of every tensor below:

```
11.0230   0.1092   0.7356
-3.0767  10.8665   0.7685
-4.0457  -0.7478  10.3103
```

| Atom | Fractional coordinates in the primitive cell | Moment (μB) |
| --- | --- | --- |
| K1 | 0.14568 0.45891 0.72405 | 0.00 |
| K2 | 0.73376 0.40618 0.90676 | 0.00 |
| K3 | 0.49906 0.30844 0.50095 | 0.00 |
| Br1 | 0.41440 0.92763 0.43525 | -0.06 |
| Br2 | 0.25899 0.94035 -0.00212 | -0.04 |
| Br3 | 0.74186 -0.03612 0.74672 | 0.00 |
| Br4 | 0.66668 0.18906 0.36916 | -0.06 |
| Br5 | 0.89083 0.83744 0.79262 | -0.01 |
| Br6 | 0.69081 0.54706 0.33957 | -0.04 |
| Br7 | 0.60517 0.62802 -0.01043 | -0.06 |
| Br8 | 0.42262 0.75657 0.83732 | -0.05 |
| Br9 | 0.56186 0.13003 0.76443 | -0.04 |
| Br10 | 0.19777 0.07698 0.53895 | -0.33 |
| Br11 | 0.29836 0.48359 0.39133 | -0.05 |
| Br12 | 0.95507 0.49784 0.17456 | -0.06 |
| Br13 | 0.45252 0.75851 0.21513 | -0.05 |
| Br14 | 0.81068 0.86851 0.45157 | -0.03 |
| Br15 | 0.27235 0.16172 0.24353 | -0.03 |
| Br16 | 0.25451 0.46086 0.03567 | -0.04 |
| Br17 | 0.82027 0.38949 0.64319 | -0.03 |
| Br18 | 0.04581 0.64836 0.49697 | -0.05 |
| Br19 | 0.27793 0.87378 0.70072 | -0.04 |
| Br20 | 0.09260 0.16576 0.79574 | -0.06 |
| Br21 | 0.92707 0.21006 1.01314 | -0.05 |
| Br22 | 1.00858 0.21451 0.39371 | -0.40 |
| Br23 | 0.61157 0.60729 0.63799 | -0.05 |
| Br24 | 0.02267 0.64297 0.83911 | -0.02 |
| Br25 | 0.48434 0.23732 1.04162 | -0.05 |
| Br26 | 0.39287 0.36678 0.73377 | -0.03 |
| Br27 | 0.66598 1.00528 0.11083 | -0.04 |
| Br28 | 0.94041 0.83760 1.17031 | -0.06 |
| Np1 | 0.46159 0.03081 0.22066 | 3.04 |
| Np2 | 0.11752 0.34670 0.19854 | 3.06 |
| Np3 | 0.84571 0.64086 0.59367 | 3.06 |
| Np4 | 0.32348 0.12385 0.80536 | 3.05 |
| Np5 | 0.70363 0.77424 0.20342 | 3.05 |

In the relaxation for these runs 3 K–Br distances in the cell grew from 3.35 to 4.83 Å on average, 3 K–Br distances in the cell shrank from 4.17 to 3.33 Å on average, 2 Br–Br distances in the cell shrank from 3.73 to 2.39 Å on average, 7 Br–Np distances in the cell grew from 2.65 to 3.60 Å on average and one Br atom moved by 3.47 Å, the most of any, so the results are of another bonding state than the one that they started from.

The spins are collinear and parallel, but for moments under 0.5 μB, with 14.0 μB in the cell: opposed moments (5 Np up, 2 Br down), sizes up to 1.14 μB from the start's; the magnetic calculations found this polymorph's lowest order in another arrangement of its atoms, so it isn't used here.

The U is the same as in the magnetic calculations, where it is calculated by linear response. A U belongs to its program's projectors, so this one is our DFT code's alone.

### Displaced cells and force constants

Each atom that symmetry doesn't relate to an earlier one was moved by 0.015 Å, in as many directions as its site's symmetry needs, and in both senses unless symmetry turns one into the other. That takes 216 cells, where there would be 216 without symmetry. Our DFT code returned these energies in eV (at zero smearing) and forces along x, y and z in eV/Å, with the shifts in Å:

```
at rest; energy -104.984019
K1 0.00104 -0.00090 0.00022
K2 0.00018 -0.00045 -0.00012
K3 0.00021 0.00055 -0.00008
Br1 -0.00018 0.00002 0.00043
Br2 0.00041 0.00001 0.00104
Br3 -0.00023 -0.00001 -0.00011
Br4 -0.00039 0.00015 -0.00019
Br5 0.00033 -0.00020 0.00053
Br6 -0.00033 0.00015 -0.00081
Br7 -0.00011 -0.00051 -0.00094
Br8 0.00036 0.00032 -0.00102
Br9 0.00063 -0.00066 0.00049
Br10 -0.00053 0.00059 -0.00073
Br11 0.00005 -0.00009 -0.00019
Br12 -0.00052 0.00037 -0.00007
Br13 0.00073 -0.00049 -0.00013
Br14 0.00003 -0.00030 -0.00004
Br15 0.00073 -0.00051 0.00066
Br16 0.00028 0.00019 -0.00034
Br17 -0.00099 -0.00036 -0.00063
Br18 0.00101 0.00084 0.00057
Br19 -0.00035 -0.00142 0.00026
Br20 0.00012 -0.00014 -0.00007
Br21 -0.00065 0.00015 0.00012
Br22 0.00058 0.00004 -0.00016
Br23 -0.00027 -0.00034 0.00020
Br24 -0.00040 0.00127 0.00019
Br25 0.00019 0.00074 0.00023
Br26 0.00001 0.00036 -0.00014
Br27 0.00035 0.00024 -0.00059
Br28 -0.00033 0.00004 -0.00020
Np1 0.00031 0.00001 -0.00071
Np2 -0.00089 -0.00086 0.00188
Np3 -0.00051 -0.00017 -0.00001
Np4 -0.00037 0.00097 -0.00109
Np5 -0.00055 0.00051 0.00153

K1 moved by 0.01497 0.00015 0.00100; energy -104.983753
K1 -0.03647 0.01406 -0.00657
K2 0.00158 -0.00014 -0.00044
K3 0.00146 0.00072 -0.00007
Br1 -0.00024 0.00005 0.00043
Br2 0.00057 0.00036 0.00070
Br3 -0.00070 0.00069 -0.00050
Br4 -0.00060 -0.00017 -0.00063
Br5 0.00223 -0.00216 0.00130
Br6 -0.00048 0.00061 -0.00181
Br7 0.00003 -0.00089 -0.00146
Br8 0.00064 0.00006 -0.00092
Br9 -0.00131 -0.00029 0.00069
Br10 -0.00037 0.00074 -0.00037
Br11 0.00005 0.00046 0.00109
Br12 -0.00011 0.00000 0.00022
Br13 0.00050 -0.00042 -0.00024
Br14 -0.00020 0.00025 -0.00080
Br15 0.00061 -0.00039 0.00068
Br16 0.00059 0.00032 0.00020
Br17 0.00500 0.00325 0.00177
Br18 0.00229 -0.00050 0.00204
Br19 -0.00074 -0.00103 -0.00006
Br20 0.00130 0.00101 0.00000
Br21 -0.00033 0.00017 0.00109
Br22 0.00052 0.00020 -0.00010
Br23 -0.00228 -0.00034 0.00027
Br24 0.00281 -0.00109 -0.00315
Br25 0.00016 0.00123 -0.00037
Br26 0.01896 -0.00324 0.00093
Br27 0.00020 0.00037 -0.00072
Br28 -0.00049 -0.00001 -0.00032
Np1 0.00078 -0.00024 0.00000
Np2 -0.00219 -0.00173 -0.00020
Np3 0.00634 -0.00703 0.00421
Np4 -0.00002 -0.00513 -0.00009
Np5 -0.00011 0.00031 0.00316

K1 moved by -0.01497 -0.00015 -0.00100; energy -104.983723
K1 0.03829 -0.01569 0.00710
K2 -0.00126 -0.00081 0.00023
K3 -0.00102 0.00038 -0.00009
Br1 -0.00012 0.00000 0.00044
Br2 0.00025 -0.00035 0.00137
Br3 0.00025 -0.00070 0.00028
Br4 -0.00017 0.00047 0.00024
Br5 -0.00160 0.00175 -0.00023
Br6 -0.00019 -0.00031 0.00019
Br7 -0.00028 -0.00015 -0.00042
Br8 0.00008 0.00060 -0.00113
Br9 0.00257 -0.00104 0.00029
Br10 -0.00068 0.00044 -0.00108
Br11 0.00006 -0.00063 -0.00146
Br12 -0.00092 0.00074 -0.00038
Br13 0.00097 -0.00056 -0.00003
Br14 0.00025 -0.00084 0.00071
Br15 0.00086 -0.00063 0.00064
Br16 -0.00006 0.00004 -0.00092
Br17 -0.00746 -0.00409 -0.00323
Br18 -0.00028 0.00219 -0.00088
Br19 0.00005 -0.00182 0.00059
Br20 -0.00101 -0.00123 -0.00014
Br21 -0.00098 0.00013 -0.00086
Br22 0.00064 -0.00012 -0.00023
Br23 0.00173 -0.00035 0.00013
Br24 -0.00379 0.00382 0.00363
Br25 0.00020 0.00024 0.00084
Br26 -0.01790 0.00357 -0.00113
Br27 0.00051 0.00010 -0.00046
Br28 -0.00017 0.00008 -0.00009
Np1 -0.00017 0.00027 -0.00142
Np2 0.00044 0.00002 0.00395
Np3 -0.00740 0.00678 -0.00429
Np4 -0.00072 0.00704 -0.00210
Np5 -0.00099 0.00070 -0.00011

K1 moved by -0.00408 0.01440 0.00102; energy -104.983763
K1 0.02490 -0.02791 0.00762
K2 -0.00041 -0.00103 -0.00018
K3 -0.00033 0.00041 0.00015
Br1 -0.00029 -0.00025 0.00072
Br2 0.00047 -0.00060 0.00169
Br3 0.00030 -0.00088 0.00029
Br4 -0.00029 0.00014 -0.00005
Br5 -0.00154 0.00196 -0.00022
Br6 -0.00001 0.00020 -0.00011
Br7 0.00005 -0.00055 -0.00077
Br8 0.00057 -0.00073 -0.00059
Br9 0.00241 -0.00109 0.00025
Br10 -0.00095 0.00057 -0.00151
Br11 0.00011 0.00015 -0.00025
Br12 -0.00090 0.00083 -0.00022
Br13 0.00105 -0.00070 -0.00010
Br14 0.00032 -0.00079 0.00051
Br15 0.00084 -0.00055 0.00069
Br16 0.00026 0.00017 -0.00012
Br17 -0.00025 0.00147 -0.00058
Br18 0.00072 0.00604 -0.00554
Br19 -0.00035 -0.00048 -0.00089
Br20 0.00327 0.00856 -0.00123
Br21 -0.00070 0.00034 0.00039
Br22 0.00118 -0.00022 -0.00051
Br23 0.00088 0.00007 0.00009
Br24 -0.00455 0.00447 0.00426
Br25 0.00032 0.00042 0.00107
Br26 -0.00933 0.00250 -0.00090
Br27 0.00063 -0.00012 -0.00057
Br28 -0.00029 -0.00003 -0.00010
Np1 -0.00001 0.00099 -0.00155
Np2 -0.00079 -0.00178 0.00193
Np3 -0.00883 0.00078 -0.00288
Np4 -0.00746 0.00663 -0.00177
Np5 -0.00102 0.00106 0.00098

K1 moved by 0.00408 -0.01440 -0.00102; energy -104.983796
K1 -0.02270 0.02631 -0.00718
K2 0.00074 0.00009 -0.00003
K3 0.00077 0.00069 -0.00031
Br1 -0.00007 0.00030 0.00015
Br2 0.00035 0.00061 0.00037
Br3 -0.00076 0.00088 -0.00052
Br4 -0.00049 0.00016 -0.00034
Br5 0.00219 -0.00238 0.00129
Br6 -0.00066 0.00010 -0.00151
Br7 -0.00030 -0.00048 -0.00111
Br8 0.00017 0.00139 -0.00143
Br9 -0.00117 -0.00023 0.00072
Br10 -0.00010 0.00062 0.00007
Br11 0.00000 -0.00033 -0.00014
Br12 -0.00014 -0.00009 0.00006
Br13 0.00042 -0.00027 -0.00017
Br14 -0.00027 0.00020 -0.00060
Br15 0.00063 -0.00048 0.00063
Br16 0.00028 0.00019 -0.00060
Br17 -0.00169 -0.00216 -0.00065
Br18 0.00120 -0.00416 0.00645
Br19 -0.00035 -0.00236 0.00141
Br20 -0.00301 -0.00949 0.00122
Br21 -0.00060 -0.00005 -0.00015
Br22 -0.00004 0.00030 0.00019
Br23 -0.00143 -0.00076 0.00031
Br24 0.00344 -0.00173 -0.00374
Br25 0.00004 0.00104 -0.00060
Br26 0.00963 -0.00180 0.00066
Br27 0.00008 0.00059 -0.00061
Br28 -0.00037 0.00011 -0.00030
Np1 0.00062 -0.00097 0.00014
Np2 -0.00095 0.00009 0.00182
Np3 0.00776 -0.00114 0.00281
Np4 0.00680 -0.00473 -0.00039
Np5 -0.00007 -0.00006 0.00208

K1 moved by -0.00547 -0.00101 0.01393; energy -104.983894
K1 0.00838 0.00199 -0.01450
K2 -0.00042 -0.00051 -0.00035
K3 -0.00001 0.00070 0.00005
Br1 -0.00005 0.00020 0.00017
Br2 0.00032 -0.00009 0.00104
Br3 0.00030 -0.00060 0.00015
Br4 -0.00043 0.00006 -0.00034
Br5 -0.00113 0.00149 0.00059
Br6 -0.00052 0.00021 -0.00117
Br7 0.00009 -0.00076 -0.00091
Br8 0.00007 0.00048 -0.00093
Br9 0.00119 -0.00088 0.00050
Br10 -0.00090 0.00079 -0.00075
Br11 0.00029 -0.00125 -0.00298
Br12 0.00013 0.00004 -0.00037
Br13 0.00059 -0.00053 -0.00015
Br14 -0.00020 -0.00011 -0.00037
Br15 0.00040 -0.00017 0.00044
Br16 0.00296 0.00158 0.00709
Br17 -0.00148 -0.00093 -0.00038
Br18 -0.00004 -0.00433 0.00697
Br19 -0.00028 -0.00146 -0.00001
Br20 -0.00076 -0.00247 0.00013
Br21 -0.00042 0.00053 -0.00040
Br22 0.00140 0.00000 -0.00110
Br23 -0.00031 -0.00032 0.00027
Br24 -0.00401 0.00425 0.00454
Br25 0.00019 0.00073 0.00036
Br26 -0.00535 0.00112 -0.00113
Br27 0.00031 0.00035 -0.00066
Br28 -0.00032 0.00007 -0.00032
Np1 0.00051 -0.00017 -0.00007
Np2 -0.00431 -0.00239 0.00831
Np3 0.00302 -0.00008 -0.00396
Np4 0.00094 0.00225 -0.00211
Np5 -0.00018 0.00023 0.00235

K1 moved by 0.00547 0.00101 -0.01393; energy -104.983901
K1 -0.00603 -0.00416 0.01436
K2 0.00076 -0.00042 0.00012
K3 0.00044 0.00040 -0.00020
Br1 -0.00030 -0.00015 0.00070
Br2 0.00049 0.00009 0.00103
Br3 -0.00075 0.00059 -0.00037
Br4 -0.00035 0.00023 -0.00005
Br5 0.00178 -0.00190 0.00048
Br6 -0.00015 0.00009 -0.00046
Br7 -0.00033 -0.00027 -0.00098
Br8 0.00064 0.00018 -0.00112
Br9 0.00006 -0.00044 0.00048
Br10 -0.00015 0.00039 -0.00070
Br11 -0.00019 0.00108 0.00261
Br12 -0.00115 0.00070 0.00022
Br13 0.00088 -0.00045 -0.00012
Br14 0.00025 -0.00048 0.00028
Br15 0.00106 -0.00084 0.00088
Br16 -0.00239 -0.00125 -0.00718
Br17 -0.00045 0.00024 -0.00087
Br18 0.00196 0.00624 -0.00598
Br19 -0.00042 -0.00139 0.00054
Br20 0.00103 0.00220 -0.00027
Br21 -0.00088 -0.00022 0.00065
Br22 -0.00024 0.00010 0.00077
Br23 -0.00024 -0.00037 0.00012
Br24 0.00307 -0.00158 -0.00413
Br25 0.00018 0.00074 0.00012
Br26 0.00540 -0.00041 0.00091
Br27 0.00040 0.00013 -0.00052
Br28 -0.00034 0.00001 -0.00008
Np1 0.00010 0.00019 -0.00136
Np2 0.00252 0.00065 -0.00454
Np3 -0.00400 -0.00030 0.00395
Np4 -0.00170 -0.00028 -0.00008
Np5 -0.00090 0.00077 0.00071

K2 moved by 0.01497 0.00015 0.00100; energy -104.983902
K1 0.00245 -0.00111 0.00011
K2 -0.01559 0.00083 -0.00269
K3 -0.00032 0.00046 0.00044
Br1 -0.00039 -0.00011 0.00068
Br2 0.00014 -0.00048 0.00101
Br3 -0.00035 -0.00019 0.00006
Br4 -0.00018 0.00039 0.00029
Br5 -0.00072 0.00090 0.00024
Br6 -0.00019 -0.00017 -0.00012
Br7 0.00085 -0.00101 -0.00108
Br8 0.00196 -0.00063 0.00033
Br9 0.00218 -0.00054 0.00042
Br10 -0.00054 0.00040 -0.00136
Br11 -0.00031 -0.00036 -0.00110
Br12 0.00068 0.00157 0.00289
Br13 0.00062 -0.00057 -0.00008
Br14 0.00018 -0.00053 0.00056
Br15 -0.00053 0.00015 0.00061
Br16 -0.00079 -0.00023 -0.00007
Br17 0.00211 -0.00206 -0.00347
Br18 0.00078 0.00063 0.00076
Br19 -0.00108 -0.00125 -0.00029
Br20 -0.00103 -0.00010 -0.00029
Br21 0.00202 -0.00372 -0.00018
Br22 0.00100 0.00019 -0.00056
Br23 0.00206 -0.00034 0.00028
Br24 0.00061 -0.00012 0.00156
Br25 0.00175 -0.00003 -0.00036
Br26 0.00084 -0.00143 0.00066
Br27 0.00050 0.00011 -0.00057
Br28 0.00037 0.00024 -0.00015
Np1 0.00067 0.00166 -0.00257
Np2 0.00291 -0.00065 0.00706
Np3 -0.00309 0.00321 -0.00333
Np4 0.00141 0.00531 0.00100
Np5 -0.00102 -0.00035 -0.00073

K2 moved by -0.01497 -0.00015 -0.00100; energy -104.983897
K1 -0.00037 -0.00070 0.00032
K2 0.01597 -0.00159 0.00242
K3 0.00075 0.00064 -0.00059
Br1 0.00004 0.00016 0.00018
Br2 0.00068 0.00049 0.00106
Br3 -0.00010 0.00017 -0.00028
Br4 -0.00060 -0.00009 -0.00068
Br5 0.00137 -0.00129 0.00082
Br6 -0.00048 0.00047 -0.00150
Br7 -0.00115 0.00008 -0.00077
Br8 -0.00125 0.00127 -0.00238
Br9 -0.00095 -0.00076 0.00057
Br10 -0.00052 0.00078 -0.00008
Br11 0.00042 0.00018 0.00071
Br12 -0.00170 -0.00084 -0.00297
Br13 0.00085 -0.00040 -0.00018
Br14 -0.00011 -0.00007 -0.00065
Br15 0.00200 -0.00117 0.00071
Br16 0.00135 0.00061 -0.00062
Br17 -0.00401 0.00135 0.00207
Br18 0.00125 0.00105 0.00039
Br19 0.00038 -0.00158 0.00082
Br20 0.00128 -0.00019 0.00016
Br21 -0.00317 0.00384 0.00052
Br22 0.00015 -0.00010 0.00023
Br23 -0.00260 -0.00034 0.00010
Br24 -0.00136 0.00269 -0.00118
Br25 -0.00148 0.00143 0.00086
Br26 -0.00094 0.00216 -0.00104
Br27 0.00020 0.00036 -0.00061
Br28 -0.00103 -0.00016 -0.00026
Np1 -0.00006 -0.00165 0.00115
Np2 -0.00469 -0.00108 -0.00324
Np3 0.00206 -0.00356 0.00331
Np4 -0.00214 -0.00342 -0.00320
Np5 -0.00007 0.00136 0.00380

K2 moved by -0.00408 0.01440 0.00102; energy -104.983906
K1 0.00095 -0.00134 0.00027
K2 0.00583 -0.01330 -0.00369
K3 0.00037 -0.00007 0.00035
Br1 -0.00023 -0.00023 0.00056
Br2 0.00027 -0.00034 0.00111
Br3 -0.00101 0.00027 0.00008
Br4 -0.00032 0.00012 -0.00008
Br5 -0.00022 0.00063 0.00022
Br6 -0.00041 0.00026 -0.00075
Br7 -0.00142 -0.00014 -0.00035
Br8 -0.00187 0.00189 -0.00322
Br9 -0.00072 0.00227 0.00242
Br10 -0.00065 0.00046 -0.00104
Br11 0.00015 0.00031 0.00033
Br12 -0.00117 0.00262 0.00250
Br13 0.00128 -0.00097 -0.00015
Br14 0.00001 -0.00056 0.00000
Br15 0.00083 -0.00061 0.00088
Br16 0.00075 0.00068 -0.00058
Br17 -0.00248 0.00176 0.00065
Br18 0.00064 0.00096 0.00074
Br19 0.00057 -0.00242 0.00063
Br20 -0.00007 -0.00011 -0.00012
Br21 -0.00351 0.00572 0.00112
Br22 0.00037 -0.00045 0.00027
Br23 -0.00198 -0.00008 0.00061
Br24 -0.00029 0.00061 0.00080
Br25 0.00061 0.00039 0.00024
Br26 -0.00048 0.00170 -0.00053
Br27 0.00080 -0.00062 -0.00033
Br28 -0.00053 -0.00022 -0.00032
Np1 0.00040 0.00160 -0.00142
Np2 -0.00141 -0.00450 -0.00235
Np3 0.00310 -0.00059 -0.00240
Np4 0.00326 0.00132 0.00013
Np5 -0.00143 0.00307 0.00339

K2 moved by 0.00408 -0.01440 -0.00102; energy -104.983919
K1 0.00113 -0.00047 0.00017
K2 -0.00549 0.01262 0.00347
K3 0.00005 0.00118 -0.00050
Br1 -0.00012 0.00028 0.00031
Br2 0.00055 0.00035 0.00095
Br3 0.00055 -0.00028 -0.00030
Br4 -0.00046 0.00017 -0.00031
Br5 0.00088 -0.00103 0.00085
Br6 -0.00026 0.00004 -0.00087
Br7 0.00104 -0.00075 -0.00148
Br8 0.00256 -0.00124 0.00116
Br9 0.00194 -0.00380 -0.00159
Br10 -0.00040 0.00072 -0.00041
Br11 -0.00004 -0.00049 -0.00072
Br12 0.00016 -0.00192 -0.00265
Br13 0.00019 -0.00001 -0.00012
Br14 0.00005 -0.00003 -0.00009
Br15 0.00063 -0.00041 0.00044
Br16 -0.00019 -0.00031 -0.00011
Br17 0.00050 -0.00246 -0.00191
Br18 0.00138 0.00073 0.00041
Br19 -0.00126 -0.00043 -0.00010
Br20 0.00032 -0.00018 -0.00001
Br21 0.00246 -0.00564 -0.00076
Br22 0.00078 0.00054 -0.00060
Br23 0.00142 -0.00057 -0.00026
Br24 -0.00049 0.00196 -0.00043
Br25 -0.00025 0.00108 0.00023
Br26 0.00051 -0.00099 0.00025
Br27 -0.00009 0.00109 -0.00086
Br28 -0.00013 0.00030 -0.00009
Np1 0.00021 -0.00157 -0.00001
Np2 -0.00038 0.00281 0.00612
Np3 -0.00409 0.00022 0.00238
Np4 -0.00401 0.00063 -0.00231
Np5 0.00032 -0.00205 -0.00030

K2 moved by -0.00547 -0.00101 0.01393; energy -104.983865
K1 0.00021 -0.00093 -0.00012
K2 0.00466 -0.00249 -0.02027
K3 0.00092 0.00115 0.00202
Br1 -0.00005 0.00029 0.00004
Br2 0.00053 0.00019 0.00159
Br3 -0.00069 0.00041 -0.00008
Br4 -0.00036 -0.00002 -0.00066
Br5 0.00097 -0.00062 0.00078
Br6 -0.00039 0.00060 -0.00238
Br7 -0.00065 -0.00017 -0.00048
Br8 -0.00099 0.00161 -0.00256
Br9 -0.00109 0.00047 0.00204
Br10 -0.00040 0.00029 -0.00099
Br11 -0.00044 -0.00036 -0.00111
Br12 0.00001 0.00395 0.00683
Br13 0.00077 -0.00036 -0.00019
Br14 -0.00005 0.00031 -0.00122
Br15 0.00055 -0.00031 0.00045
Br16 -0.00007 -0.00016 0.00022
Br17 -0.00486 0.00216 0.00423
Br18 0.00220 0.00129 0.00009
Br19 0.00010 -0.00227 0.00066
Br20 0.00020 -0.00036 0.00007
Br21 -0.00054 0.00040 0.00105
Br22 0.00086 -0.00013 -0.00022
Br23 0.00021 0.00019 -0.00013
Br24 -0.00008 0.00214 0.00064
Br25 -0.00121 0.00127 0.00192
Br26 -0.00009 -0.00035 0.00055
Br27 0.00024 0.00045 -0.00078
Br28 -0.00025 -0.00004 -0.00035
Np1 0.00012 -0.00152 0.00061
Np2 0.00272 -0.00273 0.00301
Np3 -0.00356 -0.00675 0.00427
Np4 0.00134 0.00195 -0.00345
Np5 -0.00090 0.00057 0.00392

K2 moved by 0.00547 0.00101 -0.01393; energy -104.983868
K1 0.00188 -0.00088 0.00056
K2 -0.00469 0.00140 0.02024
K3 -0.00052 -0.00006 -0.00220
Br1 -0.00030 -0.00024 0.00083
Br2 0.00029 -0.00018 0.00048
Br3 0.00023 -0.00042 -0.00014
Br4 -0.00041 0.00032 0.00028
Br5 -0.00031 0.00023 0.00027
Br6 -0.00028 -0.00031 0.00076
Br7 0.00039 -0.00081 -0.00140
Br8 0.00169 -0.00097 0.00051
Br9 0.00233 -0.00183 -0.00108
Br10 -0.00065 0.00089 -0.00046
Br11 0.00055 0.00019 0.00073
Br12 -0.00089 -0.00310 -0.00666
Br13 0.00070 -0.00061 -0.00007
Br14 0.00012 -0.00091 0.00114
Br15 0.00092 -0.00072 0.00087
Br16 0.00063 0.00054 -0.00091
Br17 0.00320 -0.00289 -0.00587
Br18 -0.00018 0.00039 0.00106
Br19 -0.00080 -0.00057 -0.00013
Br20 0.00004 0.00007 -0.00020
Br21 -0.00078 -0.00007 -0.00080
Br22 0.00029 0.00022 -0.00011
Br23 -0.00075 -0.00085 0.00048
Br24 -0.00071 0.00040 -0.00029
Br25 0.00150 0.00015 -0.00143
Br26 0.00011 0.00107 -0.00084
Br27 0.00047 0.00003 -0.00040
Br28 -0.00042 0.00012 -0.00005
Np1 0.00048 0.00154 -0.00205
Np2 -0.00450 0.00100 0.00074
Np3 0.00258 0.00649 -0.00431
Np4 -0.00206 0.00001 0.00126
Np5 -0.00020 0.00045 -0.00087

K3 moved by 0.01497 0.00015 0.00100; energy -104.983796
K1 0.00227 -0.00113 0.00045
K2 -0.00037 -0.00047 0.00059
K3 -0.02998 0.00661 -0.00185
Br1 0.00043 0.00037 0.00028
Br2 0.00059 -0.00018 0.00156
Br3 -0.00040 -0.00005 0.00003
Br4 0.00926 -0.00134 -0.00207
Br5 0.00039 -0.00019 0.00021
Br6 0.00017 -0.00063 -0.00073
Br7 0.00021 -0.00050 -0.00010
Br8 0.00010 0.00035 -0.00117
Br9 0.00270 -0.00124 0.00119
Br10 -0.00047 0.00034 -0.00020
Br11 0.00592 -0.00679 0.00140
Br12 -0.00143 0.00081 -0.00043
Br13 0.00105 -0.00042 -0.00002
Br14 0.00009 -0.00067 0.00007
Br15 0.00372 -0.00113 0.00241
Br16 0.00062 0.00051 -0.00097
Br17 0.00506 -0.00117 0.00331
Br18 0.00007 0.00053 0.00068
Br19 -0.00060 -0.00082 -0.00021
Br20 -0.00032 -0.00022 0.00000
Br21 -0.00112 -0.00018 -0.00071
Br22 0.00099 -0.00050 0.00034
Br23 0.00157 -0.00077 -0.00017
Br24 -0.00050 0.00074 -0.00034
Br25 0.00044 0.00040 0.00115
Br26 0.00370 -0.00214 -0.00348
Br27 0.00031 0.00037 -0.00037
Br28 -0.00079 -0.00007 -0.00013
Np1 -0.00375 -0.00224 -0.00460
Np2 0.00198 0.00034 0.00719
Np3 -0.00077 0.00518 0.00113
Np4 -0.00068 0.00473 -0.00454
Np5 -0.00045 0.00168 0.00007

K3 moved by -0.01497 -0.00015 -0.00100; energy -104.983791
K1 -0.00018 -0.00067 0.00000
K2 0.00073 -0.00044 -0.00083
K3 0.03019 -0.00578 0.00175
Br1 -0.00077 -0.00032 0.00058
Br2 0.00023 0.00019 0.00051
Br3 -0.00006 0.00004 -0.00025
Br4 -0.00964 0.00144 0.00147
Br5 0.00027 -0.00020 0.00085
Br6 -0.00082 0.00096 -0.00091
Br7 -0.00043 -0.00052 -0.00178
Br8 0.00061 0.00030 -0.00088
Br9 -0.00147 -0.00007 -0.00023
Br10 -0.00062 0.00080 -0.00125
Br11 -0.00607 0.00690 -0.00196
Br12 0.00039 -0.00007 0.00028
Br13 0.00041 -0.00056 -0.00024
Br14 -0.00002 0.00008 -0.00016
Br15 -0.00226 0.00010 -0.00113
Br16 -0.00006 -0.00014 0.00029
Br17 -0.00670 0.00055 -0.00433
Br18 0.00195 0.00115 0.00047
Br19 -0.00009 -0.00202 0.00074
Br20 0.00057 -0.00007 -0.00014
Br21 -0.00019 0.00048 0.00096
Br22 0.00016 0.00059 -0.00067
Br23 -0.00209 0.00008 0.00056
Br24 -0.00030 0.00180 0.00071
Br25 -0.00007 0.00108 -0.00068
Br26 -0.00382 0.00290 0.00338
Br27 0.00040 0.00010 -0.00081
Br28 0.00013 0.00014 -0.00027
Np1 0.00434 0.00225 0.00317
Np2 -0.00377 -0.00205 -0.00347
Np3 -0.00026 -0.00548 -0.00114
Np4 -0.00004 -0.00280 0.00238
Np5 -0.00064 -0.00066 0.00299

K3 moved by -0.00408 0.01440 0.00102; energy -104.983879
K1 0.00086 -0.00093 0.00038
K2 0.00024 -0.00112 0.00043
K3 0.01466 -0.01568 -0.00238
Br1 0.00016 -0.00088 -0.00078
Br2 0.00027 -0.00012 0.00048
Br3 -0.00068 0.00023 -0.00018
Br4 -0.00661 0.00134 0.00164
Br5 0.00000 -0.00020 0.00013
Br6 0.00005 -0.00103 -0.00051
Br7 0.00029 -0.00086 -0.00053
Br8 -0.00017 0.00058 -0.00147
Br9 -0.00114 0.00182 -0.00236
Br10 -0.00017 0.00067 -0.00062
Br11 -0.00664 0.00805 -0.00151
Br12 -0.00017 0.00046 0.00004
Br13 0.00154 -0.00117 -0.00022
Br14 0.00006 -0.00094 0.00034
Br15 -0.00064 0.00205 0.00262
Br16 0.00011 0.00025 0.00003
Br17 -0.00132 0.00091 -0.00087
Br18 0.00047 0.00076 0.00054
Br19 -0.00033 -0.00120 0.00010
Br20 -0.00021 0.00018 -0.00013
Br21 -0.00052 0.00059 0.00053
Br22 0.00068 0.00019 -0.00023
Br23 -0.00295 0.00068 0.00081
Br24 -0.00036 0.00094 -0.00041
Br25 0.00014 0.00120 -0.00030
Br26 -0.00247 0.00296 0.00204
Br27 0.00103 -0.00068 -0.00064
Br28 -0.00060 -0.00015 -0.00012
Np1 -0.00055 0.00289 0.00480
Np2 -0.00156 -0.00512 -0.00184
Np3 0.00469 0.00147 0.00170
Np4 0.00287 -0.00126 -0.00163
Np5 -0.00105 0.00323 0.00008

K3 moved by 0.00408 -0.01440 -0.00102; energy -104.983867
K1 0.00122 -0.00088 0.00006
K2 0.00012 0.00021 -0.00067
K3 -0.01404 0.01650 0.00238
Br1 -0.00052 0.00094 0.00168
Br2 0.00055 0.00013 0.00160
Br3 0.00022 -0.00025 -0.00003
Br4 0.00605 -0.00110 -0.00216
Br5 0.00066 -0.00020 0.00093
Br6 -0.00070 0.00136 -0.00112
Br7 -0.00052 -0.00016 -0.00135
Br8 0.00088 0.00007 -0.00058
Br9 0.00239 -0.00322 0.00347
Br10 -0.00090 0.00050 -0.00083
Br11 0.00641 -0.00799 0.00094
Br12 -0.00087 0.00029 -0.00019
Br13 -0.00008 0.00020 -0.00005
Br14 0.00001 0.00035 -0.00042
Br15 0.00210 -0.00308 -0.00135
Br16 0.00045 0.00012 -0.00071
Br17 -0.00069 -0.00162 -0.00041
Br18 0.00155 0.00092 0.00061
Br19 -0.00036 -0.00164 0.00043
Br20 0.00046 -0.00046 0.00000
Br21 -0.00079 -0.00029 -0.00028
Br22 0.00047 -0.00010 -0.00010
Br23 0.00237 -0.00122 -0.00034
Br24 -0.00044 0.00161 0.00079
Br25 0.00023 0.00028 0.00077
Br26 0.00246 -0.00225 -0.00229
Br27 -0.00032 0.00115 -0.00054
Br28 -0.00006 0.00023 -0.00028
Np1 0.00119 -0.00286 -0.00629
Np2 -0.00021 0.00339 0.00560
Np3 -0.00564 -0.00182 -0.00171
Np4 -0.00360 0.00322 -0.00056
Np5 -0.00003 -0.00222 0.00298

K3 moved by -0.00547 -0.00101 0.01393; energy -104.983817
K1 0.00058 -0.00060 0.00027
K2 0.00073 -0.00005 0.00191
K3 0.01083 -0.00116 -0.02466
Br1 -0.00043 -0.00084 0.00105
Br2 0.00054 0.00037 -0.00044
Br3 0.00067 -0.00049 -0.00034
Br4 -0.00679 0.00160 0.00158
Br5 0.00015 -0.00030 0.00077
Br6 -0.00085 0.00093 0.00040
Br7 -0.00012 -0.00072 -0.00170
Br8 0.00051 -0.00002 -0.00075
Br9 0.00173 -0.00311 0.00406
Br10 -0.00025 0.00122 0.00003
Br11 0.00071 -0.00054 0.00051
Br12 -0.00086 0.00052 -0.00023
Br13 0.00082 -0.00058 -0.00019
Br14 0.00008 -0.00041 0.00064
Br15 0.00112 0.00115 0.00347
Br16 0.00026 0.00051 -0.00098
Br17 0.00003 -0.00063 0.00050
Br18 0.00088 0.00072 0.00098
Br19 -0.00018 -0.00104 0.00054
Br20 0.00090 0.00007 -0.00009
Br21 -0.00108 0.00002 -0.00057
Br22 -0.00026 -0.00009 -0.00003
Br23 -0.00193 -0.00024 0.00116
Br24 -0.00069 0.00157 0.00020
Br25 0.00020 0.00114 -0.00173
Br26 -0.00511 0.00336 0.00507
Br27 0.00068 0.00024 -0.00089
Br28 -0.00013 0.00009 -0.00023
Np1 -0.00092 0.00408 0.00402
Np2 0.00261 -0.00206 0.00335
Np3 0.00134 0.00078 -0.00304
Np4 -0.00493 -0.00458 0.00271
Np5 -0.00085 -0.00083 0.00260

K3 moved by 0.00547 0.00101 -0.01393; energy -104.983825
K1 0.00149 -0.00121 0.00017
K2 -0.00035 -0.00085 -0.00213
K3 -0.01026 0.00266 0.02417
Br1 0.00008 0.00089 -0.00019
Br2 0.00028 -0.00036 0.00251
Br3 -0.00112 0.00047 0.00012
Br4 0.00627 -0.00144 -0.00207
Br5 0.00051 -0.00010 0.00029
Br6 0.00021 -0.00059 -0.00204
Br7 -0.00010 -0.00030 -0.00019
Br8 0.00020 0.00066 -0.00130
Br9 -0.00048 0.00162 -0.00289
Br10 -0.00080 -0.00003 -0.00147
Br11 -0.00058 0.00031 -0.00089
Br12 -0.00019 0.00023 0.00008
Br13 0.00065 -0.00040 -0.00008
Br14 -0.00001 -0.00019 -0.00072
Br15 0.00029 -0.00227 -0.00230
Br16 0.00031 -0.00013 0.00030
Br17 -0.00202 -0.00009 -0.00178
Br18 0.00115 0.00096 0.00017
Br19 -0.00051 -0.00179 -0.00001
Br20 -0.00065 -0.00036 -0.00004
Br21 -0.00023 0.00027 0.00081
Br22 0.00141 0.00017 -0.00030
Br23 0.00138 -0.00042 -0.00075
Br24 -0.00011 0.00098 0.00018
Br25 0.00018 0.00035 0.00220
Br26 0.00478 -0.00256 -0.00502
Br27 0.00002 0.00024 -0.00029
Br28 -0.00053 -0.00001 -0.00017
Np1 0.00156 -0.00411 -0.00546
Np2 -0.00441 0.00036 0.00045
Np3 -0.00236 -0.00115 0.00303
Np4 0.00414 0.00646 -0.00486
Np5 -0.00024 0.00184 0.00046

Br1 moved by 0.01497 0.00015 0.00100; energy -104.983776
K1 0.00098 -0.00102 0.00030
K2 -0.00001 -0.00055 -0.00009
K3 0.00079 0.00098 -0.00005
Br1 -0.03476 -0.01593 0.03828
Br2 -0.00115 -0.00109 -0.00273
Br3 0.00011 0.00006 0.00031
Br4 0.00408 0.00762 -0.00030
Br5 0.00042 -0.00030 0.00061
Br6 -0.00022 0.00006 -0.00056
Br7 -0.00038 -0.00052 -0.00178
Br8 0.00143 -0.00011 -0.00075
Br9 0.00112 -0.00073 0.00015
Br10 0.00045 -0.00045 -0.00087
Br11 -0.00004 -0.00018 -0.00022
Br12 -0.00022 0.00018 0.00009
Br13 0.00672 -0.00600 -0.00765
Br14 0.00027 -0.00078 0.00032
Br15 0.00206 -0.00524 0.00372
Br16 -0.00003 -0.00020 -0.00002
Br17 -0.00101 -0.00011 -0.00055
Br18 0.00147 0.00071 0.00046
Br19 0.00188 -0.00063 -0.00361
Br20 0.00007 0.00002 -0.00015
Br21 -0.00041 0.00034 0.00056
Br22 0.00056 -0.00056 -0.00004
Br23 -0.00056 -0.00030 0.00018
Br24 -0.00041 0.00137 0.00016
Br25 0.00048 0.00301 -0.00255
Br26 0.00003 0.00046 -0.00048
Br27 0.00110 0.00000 -0.00085
Br28 0.00053 0.00021 -0.00035
Np1 0.02198 0.01746 -0.02577
Np2 -0.00136 -0.00008 0.00102
Np3 -0.00087 0.00001 -0.00045
Np4 -0.00136 0.00135 0.00189
Np5 -0.00374 0.00108 0.00175

Br1 moved by -0.01497 -0.00015 -0.00100; energy -104.983779
K1 0.00111 -0.00078 0.00013
K2 0.00038 -0.00035 -0.00014
K3 -0.00038 0.00014 -0.00010
Br1 0.03460 0.01555 -0.03686
Br2 0.00197 0.00109 0.00483
Br3 -0.00056 -0.00007 -0.00052
Br4 -0.00485 -0.00723 -0.00013
Br5 0.00025 -0.00010 0.00045
Br6 -0.00045 0.00025 -0.00107
Br7 0.00018 -0.00050 -0.00008
Br8 -0.00076 0.00075 -0.00130
Br9 0.00014 -0.00058 0.00082
Br10 -0.00152 0.00167 -0.00056
Br11 0.00015 0.00001 -0.00017
Br12 -0.00081 0.00057 -0.00024
Br13 -0.00531 0.00498 0.00730
Br14 -0.00019 0.00018 -0.00041
Br15 -0.00054 0.00422 -0.00241
Br16 0.00060 0.00058 -0.00066
Br17 -0.00097 -0.00062 -0.00072
Br18 0.00054 0.00097 0.00069
Br19 -0.00260 -0.00224 0.00427
Br20 0.00018 -0.00031 0.00002
Br21 -0.00089 -0.00005 -0.00033
Br22 0.00057 0.00071 -0.00034
Br23 0.00001 -0.00038 0.00020
Br24 -0.00039 0.00118 0.00022
Br25 -0.00011 -0.00155 0.00306
Br26 -0.00001 0.00026 0.00020
Br27 -0.00044 0.00050 -0.00032
Br28 -0.00120 -0.00013 -0.00005
Np1 -0.02147 -0.01708 0.02375
Np2 -0.00049 -0.00164 0.00279
Np3 -0.00011 -0.00035 0.00044
Np4 0.00064 0.00056 -0.00412
Np5 0.00272 -0.00010 0.00129

Br1 moved by -0.00408 0.01440 0.00102; energy -104.983760
K1 0.00108 -0.00112 0.00034
K2 0.00012 -0.00071 0.00004
K3 0.00043 -0.00042 -0.00084
Br1 -0.00480 -0.03935 0.02657
Br2 -0.00019 -0.00045 -0.00029
Br3 -0.00049 0.00025 -0.00014
Br4 0.00458 0.00443 -0.00139
Br5 0.00054 -0.00044 0.00041
Br6 -0.00030 0.00059 -0.00097
Br7 -0.00025 -0.00023 -0.00038
Br8 0.00023 0.00014 -0.00089
Br9 0.00084 -0.00055 0.00073
Br10 -0.00262 0.00185 -0.00065
Br11 0.00014 0.00023 0.00037
Br12 -0.00092 0.00070 -0.00011
Br13 -0.00893 0.00346 0.00863
Br14 0.00005 -0.00002 -0.00031
Br15 -0.00574 0.00793 -0.00505
Br16 0.00030 0.00069 -0.00062
Br17 -0.00103 0.00012 -0.00067
Br18 0.00107 0.00087 0.00044
Br19 -0.00022 -0.00187 0.00022
Br20 0.00006 -0.00010 -0.00016
Br21 -0.00090 0.00017 -0.00012
Br22 0.00007 -0.00017 0.00008
Br23 -0.00039 -0.00031 0.00021
Br24 -0.00051 0.00140 0.00003
Br25 0.00008 0.00173 -0.00096
Br26 0.00004 0.00046 -0.00039
Br27 0.00292 -0.00172 -0.00059
Br28 -0.00067 -0.00012 -0.00017
Np1 0.01305 0.02311 -0.02742
Np2 0.00134 -0.00297 0.00127
Np3 -0.00029 -0.00088 0.00053
Np4 -0.00079 0.00155 0.00060
Np5 0.00207 0.00188 0.00161

Br1 moved by 0.00408 -0.01440 -0.00102; energy -104.983755
K1 0.00101 -0.00068 0.00010
K2 0.00025 -0.00019 -0.00028
K3 -0.00001 0.00154 0.00068
Br1 0.00414 0.03949 -0.02504
Br2 0.00103 0.00047 0.00238
Br3 0.00004 -0.00027 -0.00009
Br4 -0.00528 -0.00409 0.00100
Br5 0.00012 0.00005 0.00065
Br6 -0.00038 -0.00030 -0.00065
Br7 0.00003 -0.00079 -0.00151
Br8 0.00047 0.00051 -0.00115
Br9 0.00040 -0.00076 0.00026
Br10 0.00150 -0.00064 -0.00079
Br11 -0.00003 -0.00041 -0.00076
Br12 -0.00012 0.00004 -0.00004
Br13 0.01055 -0.00448 -0.00909
Br14 0.00001 -0.00057 0.00023
Br15 0.00706 -0.00877 0.00619
Br16 0.00026 -0.00031 -0.00006
Br17 -0.00095 -0.00085 -0.00059
Br18 0.00095 0.00081 0.00071
Br19 -0.00045 -0.00098 0.00029
Br20 0.00019 -0.00019 0.00003
Br21 -0.00041 0.00012 0.00036
Br22 0.00108 0.00026 -0.00042
Br23 -0.00015 -0.00038 0.00018
Br24 -0.00028 0.00114 0.00035
Br25 0.00028 -0.00028 0.00147
Br26 -0.00001 0.00026 0.00011
Br27 -0.00226 0.00222 -0.00059
Br28 0.00001 0.00021 -0.00024
Np1 -0.01215 -0.02339 0.02566
Np2 -0.00311 0.00125 0.00249
Np3 -0.00072 0.00055 -0.00054
Np4 0.00005 0.00038 -0.00280
Np5 -0.00316 -0.00089 0.00143

Br1 moved by -0.00547 -0.00101 0.01393; energy -104.983145
K1 0.00107 -0.00054 -0.00007
K2 0.00052 -0.00018 -0.00043
K3 -0.00020 -0.00084 0.00046
Br1 0.05359 0.05079 -0.10034
Br2 0.00196 0.00009 0.00764
Br3 0.00056 -0.00062 -0.00001
Br4 -0.00361 -0.00555 -0.00546
Br5 -0.00024 0.00066 0.00079
Br6 -0.00051 0.00045 -0.00162
Br7 0.00050 -0.00053 0.00065
Br8 -0.00154 0.00161 -0.00203
Br9 -0.00134 -0.00007 0.00242
Br10 0.00021 0.00079 -0.00025
Br11 0.00016 -0.00040 -0.00086
Br12 -0.00030 0.00031 -0.00033
Br13 -0.01000 0.00831 0.00909
Br14 -0.00016 -0.00021 -0.00120
Br15 0.00616 -0.00617 0.00215
Br16 0.00079 0.00014 -0.00039
Br17 -0.00089 -0.00104 -0.00085
Br18 0.00027 0.00088 0.00086
Br19 -0.00435 -0.00239 0.00620
Br20 0.00014 -0.00046 0.00023
Br21 -0.00069 -0.00011 -0.00012
Br22 0.00070 0.00108 -0.00087
Br23 0.00031 -0.00032 0.00020
Br24 -0.00010 0.00073 0.00030
Br25 -0.00052 -0.00440 0.00592
Br26 -0.00012 0.00022 0.00060
Br27 -0.00505 0.00315 0.00025
Br28 -0.00145 0.00005 -0.00028
Np1 -0.03814 -0.04410 0.07789
Np2 -0.00367 0.00026 0.00376
Np3 -0.00030 0.00026 0.00060
Np4 0.00275 0.00040 -0.00778
Np5 0.00344 -0.00214 0.00283

Br1 moved by 0.00547 0.00101 -0.01393; energy -104.983102
K1 0.00101 -0.00127 0.00051
K2 -0.00016 -0.00073 0.00020
K3 0.00061 0.00196 -0.00059
Br1 -0.05659 -0.05391 0.10602
Br2 -0.00116 -0.00010 -0.00558
Br3 -0.00101 0.00060 -0.00021
Br4 0.00276 0.00577 0.00519
Br5 0.00091 -0.00105 0.00028
Br6 -0.00016 -0.00014 -0.00001
Br7 -0.00070 -0.00049 -0.00248
Br8 0.00217 -0.00096 -0.00002
Br9 0.00258 -0.00122 -0.00140
Br10 -0.00114 0.00037 -0.00124
Br11 -0.00004 0.00024 0.00048
Br12 -0.00073 0.00045 0.00017
Br13 0.01158 -0.00951 -0.00955
Br14 0.00021 -0.00037 0.00110
Br15 -0.00465 0.00508 -0.00078
Br16 -0.00022 0.00023 -0.00029
Br17 -0.00109 0.00032 -0.00041
Br18 0.00175 0.00081 0.00029
Br19 0.00351 -0.00054 -0.00541
Br20 0.00010 0.00017 -0.00037
Br21 -0.00061 0.00041 0.00036
Br22 0.00043 -0.00091 0.00047
Br23 -0.00086 -0.00036 0.00019
Br24 -0.00069 0.00181 0.00006
Br25 0.00090 0.00594 -0.00550
Br26 0.00014 0.00052 -0.00089
Br27 0.00582 -0.00271 -0.00144
Br28 0.00079 0.00003 -0.00013
Np1 0.04135 0.04764 -0.08429
Np2 0.00177 -0.00200 0.00004
Np3 -0.00069 -0.00062 -0.00058
Np4 -0.00345 0.00149 0.00561
Np5 -0.00444 0.00315 0.00018

Br2 moved by 0.01497 0.00015 0.00100; energy -104.983750
K1 0.00118 -0.00076 0.00019
K2 -0.00009 -0.00068 -0.00007
K3 0.00042 0.00042 0.00003
Br1 -0.00207 -0.00134 0.00175
Br2 -0.03469 -0.02230 -0.02312
Br3 -0.00027 0.00017 0.00000
Br4 0.00099 0.00172 0.00132
Br5 0.00098 0.00032 0.00145
Br6 -0.00025 0.00011 -0.00059
Br7 -0.00021 -0.00043 -0.00109
Br8 0.00148 -0.00068 -0.00191
Br9 0.00073 -0.00063 0.00034
Br10 -0.00055 -0.00005 -0.00153
Br11 0.00007 -0.00025 -0.00035
Br12 -0.00042 0.00035 -0.00007
Br13 0.00332 -0.00431 0.00305
Br14 0.00007 -0.00049 0.00019
Br15 0.00082 -0.00259 -0.00176
Br16 0.00025 0.00020 -0.00039
Br17 -0.00090 -0.00015 -0.00046
Br18 0.00091 0.00080 0.00068
Br19 0.00069 -0.00180 -0.00304
Br20 0.00082 -0.00425 0.00366
Br21 -0.00066 0.00030 0.00027
Br22 0.00056 0.00003 -0.00012
Br23 -0.00008 -0.00024 0.00026
Br24 0.00026 0.00177 0.00134
Br25 0.00068 0.00573 0.00065
Br26 -0.00005 0.00131 -0.00047
Br27 0.00259 -0.00097 0.00091
Br28 0.00057 0.00020 -0.00026
Np1 0.01686 0.01281 0.02517
Np2 -0.00162 -0.00048 0.00183
Np3 -0.00073 -0.00019 -0.00117
Np4 0.01018 0.01467 -0.00796
Np5 -0.00186 0.00180 0.00124

Br2 moved by -0.01497 -0.00015 -0.00100; energy -104.983734
K1 0.00090 -0.00105 0.00025
K2 0.00046 -0.00022 -0.00016
K3 0.00000 0.00069 -0.00019
Br1 0.00172 0.00138 -0.00087
Br2 0.03577 0.02205 0.02472
Br3 -0.00018 -0.00019 -0.00022
Br4 -0.00177 -0.00144 -0.00173
Br5 -0.00037 -0.00073 -0.00044
Br6 -0.00042 0.00019 -0.00103
Br7 -0.00002 -0.00060 -0.00080
Br8 -0.00072 0.00129 -0.00017
Br9 0.00050 -0.00069 0.00065
Br10 -0.00050 0.00124 0.00008
Br11 0.00003 0.00007 -0.00004
Br12 -0.00062 0.00039 -0.00007
Br13 -0.00186 0.00329 -0.00326
Br14 -0.00001 -0.00010 -0.00028
Br15 0.00064 0.00159 0.00309
Br16 0.00032 0.00018 -0.00030
Br17 -0.00108 -0.00058 -0.00081
Br18 0.00112 0.00088 0.00047
Br19 -0.00140 -0.00104 0.00355
Br20 -0.00057 0.00403 -0.00384
Br21 -0.00064 0.00000 -0.00002
Br22 0.00059 0.00005 -0.00020
Br23 -0.00047 -0.00044 0.00013
Br24 -0.00106 0.00077 -0.00098
Br25 -0.00034 -0.00421 -0.00018
Br26 0.00007 -0.00060 0.00019
Br27 -0.00182 0.00145 -0.00205
Br28 -0.00126 -0.00013 -0.00014
Np1 -0.01635 -0.01260 -0.02599
Np2 -0.00016 -0.00124 0.00194
Np3 -0.00028 -0.00014 0.00117
Np4 -0.01108 -0.01261 0.00567
Np5 0.00081 -0.00077 0.00183

Br2 moved by -0.00408 0.01440 0.00102; energy -104.983637
K1 0.00132 -0.00139 0.00023
K2 -0.00021 -0.00086 -0.00010
K3 0.00001 0.00036 0.00006
Br1 -0.00103 -0.00057 0.00017
Br2 -0.01225 -0.05605 -0.00617
Br3 -0.00064 0.00033 0.00002
Br4 -0.00054 0.00061 -0.00034
Br5 0.00021 -0.00001 0.00041
Br6 -0.00049 0.00066 -0.00117
Br7 -0.00009 -0.00014 -0.00013
Br8 -0.00072 0.00075 0.00034
Br9 0.00270 -0.00071 0.00020
Br10 -0.00093 -0.00002 -0.00230
Br11 0.00005 0.00012 -0.00017
Br12 -0.00058 0.00048 -0.00008
Br13 -0.00550 0.00313 -0.00590
Br14 -0.00007 -0.00024 -0.00052
Br15 -0.00075 0.00164 0.00405
Br16 0.00028 0.00015 -0.00028
Br17 -0.00098 0.00015 -0.00063
Br18 0.00088 0.00087 0.00050
Br19 -0.00245 -0.00141 0.00319
Br20 -0.00351 0.00390 -0.00432
Br21 -0.00066 0.00004 0.00025
Br22 0.00077 -0.00014 -0.00004
Br23 0.00000 -0.00013 0.00016
Br24 0.00061 0.00257 0.00180
Br25 0.00594 0.00877 0.00344
Br26 0.00005 0.00289 0.00010
Br27 0.00023 -0.00009 -0.00091
Br28 -0.00019 0.00020 -0.00015
Np1 0.01046 0.01298 0.01882
Np2 -0.00049 -0.00136 0.00200
Np3 -0.00054 -0.00070 0.00000
Np4 0.00773 0.02320 -0.01372
Np5 0.00134 0.00013 0.00115

Br2 moved by 0.00408 -0.01440 -0.00102; energy -104.983639
K1 0.00076 -0.00041 0.00021
K2 0.00058 -0.00004 -0.00013
K3 0.00041 0.00074 -0.00021
Br1 0.00069 0.00064 0.00068
Br2 0.01238 0.05570 0.00880
Br3 0.00018 -0.00035 -0.00024
Br4 -0.00028 -0.00034 -0.00009
Br5 0.00045 -0.00038 0.00065
Br6 -0.00018 -0.00036 -0.00045
Br7 -0.00013 -0.00089 -0.00177
Br8 0.00151 -0.00014 -0.00244
Br9 -0.00144 -0.00060 0.00078
Br10 -0.00013 0.00121 0.00084
Br11 0.00006 -0.00030 -0.00023
Br12 -0.00045 0.00026 -0.00007
Br13 0.00709 -0.00417 0.00578
Br14 0.00013 -0.00035 0.00043
Br15 0.00219 -0.00264 -0.00266
Br16 0.00028 0.00022 -0.00040
Br17 -0.00100 -0.00088 -0.00063
Br18 0.00115 0.00081 0.00064
Br19 0.00176 -0.00143 -0.00266
Br20 0.00367 -0.00410 0.00408
Br21 -0.00064 0.00025 0.00000
Br22 0.00039 0.00022 -0.00029
Br23 -0.00054 -0.00056 0.00023
Br24 -0.00144 -0.00008 -0.00149
Br25 -0.00541 -0.00708 -0.00291
Br26 -0.00003 -0.00217 -0.00037
Br27 0.00046 0.00058 -0.00028
Br28 -0.00048 -0.00012 -0.00025
Np1 -0.00974 -0.01324 -0.02019
Np2 -0.00130 -0.00034 0.00177
Np3 -0.00047 0.00036 -0.00001
Np4 -0.00805 -0.02081 0.01088
Np5 -0.00244 0.00086 0.00193

Br2 moved by -0.00547 -0.00101 0.01393; energy -104.983556
K1 0.00065 -0.00036 0.00015
K2 0.00025 -0.00032 0.00041
K3 0.00074 0.00032 -0.00144
Br1 -0.00333 -0.00223 0.00505
Br2 -0.00365 0.00449 -0.06841
Br3 0.00058 -0.00040 -0.00037
Br4 0.00316 0.00560 0.00510
Br5 0.00075 -0.00024 0.00147
Br6 -0.00003 -0.00024 -0.00004
Br7 -0.00056 -0.00071 -0.00283
Br8 0.00140 -0.00103 0.00174
Br9 -0.00408 -0.00027 0.00098
Br10 -0.00069 0.00244 0.00245
Br11 -0.00017 0.00010 0.00013
Br12 -0.00083 0.00049 -0.00010
Br13 0.00758 -0.00507 0.00296
Br14 0.00025 -0.00061 0.00096
Br15 -0.00477 0.00577 0.00486
Br16 0.00031 0.00040 -0.00093
Br17 -0.00089 -0.00044 -0.00025
Br18 0.00131 0.00090 0.00082
Br19 -0.00801 0.00173 0.01271
Br20 0.00398 -0.00427 0.00245
Br21 -0.00080 -0.00004 -0.00066
Br22 -0.00044 -0.00015 0.00007
Br23 -0.00058 -0.00051 0.00044
Br24 -0.00028 0.00251 0.00095
Br25 0.00086 0.00257 -0.00575
Br26 -0.00069 -0.00548 0.00018
Br27 0.00217 -0.00001 -0.00181
Br28 -0.00003 -0.00002 -0.00014
Np1 0.01118 0.00437 0.02512
Np2 0.00205 -0.00228 0.00268
Np3 -0.00079 0.00002 -0.00196
Np4 -0.00230 -0.00853 0.01082
Np5 -0.00432 0.00158 0.00216

Br2 moved by 0.00547 0.00101 -0.01393; energy -104.983529
K1 0.00144 -0.00145 0.00029
K2 0.00011 -0.00059 -0.00065
K3 -0.00032 0.00078 0.00129
Br1 0.00298 0.00227 -0.00414
Br2 0.00300 -0.00615 0.07035
Br3 -0.00105 0.00039 0.00015
Br4 -0.00391 -0.00524 -0.00543
Br5 -0.00011 -0.00015 -0.00041
Br6 -0.00064 0.00054 -0.00159
Br7 0.00034 -0.00031 0.00096
Br8 -0.00067 0.00166 -0.00382
Br9 0.00540 -0.00107 -0.00001
Br10 -0.00036 -0.00126 -0.00393
Br11 0.00028 -0.00027 -0.00052
Br12 -0.00021 0.00026 -0.00005
Br13 -0.00608 0.00405 -0.00321
Br14 -0.00019 0.00001 -0.00105
Br15 0.00616 -0.00666 -0.00346
Br16 0.00026 -0.00002 0.00024
Br17 -0.00109 -0.00028 -0.00101
Br18 0.00071 0.00078 0.00034
Br19 0.00758 -0.00464 -0.01266
Br20 -0.00380 0.00400 -0.00256
Br21 -0.00051 0.00033 0.00090
Br22 0.00159 0.00024 -0.00041
Br23 0.00004 -0.00017 -0.00005
Br24 -0.00051 0.00002 -0.00055
Br25 -0.00052 -0.00117 0.00619
Br26 0.00073 0.00627 -0.00049
Br27 -0.00144 0.00048 0.00059
Br28 -0.00062 0.00010 -0.00026
Np1 -0.00980 -0.00384 -0.02515
Np2 -0.00382 0.00054 0.00111
Np3 -0.00022 -0.00037 0.00193
Np4 0.00199 0.01162 -0.01389
Np5 0.00323 -0.00058 0.00091

Br3 moved by 0.01497 0.00015 0.00100; energy -104.983249
K1 0.00050 -0.00049 0.00062
K2 0.00013 -0.00120 -0.00068
K3 0.00000 -0.00002 0.00072
Br1 0.00012 -0.00023 0.00136
Br2 0.00033 -0.00048 0.00182
Br3 -0.10216 0.06766 -0.02851
Br4 -0.00011 0.00017 0.00007
Br5 0.08995 -0.05884 0.02841
Br6 -0.00037 0.00048 -0.00096
Br7 0.00037 -0.00055 -0.00036
Br8 0.00130 0.00203 -0.00179
Br9 -0.00149 -0.00372 0.00196
Br10 -0.00070 0.00028 -0.00134
Br11 0.00001 -0.00007 -0.00023
Br12 -0.00053 0.00028 0.00003
Br13 0.00126 -0.00064 -0.00008
Br14 0.00044 -0.00009 0.00089
Br15 0.00076 -0.00069 0.00068
Br16 0.00022 -0.00055 0.00057
Br17 -0.00142 -0.00019 -0.00149
Br18 0.00071 0.00102 0.00027
Br19 -0.00066 -0.00204 0.00000
Br20 -0.00012 0.00054 0.00017
Br21 -0.00082 -0.00004 0.00006
Br22 0.00061 -0.00006 -0.00006
Br23 -0.00094 0.00119 0.00097
Br24 0.00100 -0.00420 -0.00331
Br25 -0.00009 0.00033 0.00129
Br26 -0.00167 0.00153 -0.00026
Br27 0.00083 -0.00021 -0.00044
Br28 0.00017 0.00034 -0.00056
Np1 -0.00018 0.00089 -0.00201
Np2 -0.00006 0.00002 0.00178
Np3 0.00533 -0.00510 0.00066
Np4 0.00908 0.00300 -0.00128
Np5 -0.00182 -0.00028 0.00100

Br3 moved by -0.01497 -0.00015 -0.00100; energy -104.983278
K1 0.00155 -0.00128 -0.00017
K2 0.00027 0.00035 0.00046
K3 0.00042 0.00115 -0.00091
Br1 -0.00048 0.00028 -0.00053
Br2 0.00050 0.00051 0.00025
Br3 0.09732 -0.06318 0.02693
Br4 -0.00066 0.00012 -0.00045
Br5 -0.08507 0.05432 -0.02616
Br6 -0.00030 -0.00018 -0.00069
Br7 -0.00060 -0.00047 -0.00154
Br8 -0.00065 -0.00143 -0.00024
Br9 0.00278 0.00245 -0.00102
Br10 -0.00034 0.00091 -0.00010
Br11 0.00010 -0.00011 -0.00016
Br12 -0.00050 0.00045 -0.00017
Br13 0.00021 -0.00033 -0.00018
Br14 -0.00037 -0.00049 -0.00099
Br15 0.00071 -0.00033 0.00063
Br16 0.00033 0.00090 -0.00124
Br17 -0.00057 -0.00060 0.00022
Br18 0.00135 0.00066 0.00086
Br19 -0.00002 -0.00079 0.00055
Br20 0.00047 -0.00079 -0.00027
Br21 -0.00050 0.00031 0.00015
Br22 0.00055 0.00015 -0.00027
Br23 0.00034 -0.00187 -0.00057
Br24 -0.00153 0.00632 0.00364
Br25 0.00047 0.00117 -0.00085
Br26 0.00176 -0.00085 -0.00002
Br27 -0.00013 0.00070 -0.00074
Br28 -0.00083 -0.00026 0.00015
Np1 0.00078 -0.00091 0.00058
Np2 -0.00171 -0.00170 0.00199
Np3 -0.00627 0.00485 -0.00039
Np4 -0.01010 -0.00115 -0.00088
Np5 0.00073 0.00126 0.00209

Br3 moved by -0.00408 0.01440 0.00102; energy -104.983289
K1 0.00184 -0.00163 -0.00026
K2 0.00003 -0.00001 0.00042
K3 0.00027 0.00099 -0.00081
Br1 -0.00013 0.00042 -0.00036
Br2 0.00063 0.00057 0.00049
Br3 0.08479 -0.07833 0.02086
Br4 -0.00054 0.00025 -0.00027
Br5 -0.07118 0.06190 -0.01999
Br6 -0.00023 -0.00022 -0.00045
Br7 -0.00046 -0.00076 -0.00112
Br8 0.00146 0.00024 -0.00075
Br9 0.00227 0.00501 -0.00047
Br10 -0.00036 0.00084 -0.00022
Br11 0.00012 -0.00006 -0.00013
Br12 -0.00059 0.00056 -0.00021
Br13 0.00036 -0.00042 -0.00016
Br14 -0.00023 -0.00089 -0.00074
Br15 0.00065 -0.00028 0.00063
Br16 0.00044 0.00117 -0.00158
Br17 -0.00051 -0.00068 0.00020
Br18 0.00102 0.00055 0.00109
Br19 -0.00018 -0.00082 0.00038
Br20 0.00386 0.00047 0.00071
Br21 -0.00032 0.00154 0.00161
Br22 0.00050 0.00008 -0.00020
Br23 0.00016 -0.00142 -0.00061
Br24 -0.00820 0.00752 0.00370
Br25 0.00042 0.00113 -0.00073
Br26 0.00118 -0.00040 -0.00013
Br27 0.00014 0.00060 -0.00077
Br28 -0.00076 -0.00020 0.00015
Np1 0.00039 -0.00105 0.00045
Np2 -0.00191 -0.00202 0.00211
Np3 -0.00620 0.00498 -0.00425
Np4 -0.00923 -0.00080 -0.00068
Np5 0.00048 0.00126 0.00204

Br3 moved by 0.00408 -0.01440 -0.00102; energy -104.983268
K1 0.00021 -0.00016 0.00070
K2 0.00036 -0.00086 -0.00064
K3 0.00016 0.00013 0.00063
Br1 -0.00022 -0.00038 0.00125
Br2 0.00019 -0.00055 0.00156
Br3 -0.09035 0.08096 -0.02256
Br4 -0.00025 0.00004 -0.00013
Br5 0.07667 -0.06478 0.02227
Br6 -0.00045 0.00052 -0.00120
Br7 0.00024 -0.00026 -0.00077
Br8 -0.00074 0.00041 -0.00129
Br9 -0.00103 -0.00612 0.00145
Br10 -0.00069 0.00035 -0.00121
Br11 -0.00001 -0.00012 -0.00026
Br12 -0.00044 0.00017 0.00007
Br13 0.00110 -0.00055 -0.00011
Br14 0.00030 0.00032 0.00064
Br15 0.00083 -0.00075 0.00068
Br16 0.00012 -0.00081 0.00091
Br17 -0.00148 -0.00008 -0.00147
Br18 0.00103 0.00114 0.00005
Br19 -0.00052 -0.00201 0.00015
Br20 -0.00357 -0.00077 -0.00083
Br21 -0.00098 -0.00123 -0.00133
Br22 0.00066 0.00001 -0.00013
Br23 -0.00073 0.00071 0.00101
Br24 0.00770 -0.00536 -0.00334
Br25 -0.00004 0.00036 0.00117
Br26 -0.00112 0.00109 -0.00016
Br27 0.00057 -0.00011 -0.00042
Br28 0.00009 0.00028 -0.00056
Np1 0.00022 0.00106 -0.00187
Np2 0.00013 0.00033 0.00165
Np3 0.00529 -0.00529 0.00449
Np4 0.00830 0.00270 -0.00149
Np5 -0.00157 -0.00027 0.00105

Br3 moved by -0.00547 -0.00101 0.01393; energy -104.983929
K1 0.00081 -0.00073 0.00024
K2 0.00037 0.00004 0.00018
K3 0.00043 0.00073 -0.00052
Br1 0.00008 0.00016 0.00040
Br2 0.00054 0.00033 0.00057
Br3 0.00707 -0.00420 -0.01043
Br4 -0.00045 0.00027 -0.00037
Br5 -0.00611 0.00329 0.01243
Br6 -0.00031 0.00004 -0.00082
Br7 -0.00026 -0.00038 -0.00118
Br8 -0.00031 -0.00042 -0.00076
Br9 0.00392 -0.00036 0.00089
Br10 -0.00039 0.00068 -0.00036
Br11 0.00010 -0.00007 -0.00007
Br12 -0.00055 0.00035 -0.00006
Br13 0.00073 -0.00045 -0.00013
Br14 -0.00133 0.00076 0.00121
Br15 0.00075 -0.00050 0.00066
Br16 0.00032 0.00025 -0.00044
Br17 -0.00116 -0.00061 -0.00074
Br18 0.00103 0.00091 0.00052
Br19 -0.00030 -0.00118 0.00049
Br20 0.00040 -0.00025 -0.00012
Br21 -0.00049 0.00130 0.00138
Br22 0.00049 0.00009 -0.00019
Br23 -0.00058 -0.00044 0.00008
Br24 0.00147 0.00118 -0.00366
Br25 0.00016 0.00090 -0.00031
Br26 0.00090 -0.00037 -0.00016
Br27 0.00009 0.00041 -0.00052
Br28 -0.00066 -0.00003 -0.00023
Np1 0.00025 -0.00042 -0.00003
Np2 -0.00108 -0.00084 0.00166
Np3 -0.00142 -0.00069 -0.00034
Np4 -0.00452 -0.00037 -0.00020
Np5 -0.00004 0.00072 0.00090

Br3 moved by 0.00547 0.00101 -0.01393; energy -104.983931
K1 0.00128 -0.00109 0.00020
K2 -0.00002 -0.00095 -0.00041
K3 -0.00001 0.00038 0.00036
Br1 -0.00044 -0.00011 0.00049
Br2 0.00027 -0.00033 0.00152
Br3 -0.00681 0.00371 0.01022
Br4 -0.00033 0.00003 0.00000
Br5 0.00607 -0.00318 -0.01140
Br6 -0.00036 0.00025 -0.00079
Br7 0.00003 -0.00065 -0.00071
Br8 0.00101 0.00105 -0.00129
Br9 -0.00275 -0.00097 0.00017
Br10 -0.00067 0.00050 -0.00110
Br11 0.00000 -0.00010 -0.00032
Br12 -0.00049 0.00039 -0.00009
Br13 0.00073 -0.00052 -0.00013
Br14 0.00150 -0.00142 -0.00142
Br15 0.00072 -0.00052 0.00065
Br16 0.00024 0.00013 -0.00025
Br17 -0.00082 -0.00010 -0.00052
Br18 0.00099 0.00077 0.00063
Br19 -0.00040 -0.00167 0.00004
Br20 -0.00016 -0.00003 -0.00001
Br21 -0.00081 -0.00096 -0.00110
Br22 0.00067 -0.00001 -0.00013
Br23 0.00005 -0.00025 0.00031
Br24 -0.00228 0.00139 0.00408
Br25 0.00021 0.00058 0.00079
Br26 -0.00087 0.00111 -0.00013
Br27 0.00059 0.00007 -0.00064
Br28 0.00000 0.00011 -0.00017
Np1 0.00037 0.00044 -0.00144
Np2 -0.00070 -0.00088 0.00211
Np3 0.00038 0.00034 0.00026
Np4 0.00380 0.00232 -0.00197
Np5 -0.00103 0.00030 0.00218

Br4 moved by 0.01497 0.00015 0.00100; energy -104.983616
K1 0.00080 -0.00085 0.00008
K2 0.00042 -0.00031 -0.00002
K3 0.00959 -0.00282 -0.00332
Br1 0.00440 0.00648 -0.00117
Br2 0.00160 -0.00013 0.00576
Br3 0.00007 -0.00008 -0.00008
Br4 -0.05078 -0.03251 -0.03485
Br5 0.00013 -0.00012 0.00057
Br6 -0.00033 0.00024 -0.00103
Br7 0.00011 -0.00059 -0.00056
Br8 -0.00007 -0.00006 -0.00100
Br9 0.00025 -0.00057 0.00078
Br10 -0.00010 0.00136 0.00070
Br11 0.00024 -0.00023 -0.00001
Br12 0.00048 0.00007 -0.00014
Br13 -0.00214 0.00140 -0.00041
Br14 0.00026 -0.00085 -0.00037
Br15 0.00597 -0.00168 0.00228
Br16 0.00049 0.00002 -0.00020
Br17 -0.00142 0.00079 0.00005
Br18 0.00131 0.00079 0.00050
Br19 -0.00002 -0.00102 0.00056
Br20 0.00042 -0.00030 0.00022
Br21 -0.00044 0.00004 0.00053
Br22 0.00328 -0.00051 -0.00012
Br23 -0.00073 -0.00041 0.00021
Br24 -0.00028 0.00139 0.00043
Br25 -0.00010 -0.00064 0.00431
Br26 0.00014 0.00031 0.00010
Br27 0.00062 -0.00332 -0.00362
Br28 -0.00011 0.00014 -0.00024
Np1 0.02966 0.03126 0.03171
Np2 -0.00436 0.00129 0.00119
Np3 -0.00025 -0.00071 -0.00034
Np4 -0.00008 0.00110 -0.00452
Np5 0.00094 0.00115 0.00198

Br4 moved by -0.01497 -0.00015 -0.00100; energy -104.983625
K1 0.00128 -0.00096 0.00036
K2 -0.00005 -0.00059 -0.00021
K3 -0.00957 0.00414 0.00341
Br1 -0.00475 -0.00651 0.00202
Br2 -0.00078 0.00014 -0.00363
Br3 -0.00052 0.00006 -0.00014
Br4 0.05050 0.03382 0.03541
Br5 0.00053 -0.00028 0.00049
Br6 -0.00034 0.00004 -0.00059
Br7 -0.00031 -0.00044 -0.00129
Br8 0.00074 0.00070 -0.00106
Br9 0.00101 -0.00074 0.00020
Br10 -0.00089 -0.00017 -0.00205
Br11 -0.00013 0.00005 -0.00037
Br12 -0.00149 0.00068 -0.00002
Br13 0.00359 -0.00237 0.00015
Br14 -0.00019 0.00025 0.00028
Br15 -0.00455 0.00063 -0.00101
Br16 0.00007 0.00035 -0.00048
Br17 -0.00057 -0.00153 -0.00134
Br18 0.00071 0.00089 0.00065
Br19 -0.00064 -0.00179 -0.00002
Br20 -0.00017 0.00001 -0.00034
Br21 -0.00087 0.00026 -0.00028
Br22 -0.00206 0.00058 -0.00023
Br23 0.00019 -0.00028 0.00018
Br24 -0.00052 0.00116 -0.00006
Br25 0.00050 0.00212 -0.00378
Br26 -0.00011 0.00042 -0.00038
Br27 0.00006 0.00381 0.00242
Br28 -0.00056 -0.00006 -0.00016
Np1 -0.02923 -0.03232 -0.03434
Np2 0.00253 -0.00298 0.00255
Np3 -0.00075 0.00037 0.00034
Np4 -0.00067 0.00080 0.00221
Np5 -0.00200 -0.00016 0.00106

Br4 moved by -0.00408 0.01440 0.00102; energy -104.983672
K1 0.00077 -0.00099 0.00002
K2 0.00040 -0.00041 -0.00025
K3 -0.00408 0.00239 0.00208
Br1 0.00582 0.00468 -0.00215
Br2 0.00130 0.00038 0.00636
Br3 -0.00027 0.00012 0.00001
Br4 -0.01681 -0.04997 -0.04488
Br5 0.00039 -0.00028 0.00066
Br6 -0.00043 0.00399 -0.00111
Br7 -0.00013 -0.00026 -0.00049
Br8 0.00032 0.00019 -0.00085
Br9 0.00023 -0.00091 0.00083
Br10 -0.00095 0.00091 -0.00076
Br11 -0.00019 -0.00003 -0.00046
Br12 -0.00005 0.00019 -0.00005
Br13 -0.00105 0.00094 0.00017
Br14 -0.00061 0.00117 -0.00079
Br15 0.00193 -0.00296 -0.00053
Br16 0.00051 0.00024 -0.00037
Br17 -0.00092 0.00344 0.00285
Br18 0.00136 0.00098 0.00046
Br19 -0.00028 -0.00133 0.00015
Br20 0.00034 -0.00035 0.00018
Br21 -0.00071 0.00000 0.00007
Br22 -0.00086 -0.00042 -0.00019
Br23 -0.00057 -0.00017 0.00027
Br24 -0.00027 0.00166 0.00057
Br25 -0.00059 -0.00214 -0.00149
Br26 -0.00018 0.00006 0.00034
Br27 -0.00342 0.00491 0.00422
Br28 -0.00053 0.00015 -0.00025
Np1 0.01984 0.03772 0.03261
Np2 -0.00182 -0.00034 0.00219
Np3 -0.00054 -0.00293 -0.00026
Np4 0.00031 0.00288 -0.00252
Np5 0.00170 -0.00342 0.00328

Br4 moved by 0.00408 -0.01440 -0.00102; energy -104.983665
K1 0.00130 -0.00081 0.00042
K2 -0.00003 -0.00049 0.00001
K3 0.00429 -0.00124 -0.00213
Br1 -0.00627 -0.00467 0.00305
Br2 -0.00048 -0.00037 -0.00429
Br3 -0.00019 -0.00013 -0.00023
Br4 0.01716 0.05065 0.04548
Br5 0.00028 -0.00013 0.00040
Br6 -0.00026 -0.00356 -0.00050
Br7 -0.00009 -0.00077 -0.00140
Br8 0.00039 0.00045 -0.00119
Br9 0.00102 -0.00041 0.00015
Br10 -0.00010 0.00027 -0.00068
Br11 0.00029 -0.00014 0.00007
Br12 -0.00098 0.00055 -0.00010
Br13 0.00250 -0.00190 -0.00043
Br14 0.00070 -0.00179 0.00072
Br15 -0.00048 0.00195 0.00185
Br16 0.00005 0.00013 -0.00031
Br17 -0.00105 -0.00412 -0.00403
Br18 0.00066 0.00070 0.00069
Br19 -0.00042 -0.00151 0.00038
Br20 -0.00009 0.00006 -0.00032
Br21 -0.00060 0.00030 0.00017
Br22 0.00199 0.00052 -0.00014
Br23 0.00003 -0.00051 0.00012
Br24 -0.00052 0.00089 -0.00019
Br25 0.00098 0.00363 0.00200
Br26 0.00020 0.00066 -0.00062
Br27 0.00417 -0.00447 -0.00552
Br28 -0.00013 -0.00007 -0.00015
Np1 -0.02011 -0.03823 -0.03519
Np2 0.00004 -0.00137 0.00158
Np3 -0.00047 0.00256 0.00023
Np4 -0.00105 -0.00095 0.00033
Np5 -0.00278 0.00441 -0.00022

Br4 moved by -0.00547 -0.00101 0.01393; energy -104.983684
K1 0.00075 -0.00087 -0.00002
K2 0.00056 -0.00023 -0.00043
K3 -0.00510 0.00313 0.00239
Br1 -0.00204 -0.00350 -0.00422
Br2 0.00098 -0.00020 0.00475
Br3 -0.00008 0.00002 -0.00022
Br4 -0.00804 -0.03182 -0.05347
Br5 0.00025 -0.00016 0.00070
Br6 -0.00024 0.00117 -0.00129
Br7 -0.00002 -0.00036 -0.00055
Br8 0.00017 0.00032 -0.00093
Br9 -0.00029 -0.00085 0.00079
Br10 -0.00055 0.00072 -0.00021
Br11 -0.00015 -0.00007 -0.00051
Br12 -0.00021 0.00033 -0.00014
Br13 -0.00035 0.00087 -0.00023
Br14 -0.00008 -0.00013 -0.00067
Br15 0.00220 -0.00175 -0.00011
Br16 0.00054 0.00025 -0.00045
Br17 -0.00087 0.00408 0.00335
Br18 0.00130 0.00094 0.00054
Br19 -0.00037 -0.00106 0.00032
Br20 0.00057 -0.00043 0.00018
Br21 -0.00065 -0.00001 -0.00007
Br22 -0.00085 0.00018 -0.00065
Br23 -0.00056 -0.00025 0.00028
Br24 -0.00026 0.00158 0.00056
Br25 0.00288 0.00021 0.00991
Br26 -0.00024 -0.00013 0.00047
Br27 -0.00421 0.00692 0.00425
Br28 -0.00062 0.00013 -0.00027
Np1 0.01613 0.02528 0.03459
Np2 -0.00179 -0.00047 0.00256
Np3 -0.00037 -0.00207 -0.00001
Np4 0.00043 0.00112 -0.00479
Np5 0.00115 -0.00278 0.00357

Br4 moved by 0.00547 0.00101 -0.01393; energy -104.983685
K1 0.00133 -0.00094 0.00046
K2 -0.00019 -0.00066 0.00018
K3 0.00528 -0.00190 -0.00246
Br1 0.00170 0.00356 0.00508
Br2 -0.00014 0.00022 -0.00263
Br3 -0.00037 -0.00004 0.00000
Br4 0.00811 0.03265 0.05351
Br5 0.00040 -0.00023 0.00036
Br6 -0.00043 -0.00088 -0.00033
Br7 -0.00021 -0.00066 -0.00133
Br8 0.00054 0.00032 -0.00112
Br9 0.00153 -0.00047 0.00020
Br10 -0.00050 0.00046 -0.00123
Br11 0.00025 -0.00011 0.00012
Br12 -0.00083 0.00042 -0.00001
Br13 0.00181 -0.00183 -0.00004
Br14 0.00014 -0.00046 0.00058
Br15 -0.00071 0.00073 0.00144
Br16 0.00002 0.00012 -0.00023
Br17 -0.00110 -0.00469 -0.00450
Br18 0.00073 0.00074 0.00061
Br19 -0.00033 -0.00178 0.00021
Br20 -0.00032 0.00014 -0.00031
Br21 -0.00066 0.00031 0.00032
Br22 0.00199 -0.00009 0.00033
Br23 0.00002 -0.00043 0.00011
Br24 -0.00053 0.00097 -0.00018
Br25 -0.00261 0.00131 -0.00966
Br26 0.00026 0.00086 -0.00075
Br27 0.00501 -0.00660 -0.00558
Br28 -0.00004 -0.00005 -0.00013
Np1 -0.01614 -0.02596 -0.03633
Np2 0.00000 -0.00124 0.00121
Np3 -0.00064 0.00171 0.00001
Np4 -0.00116 0.00083 0.00259
Np5 -0.00224 0.00379 -0.00052

Br5 moved by 0.01497 0.00015 0.00100; energy -104.983199
K1 0.00307 -0.00225 -0.00063
K2 -0.00089 -0.00137 0.00010
K3 0.00026 0.00020 -0.00026
Br1 -0.00005 0.00031 -0.00009
Br2 0.00112 0.00002 0.00187
Br3 0.08537 -0.05248 0.02393
Br4 -0.00058 0.00017 -0.00033
Br5 -0.10765 0.05580 -0.03254
Br6 -0.00041 -0.00009 -0.00025
Br7 -0.00030 -0.00072 -0.00133
Br8 0.00088 -0.00010 -0.00081
Br9 0.00309 -0.00315 0.00042
Br10 -0.00074 0.00080 -0.00104
Br11 0.00012 0.00004 -0.00017
Br12 -0.00066 0.00092 -0.00044
Br13 0.00029 -0.00055 -0.00018
Br14 -0.00006 -0.00168 -0.00180
Br15 0.00039 -0.00014 0.00056
Br16 0.00027 0.00162 -0.00211
Br17 0.00031 0.00061 0.00178
Br18 0.00064 0.00040 0.00132
Br19 -0.00041 -0.00160 0.00029
Br20 0.00161 0.00178 0.00052
Br21 -0.00023 0.00105 0.00093
Br22 0.00070 -0.00006 -0.00012
Br23 0.00430 0.00453 0.00502
Br24 0.01606 -0.00879 0.01381
Br25 0.00017 0.00088 0.00019
Br26 0.00042 0.00068 -0.00025
Br27 -0.00001 0.00023 -0.00051
Br28 0.00001 -0.00007 -0.00021
Np1 0.00122 -0.00025 0.00081
Np2 -0.00204 -0.00314 0.00230
Np3 -0.00440 0.00340 -0.01116
Np4 -0.00189 0.00118 -0.00147
Np5 -0.00005 0.00195 0.00181

Br5 moved by -0.01497 -0.00015 -0.00100; energy -104.983169
K1 -0.00096 0.00043 0.00106
K2 0.00123 0.00043 -0.00034
K3 0.00015 0.00088 0.00011
Br1 -0.00029 -0.00025 0.00095
Br2 -0.00026 0.00000 0.00027
Br3 -0.08994 0.05669 -0.02565
Br4 -0.00020 0.00012 -0.00005
Br5 0.11210 -0.05990 0.03499
Br6 -0.00026 0.00039 -0.00135
Br7 0.00006 -0.00032 -0.00054
Br8 -0.00016 0.00076 -0.00125
Br9 -0.00209 0.00191 0.00059
Br10 -0.00032 0.00038 -0.00042
Br11 -0.00001 -0.00021 -0.00022
Br12 -0.00039 -0.00016 0.00029
Br13 0.00118 -0.00043 -0.00008
Br14 0.00011 0.00108 0.00181
Br15 0.00106 -0.00088 0.00075
Br16 0.00029 -0.00123 0.00140
Br17 -0.00226 -0.00131 -0.00300
Br18 0.00136 0.00127 -0.00016
Br19 -0.00027 -0.00126 0.00023
Br20 -0.00140 -0.00206 -0.00065
Br21 -0.00107 -0.00074 -0.00068
Br22 0.00046 0.00015 -0.00022
Br23 -0.00483 -0.00530 -0.00470
Br24 -0.01642 0.01083 -0.01328
Br25 0.00020 0.00060 0.00029
Br26 -0.00042 0.00008 -0.00004
Br27 0.00072 0.00024 -0.00066
Br28 -0.00067 0.00015 -0.00020
Np1 -0.00061 0.00028 -0.00223
Np2 0.00025 0.00138 0.00148
Np3 0.00342 -0.00374 0.01096
Np4 0.00128 0.00079 -0.00072
Np5 -0.00106 -0.00093 0.00123

Br5 moved by -0.00408 0.01440 0.00102; energy -104.983202
K1 -0.00139 0.00093 0.00156
K2 0.00148 0.00086 -0.00012
K3 0.00018 0.00060 -0.00011
Br1 -0.00034 -0.00040 0.00140
Br2 0.00077 0.00029 0.00110
Br3 -0.07833 0.06392 -0.02004
Br4 -0.00026 0.00009 -0.00008
Br5 0.08584 -0.09016 0.01170
Br6 -0.00021 -0.00003 -0.00024
Br7 0.00002 -0.00021 -0.00064
Br8 0.00022 0.00073 -0.00105
Br9 -0.00097 -0.00035 0.00013
Br10 -0.00056 0.00042 -0.00043
Br11 0.00016 -0.00006 0.00020
Br12 -0.00029 -0.00041 0.00048
Br13 0.00099 -0.00036 -0.00015
Br14 -0.00007 0.00028 -0.00035
Br15 0.00122 -0.00104 0.00077
Br16 0.00016 -0.00191 0.00222
Br17 -0.00243 -0.00034 -0.00295
Br18 0.00017 0.00115 -0.00050
Br19 -0.00047 -0.00124 0.00036
Br20 0.00001 0.00337 0.00010
Br21 -0.00103 -0.00091 -0.00075
Br22 0.00046 0.00007 -0.00009
Br23 0.00178 0.00536 0.00484
Br24 -0.01393 0.01276 -0.01721
Br25 0.00021 0.00056 0.00024
Br26 0.00008 -0.00009 -0.00006
Br27 0.00054 0.00039 -0.00064
Br28 -0.00101 0.00003 -0.00007
Np1 -0.00023 0.00050 -0.00226
Np2 0.00056 0.00186 0.00069
Np3 0.00691 0.00282 0.02196
Np4 0.00018 0.00084 -0.00095
Np5 -0.00045 -0.00021 0.00090

Br5 moved by 0.00408 -0.01440 -0.00102; energy -104.983220
K1 0.00352 -0.00277 -0.00115
K2 -0.00114 -0.00181 -0.00013
K3 0.00024 0.00048 -0.00003
Br1 0.00000 0.00046 -0.00055
Br2 0.00001 -0.00033 0.00096
Br3 0.07320 -0.06145 0.01833
Br4 -0.00052 0.00020 -0.00032
Br5 -0.08118 0.08857 -0.00864
Br6 -0.00046 0.00034 -0.00140
Br7 -0.00024 -0.00082 -0.00124
Br8 0.00048 -0.00008 -0.00100
Br9 0.00185 -0.00087 0.00089
Br10 -0.00050 0.00075 -0.00104
Br11 -0.00005 -0.00012 -0.00060
Br12 -0.00076 0.00117 -0.00064
Br13 0.00048 -0.00062 -0.00012
Br14 0.00012 -0.00088 0.00038
Br15 0.00024 0.00002 0.00054
Br16 0.00040 0.00234 -0.00296
Br17 0.00046 -0.00037 0.00169
Br18 0.00187 0.00053 0.00168
Br19 -0.00022 -0.00161 0.00015
Br20 0.00026 -0.00352 -0.00022
Br21 -0.00027 0.00122 0.00100
Br22 0.00070 0.00002 -0.00025
Br23 -0.00237 -0.00605 -0.00450
Br24 0.01387 -0.01112 0.01793
Br25 0.00016 0.00092 0.00025
Br26 -0.00008 0.00086 -0.00023
Br27 0.00017 0.00007 -0.00053
Br28 0.00036 0.00005 -0.00034
Np1 0.00085 -0.00046 0.00088
Np2 -0.00237 -0.00364 0.00311
Np3 -0.00771 -0.00379 -0.02281
Np4 -0.00071 0.00119 -0.00126
Np5 -0.00066 0.00122 0.00213

Br5 moved by -0.00547 -0.00101 0.01393; energy -104.983707
K1 0.00115 -0.00108 0.00075
K2 0.00022 -0.00059 -0.00008
K3 -0.00012 0.00019 0.00008
Br1 -0.00015 -0.00018 0.00085
Br2 0.00095 0.00000 0.00202
Br3 -0.00358 0.00102 0.01265
Br4 -0.00030 0.00027 0.00005
Br5 0.00773 -0.00989 -0.04266
Br6 -0.00004 -0.00001 0.00092
Br7 -0.00010 -0.00030 -0.00003
Br8 0.00000 0.00048 -0.00130
Br9 -0.00450 0.00154 -0.00031
Br10 -0.00038 0.00052 -0.00092
Br11 0.00013 0.00011 0.00007
Br12 -0.00076 0.00063 -0.00008
Br13 0.00124 -0.00068 -0.00009
Br14 -0.00015 -0.00147 0.01086
Br15 0.00085 -0.00063 0.00070
Br16 0.00042 -0.00033 0.00032
Br17 -0.00099 0.00179 -0.00158
Br18 -0.00043 0.00068 0.00084
Br19 -0.00024 -0.00162 0.00022
Br20 0.00019 -0.00055 -0.00040
Br21 -0.00060 0.00000 0.00018
Br22 0.00062 0.00007 -0.00020
Br23 0.00289 0.00233 0.00121
Br24 -0.00105 -0.00150 0.00292
Br25 0.00024 0.00065 0.00073
Br26 -0.00035 0.00111 -0.00019
Br27 0.00064 -0.00018 -0.00044
Br28 -0.00130 -0.00017 0.00153
Np1 -0.00002 0.00049 -0.00179
Np2 -0.00050 -0.00091 0.00123
Np3 -0.00225 0.00590 0.01411
Np4 0.00127 0.00161 -0.00154
Np5 -0.00075 0.00079 -0.00066

Br5 moved by 0.00547 0.00101 -0.01393; energy -104.983691
K1 0.00092 -0.00072 -0.00031
K2 0.00015 -0.00030 -0.00015
K3 0.00054 0.00092 -0.00024
Br1 -0.00020 0.00023 0.00002
Br2 -0.00012 0.00001 0.00005
Br3 0.00364 -0.00148 -0.01283
Br4 -0.00048 0.00003 -0.00043
Br5 -0.00790 0.01069 0.04461
Br6 -0.00064 0.00031 -0.00256
Br7 -0.00015 -0.00073 -0.00186
Br8 0.00072 0.00016 -0.00074
Br9 0.00582 -0.00288 0.00129
Br10 -0.00067 0.00066 -0.00053
Br11 -0.00002 -0.00029 -0.00046
Br12 -0.00028 0.00011 -0.00006
Br13 0.00022 -0.00029 -0.00017
Br14 0.00024 0.00091 -0.01136
Br15 0.00062 -0.00039 0.00062
Br16 0.00013 0.00070 -0.00100
Br17 -0.00100 -0.00254 0.00032
Br18 0.00247 0.00100 0.00031
Br19 -0.00045 -0.00122 0.00031
Br20 0.00006 0.00024 0.00027
Br21 -0.00071 0.00029 0.00006
Br22 0.00054 0.00001 -0.00012
Br23 -0.00343 -0.00298 -0.00077
Br24 0.00032 0.00399 -0.00260
Br25 0.00013 0.00084 -0.00027
Br26 0.00038 -0.00039 -0.00010
Br27 0.00007 0.00067 -0.00074
Br28 0.00060 0.00024 -0.00183
Np1 0.00064 -0.00048 0.00036
Np2 -0.00127 -0.00081 0.00254
Np3 0.00146 -0.00691 -0.01475
Np4 -0.00205 0.00032 -0.00063
Np5 -0.00033 0.00021 0.00375

Br6 moved by 0.01497 0.00015 0.00100; energy -104.983861
K1 0.00085 -0.00055 -0.00005
K2 0.00038 -0.00047 -0.00021
K3 0.00071 0.00110 -0.00031
Br1 -0.00004 0.00011 0.00025
Br2 0.00048 -0.00018 0.00143
Br3 -0.00027 0.00011 -0.00009
Br4 -0.00040 0.00006 -0.00013
Br5 0.00026 -0.00008 0.00095
Br6 -0.01997 -0.00082 -0.01226
Br7 -0.00039 -0.00090 -0.00046
Br8 0.00010 0.00059 -0.00115
Br9 0.00047 -0.00061 0.00050
Br10 -0.00048 0.00052 -0.00060
Br11 0.00042 -0.00006 -0.00012
Br12 0.00095 0.00002 -0.00041
Br13 0.00281 -0.00449 0.00111
Br14 -0.00146 -0.00023 -0.00097
Br15 0.00093 -0.00069 0.00066
Br16 0.00026 0.00014 -0.00039
Br17 -0.00146 -0.00187 0.00080
Br18 0.00783 0.00312 0.00718
Br19 -0.00032 -0.00144 0.00030
Br20 0.00020 -0.00020 -0.00003
Br21 -0.00063 0.00015 0.00017
Br22 0.00057 0.00016 -0.00023
Br23 0.00013 -0.00095 -0.00384
Br24 -0.00023 0.00119 0.00119
Br25 0.00023 0.00071 0.00044
Br26 0.00003 0.00032 -0.00011
Br27 0.00013 0.00068 -0.00069
Br28 -0.00176 0.00067 -0.00063
Np1 0.00007 0.00085 -0.00065
Np2 -0.00132 -0.00084 0.00158
Np3 0.00701 0.00287 0.00514
Np4 -0.00028 0.00092 -0.00150
Np5 0.00416 0.00019 0.00310

Br6 moved by -0.01497 -0.00015 -0.00100; energy -104.983873
K1 0.00123 -0.00126 0.00049
K2 -0.00001 -0.00044 -0.00002
K3 -0.00029 -0.00002 0.00016
Br1 -0.00032 -0.00006 0.00062
Br2 0.00034 0.00019 0.00064
Br3 -0.00018 -0.00013 -0.00013
Br4 -0.00038 0.00022 -0.00027
Br5 0.00040 -0.00031 0.00010
Br6 0.01924 0.00149 0.01043
Br7 0.00017 -0.00011 -0.00141
Br8 0.00061 0.00006 -0.00089
Br9 0.00078 -0.00071 0.00048
Br10 -0.00058 0.00066 -0.00085
Br11 -0.00034 -0.00012 -0.00027
Br12 -0.00193 0.00072 0.00024
Br13 -0.00141 0.00361 -0.00141
Br14 0.00153 -0.00040 0.00087
Br15 0.00054 -0.00033 0.00065
Br16 0.00030 0.00023 -0.00030
Br17 -0.00053 0.00116 -0.00206
Br18 -0.00561 -0.00135 -0.00585
Br19 -0.00037 -0.00141 0.00023
Br20 0.00005 -0.00008 -0.00011
Br21 -0.00067 0.00015 0.00007
Br22 0.00059 -0.00008 -0.00010
Br23 -0.00069 0.00028 0.00430
Br24 -0.00057 0.00136 -0.00084
Br25 0.00014 0.00076 0.00003
Br26 0.00000 0.00041 -0.00018
Br27 0.00060 -0.00026 -0.00048
Br28 0.00109 -0.00058 0.00022
Np1 0.00054 -0.00082 -0.00077
Np2 -0.00045 -0.00087 0.00219
Np3 -0.00811 -0.00330 -0.00526
Np4 -0.00045 0.00102 -0.00067
Np5 -0.00525 0.00043 0.00010

Br6 moved by -0.00408 0.01440 0.00102; energy -104.983411
K1 0.00144 -0.00081 0.00047
K2 -0.00014 -0.00043 0.00013
K3 -0.00071 -0.00104 0.00048
Br1 -0.00030 0.00039 0.00071
Br2 0.00038 0.00055 0.00063
Br3 0.00010 -0.00029 -0.00012
Br4 -0.00043 0.00376 0.00105
Br5 0.00017 -0.00041 0.00032
Br6 0.00346 -0.08444 0.00537
Br7 0.00033 -0.00251 -0.00350
Br8 0.00056 -0.00008 -0.00079
Br9 0.00079 -0.00044 0.00029
Br10 -0.00046 0.00068 -0.00075
Br11 0.00092 0.00026 0.00037
Br12 -0.00175 0.00078 0.00017
Br13 -0.00460 0.00248 -0.00159
Br14 0.00071 0.00649 0.00583
Br15 0.00029 0.00000 0.00083
Br16 0.00030 0.00016 -0.00018
Br17 -0.00216 0.00141 -0.00691
Br18 0.00107 -0.00077 0.00040
Br19 -0.00043 -0.00140 0.00023
Br20 0.00003 0.00000 -0.00013
Br21 -0.00046 0.00060 0.00033
Br22 0.00088 0.00014 -0.00025
Br23 -0.00049 -0.00143 0.00037
Br24 -0.00013 0.00093 0.00068
Br25 0.00003 0.00120 -0.00013
Br26 0.00009 0.00060 -0.00031
Br27 -0.00321 0.00611 -0.00146
Br28 0.00424 0.00024 0.00001
Np1 0.00189 -0.00360 -0.00277
Np2 -0.00109 -0.00236 0.00105
Np3 0.00087 0.01744 0.01957
Np4 -0.00059 0.00012 -0.00070
Np5 -0.00163 0.05575 -0.01975

Br6 moved by 0.00408 -0.01440 -0.00102; energy -104.983418
K1 0.00065 -0.00101 -0.00003
K2 0.00050 -0.00048 -0.00036
K3 0.00112 0.00211 -0.00063
Br1 -0.00005 -0.00034 0.00017
Br2 0.00043 -0.00054 0.00144
Br3 -0.00055 0.00027 -0.00010
Br4 -0.00034 -0.00360 -0.00145
Br5 0.00049 0.00001 0.00072
Br6 -0.00435 0.08204 -0.00580
Br7 -0.00055 0.00147 0.00161
Br8 0.00016 0.00071 -0.00125
Br9 0.00046 -0.00088 0.00068
Br10 -0.00060 0.00050 -0.00070
Br11 -0.00080 -0.00043 -0.00074
Br12 0.00073 -0.00003 -0.00032
Br13 0.00598 -0.00342 0.00128
Br14 -0.00062 -0.00686 -0.00575
Br15 0.00117 -0.00101 0.00049
Br16 0.00026 0.00021 -0.00051
Br17 0.00020 -0.00213 0.00575
Br18 0.00088 0.00244 0.00069
Br19 -0.00027 -0.00144 0.00029
Br20 0.00022 -0.00029 0.00000
Br21 -0.00084 -0.00030 -0.00009
Br22 0.00027 -0.00005 -0.00008
Br23 -0.00002 0.00075 -0.00003
Br24 -0.00068 0.00162 -0.00036
Br25 0.00034 0.00027 0.00059
Br26 -0.00007 0.00013 0.00002
Br27 0.00389 -0.00558 0.00028
Br28 -0.00483 -0.00016 -0.00040
Np1 -0.00124 0.00364 0.00135
Np2 -0.00069 0.00062 0.00271
Np3 -0.00176 -0.01788 -0.01923
Np4 -0.00015 0.00181 -0.00147
Np5 0.00066 -0.05205 0.02118

Br6 moved by -0.00547 -0.00101 0.01393; energy -104.983584
K1 0.00016 -0.00056 -0.00038
K2 0.00088 -0.00008 -0.00140
K3 0.00006 0.00063 0.00127
Br1 0.00008 -0.00006 -0.00023
Br2 0.00054 -0.00033 0.00175
Br3 -0.00036 0.00030 -0.00016
Br4 -0.00055 -0.00037 -0.00088
Br5 0.00076 0.00032 0.00238
Br6 0.00006 0.01363 -0.06104
Br7 0.00120 -0.00254 0.00819
Br8 -0.00277 0.00260 -0.00301
Br9 -0.00024 -0.00078 0.00072
Br10 -0.00042 0.00020 -0.00073
Br11 -0.00009 -0.00036 -0.00079
Br12 -0.00235 0.00092 0.00031
Br13 0.00427 -0.00187 -0.00038
Br14 0.00010 0.00460 -0.00425
Br15 0.00094 -0.00077 0.00059
Br16 0.00040 0.00010 -0.00011
Br17 0.00073 -0.00557 0.00548
Br18 0.00576 0.00198 -0.00026
Br19 0.00091 -0.00260 0.00081
Br20 0.00047 -0.00035 0.00004
Br21 -0.00061 -0.00004 0.00040
Br22 0.00066 -0.00016 -0.00009
Br23 -0.00663 -0.00005 0.00660
Br24 0.00110 0.00151 0.00555
Br25 0.00039 0.00034 0.00076
Br26 -0.00017 -0.00030 0.00009
Br27 0.00324 -0.00488 0.00028
Br28 -0.00445 -0.00112 -0.00024
Np1 -0.00131 0.00203 0.00055
Np2 -0.00058 -0.00071 0.00241
Np3 -0.00078 0.00521 0.02280
Np4 -0.00032 0.00231 -0.00174
Np5 -0.00111 -0.01309 0.01470

Br6 moved by 0.00547 0.00101 -0.01393; energy -104.983610
K1 0.00191 -0.00125 0.00082
K2 -0.00051 -0.00082 0.00116
K3 0.00032 0.00041 -0.00139
Br1 -0.00042 0.00011 0.00110
Br2 0.00028 0.00034 0.00033
Br3 -0.00009 -0.00032 -0.00006
Br4 -0.00023 0.00068 0.00050
Br5 -0.00010 -0.00071 -0.00130
Br6 -0.00093 -0.01453 0.05770
Br7 -0.00146 0.00162 -0.01031
Br8 0.00354 -0.00198 0.00098
Br9 0.00148 -0.00053 0.00025
Br10 -0.00064 0.00098 -0.00072
Br11 0.00021 0.00019 0.00042
Br12 0.00135 -0.00018 -0.00046
Br13 -0.00279 0.00085 0.00014
Br14 -0.00003 -0.00519 0.00413
Br15 0.00053 -0.00025 0.00072
Br16 0.00016 0.00027 -0.00057
Br17 -0.00265 0.00472 -0.00661
Br18 -0.00373 -0.00031 0.00132
Br19 -0.00163 -0.00023 -0.00030
Br20 -0.00022 0.00006 -0.00017
Br21 -0.00069 0.00034 -0.00015
Br22 0.00050 0.00025 -0.00024
Br23 0.00591 -0.00061 -0.00601
Br24 -0.00188 0.00103 -0.00511
Br25 -0.00002 0.00114 -0.00028
Br26 0.00019 0.00102 -0.00038
Br27 -0.00253 0.00534 -0.00146
Br28 0.00379 0.00121 -0.00017
Np1 0.00191 -0.00200 -0.00198
Np2 -0.00121 -0.00102 0.00134
Np3 0.00010 -0.00494 -0.02104
Np4 -0.00041 -0.00038 -0.00046
Np5 -0.00003 0.01478 -0.01178

Br7 moved by 0.01497 0.00015 0.00100; energy -104.983844
K1 0.00113 -0.00071 0.00050
K2 0.00122 -0.00143 -0.00032
K3 0.00057 0.00109 0.00004
Br1 -0.00054 -0.00023 0.00102
Br2 0.00035 0.00011 0.00040
Br3 0.00030 -0.00024 -0.00009
Br4 -0.00017 0.00021 0.00003
Br5 0.00012 -0.00010 0.00055
Br6 -0.00071 0.00017 0.00108
Br7 -0.02311 0.01346 -0.00355
Br8 0.00490 -0.00210 -0.00135
Br9 -0.00011 -0.00108 0.00022
Br10 0.00062 -0.00320 0.00045
Br11 -0.00012 -0.00040 -0.00027
Br12 0.00071 -0.00069 0.00084
Br13 0.00032 -0.00167 -0.00161
Br14 0.00013 -0.00021 0.00040
Br15 0.00050 -0.00055 0.00090
Br16 0.00137 0.00056 -0.00012
Br17 -0.00075 -0.00064 -0.00058
Br18 0.00188 0.00117 0.00056
Br19 0.00629 -0.00666 0.00505
Br20 0.00032 -0.00035 -0.00021
Br21 -0.00037 0.00008 0.00041
Br22 -0.00053 -0.00070 0.00048
Br23 0.00061 -0.00027 -0.00081
Br24 -0.00030 0.00143 0.00040
Br25 -0.00015 0.00013 -0.00013
Br26 -0.00015 -0.00074 -0.00016
Br27 -0.00072 0.00133 -0.00090
Br28 0.00092 0.00283 0.00373
Np1 0.00172 0.00040 -0.00204
Np2 -0.00026 0.00077 0.00047
Np3 -0.00284 -0.00064 -0.00088
Np4 -0.00040 0.00485 0.00245
Np5 0.00722 -0.00587 -0.00698

Br7 moved by -0.01497 -0.00015 -0.00100; energy -104.983847
K1 0.00094 -0.00110 -0.00007
K2 -0.00079 0.00044 0.00006
K3 -0.00015 0.00001 -0.00020
Br1 0.00020 0.00028 -0.00016
Br2 0.00047 -0.00011 0.00168
Br3 -0.00075 0.00023 -0.00013
Br4 -0.00061 0.00008 -0.00042
Br5 0.00054 -0.00029 0.00050
Br6 0.00004 0.00014 -0.00277
Br7 0.02315 -0.01467 0.00236
Br8 -0.00448 0.00295 -0.00089
Br9 0.00137 -0.00024 0.00076
Br10 -0.00167 0.00436 -0.00187
Br11 0.00023 0.00023 -0.00012
Br12 -0.00172 0.00142 -0.00097
Br13 0.00114 0.00073 0.00139
Br14 -0.00007 -0.00039 -0.00057
Br15 0.00098 -0.00048 0.00041
Br16 -0.00086 -0.00021 -0.00058
Br17 -0.00123 -0.00008 -0.00069
Br18 0.00014 0.00051 0.00058
Br19 -0.00709 0.00404 -0.00468
Br20 -0.00007 0.00007 0.00008
Br21 -0.00093 0.00021 -0.00017
Br22 0.00170 0.00083 -0.00085
Br23 -0.00114 -0.00041 0.00118
Br24 -0.00050 0.00112 -0.00003
Br25 0.00052 0.00135 0.00060
Br26 0.00017 0.00147 -0.00013
Br27 0.00146 -0.00088 -0.00027
Br28 -0.00158 -0.00270 -0.00406
Np1 -0.00115 -0.00035 0.00064
Np2 -0.00158 -0.00252 0.00334
Np3 0.00183 0.00028 0.00091
Np4 -0.00033 -0.00294 -0.00468
Np5 -0.00820 0.00673 0.00977

Br7 moved by -0.00408 0.01440 0.00102; energy -104.983597
K1 0.00064 -0.00106 -0.00026
K2 -0.00058 -0.00007 0.00008
K3 0.00021 0.00014 -0.00037
Br1 -0.00017 0.00039 0.00039
Br2 0.00051 0.00047 0.00090
Br3 -0.00036 -0.00021 -0.00001
Br4 -0.00051 0.00040 -0.00007
Br5 0.00014 0.00002 0.00076
Br6 -0.00045 -0.00203 -0.00288
Br7 0.02257 -0.04920 -0.03634
Br8 -0.00934 0.01463 -0.00602
Br9 0.00086 -0.00023 0.00066
Br10 -0.00115 0.00373 -0.00181
Br11 0.00001 -0.00011 -0.00040
Br12 -0.00157 0.00118 -0.00080
Br13 -0.00232 0.00031 0.00026
Br14 0.00013 -0.00029 0.00569
Br15 0.00035 -0.00003 0.00051
Br16 0.00175 0.00110 -0.00105
Br17 -0.00126 -0.00044 -0.00041
Br18 0.00039 0.00037 0.00078
Br19 -0.00641 -0.00137 -0.00440
Br20 0.00013 0.00006 -0.00004
Br21 -0.00069 0.00061 0.00012
Br22 0.00116 0.00028 -0.00037
Br23 -0.00214 -0.00078 0.00143
Br24 -0.00047 0.00101 0.00031
Br25 0.00047 0.00221 0.00014
Br26 0.00035 0.00294 0.00086
Br27 -0.00070 0.00142 -0.00064
Br28 0.00312 0.00061 -0.00005
Np1 0.00122 -0.00233 -0.00002
Np2 -0.00123 -0.00275 0.00329
Np3 0.00211 0.00242 -0.00097
Np4 -0.00040 -0.00323 -0.00288
Np5 -0.00641 0.02993 0.04358

Br7 moved by 0.00408 -0.01440 -0.00102; energy -104.983617
K1 0.00144 -0.00076 0.00070
K2 0.00108 -0.00095 -0.00037
K3 0.00021 0.00096 0.00022
Br1 -0.00018 -0.00035 0.00048
Br2 0.00031 -0.00047 0.00117
Br3 -0.00010 0.00020 -0.00021
Br4 -0.00027 -0.00010 -0.00032
Br5 0.00053 -0.00042 0.00031
Br6 -0.00022 0.00234 0.00125
Br7 -0.02232 0.04758 0.03350
Br8 0.00956 -0.01366 0.00356
Br9 0.00039 -0.00109 0.00032
Br10 0.00009 -0.00258 0.00036
Br11 0.00010 -0.00006 0.00001
Br12 0.00056 -0.00045 0.00067
Br13 0.00379 -0.00129 -0.00051
Br14 -0.00007 -0.00029 -0.00577
Br15 0.00112 -0.00100 0.00080
Br16 -0.00118 -0.00072 0.00037
Br17 -0.00071 -0.00028 -0.00086
Br18 0.00163 0.00131 0.00037
Br19 0.00562 -0.00142 0.00478
Br20 0.00012 -0.00035 -0.00009
Br21 -0.00061 -0.00032 0.00012
Br22 0.00000 -0.00019 0.00004
Br23 0.00160 0.00010 -0.00104
Br24 -0.00032 0.00154 0.00007
Br25 -0.00010 -0.00077 0.00032
Br26 -0.00034 -0.00226 -0.00118
Br27 0.00142 -0.00096 -0.00053
Br28 -0.00377 -0.00054 -0.00038
Np1 -0.00062 0.00239 -0.00142
Np2 -0.00057 0.00103 0.00048
Np3 -0.00313 -0.00277 0.00095
Np4 -0.00033 0.00520 0.00072
Np5 0.00527 -0.02848 -0.03894

Br7 moved by -0.00547 -0.00101 0.01393; energy -104.983520
K1 0.00054 -0.00092 -0.00001
K2 -0.00031 0.00033 0.00037
K3 0.00090 0.00104 -0.00051
Br1 -0.00094 0.00031 0.00150
Br2 0.00040 0.00088 -0.00061
Br3 0.00015 0.00008 -0.00014
Br4 -0.00016 0.00061 0.00028
Br5 -0.00001 -0.00013 0.00129
Br6 -0.00032 -0.00299 0.00796
Br7 0.00952 -0.03281 -0.06981
Br8 -0.01104 0.00645 -0.00176
Br9 -0.00019 -0.00087 0.00033
Br10 0.00058 -0.00298 0.00068
Br11 -0.00024 -0.00057 -0.00040
Br12 -0.00030 -0.00015 0.00030
Br13 -0.00576 0.00234 0.00069
Br14 0.00034 -0.00030 0.00830
Br15 -0.00007 -0.00004 0.00084
Br16 -0.00017 -0.00003 -0.00060
Br17 -0.00093 -0.00100 -0.00005
Br18 0.00194 0.00097 0.00094
Br19 0.00971 -0.00682 0.00074
Br20 0.00057 -0.00022 -0.00024
Br21 -0.00046 0.00047 0.00031
Br22 -0.00048 -0.00057 0.00034
Br23 -0.00288 -0.00079 0.00329
Br24 -0.00002 0.00140 0.00093
Br25 -0.00008 0.00145 -0.00074
Br26 0.00009 0.00135 0.00060
Br27 -0.00258 0.00430 -0.00218
Br28 0.00509 0.00201 -0.00077
Np1 0.00379 -0.00380 -0.00116
Np2 0.00007 -0.00030 0.00119
Np3 -0.00065 0.00137 -0.00510
Np4 -0.00093 0.00266 0.00300
Np5 -0.00520 0.02735 0.05016

Br7 moved by 0.00547 0.00101 -0.01393; energy -104.983554
K1 0.00154 -0.00088 0.00045
K2 0.00072 -0.00129 -0.00062
K3 -0.00047 0.00006 0.00035
Br1 0.00058 -0.00027 -0.00062
Br2 0.00042 -0.00087 0.00268
Br3 -0.00060 -0.00010 -0.00008
Br4 -0.00062 -0.00031 -0.00066
Br5 0.00067 -0.00026 -0.00023
Br6 -0.00035 0.00322 -0.00936
Br7 -0.00965 0.03003 0.06572
Br8 0.01175 -0.00580 -0.00053
Br9 0.00143 -0.00045 0.00064
Br10 -0.00162 0.00410 -0.00210
Br11 0.00035 0.00039 0.00001
Br12 -0.00074 0.00090 -0.00045
Br13 0.00712 -0.00325 -0.00092
Br14 -0.00027 -0.00031 -0.00832
Br15 0.00153 -0.00098 0.00047
Br16 0.00075 0.00042 -0.00010
Br17 -0.00105 0.00026 -0.00121
Br18 0.00009 0.00071 0.00021
Br19 -0.01048 0.00409 -0.00021
Br20 -0.00032 -0.00007 0.00011
Br21 -0.00085 -0.00017 -0.00006
Br22 0.00163 0.00067 -0.00068
Br23 0.00239 0.00011 -0.00303
Br24 -0.00077 0.00114 -0.00054
Br25 0.00045 0.00005 0.00120
Br26 -0.00008 -0.00066 -0.00091
Br27 0.00325 -0.00377 0.00097
Br28 -0.00568 -0.00192 0.00031
Np1 -0.00313 0.00378 -0.00028
Np2 -0.00185 -0.00144 0.00260
Np3 -0.00038 -0.00170 0.00504
Np4 0.00019 -0.00072 -0.00517
Np5 0.00403 -0.02461 -0.04472

Br8 moved by 0.01497 0.00015 0.00100; energy -104.983649
K1 0.00132 -0.00060 0.00005
K2 0.00196 -0.00233 -0.00109
K3 -0.00006 -0.00011 -0.00004
Br1 0.00104 0.00035 -0.00112
Br2 0.00132 -0.00089 0.00264
Br3 0.00075 0.00147 -0.00034
Br4 -0.00078 0.00003 -0.00055
Br5 0.00087 -0.00016 0.00034
Br6 -0.00037 0.00061 -0.00431
Br7 0.00556 -0.00837 -0.01148
Br8 -0.04790 0.03012 -0.03106
Br9 0.00161 0.00044 0.00081
Br10 -0.00332 -0.00180 -0.00075
Br11 0.00040 0.00041 -0.00002
Br12 -0.00168 0.00169 -0.00114
Br13 0.00397 -0.00186 -0.00067
Br14 -0.00008 -0.00047 -0.00213
Br15 0.00099 -0.00045 0.00053
Br16 0.00131 0.00108 -0.00101
Br17 -0.00128 0.00014 -0.00089
Br18 -0.00065 0.00067 0.00035
Br19 0.03822 -0.02592 0.03342
Br20 -0.00015 0.00008 0.00013
Br21 -0.00093 0.00023 -0.00020
Br22 0.00336 0.00127 -0.00089
Br23 -0.00019 -0.00057 0.00011
Br24 -0.00064 0.00093 -0.00014
Br25 0.00069 0.00145 0.00078
Br26 0.00027 0.00188 -0.00013
Br27 0.00217 -0.00126 0.00045
Br28 -0.00232 -0.00114 -0.00086
Np1 -0.00209 0.00043 0.00093
Np2 -0.00274 -0.00340 0.00418
Np3 0.00252 -0.00007 0.00228
Np4 0.00170 -0.00625 -0.00430
Np5 -0.00487 0.01247 0.01612

Br8 moved by -0.01497 -0.00015 -0.00100; energy -104.983637
K1 0.00074 -0.00124 0.00036
K2 -0.00158 0.00141 0.00086
K3 0.00047 0.00120 -0.00011
Br1 -0.00138 -0.00032 0.00198
Br2 -0.00055 0.00092 -0.00056
Br3 -0.00114 -0.00141 0.00010
Br4 -0.00002 0.00025 0.00015
Br5 -0.00022 -0.00023 0.00072
Br6 -0.00031 -0.00031 0.00265
Br7 -0.00532 0.00706 0.00981
Br8 0.04909 -0.03110 0.03055
Br9 -0.00033 -0.00176 0.00017
Br10 0.00227 0.00302 -0.00066
Br11 -0.00028 -0.00057 -0.00036
Br12 0.00064 -0.00093 0.00099
Br13 -0.00250 0.00088 0.00039
Br14 0.00015 -0.00013 0.00203
Br15 0.00049 -0.00059 0.00077
Br16 -0.00070 -0.00068 0.00029
Br17 -0.00070 -0.00086 -0.00037
Br18 0.00267 0.00100 0.00081
Br19 -0.03986 0.02479 -0.03451
Br20 0.00039 -0.00036 -0.00025
Br21 -0.00038 0.00007 0.00044
Br22 -0.00217 -0.00111 0.00049
Br23 -0.00033 -0.00013 0.00027
Br24 -0.00018 0.00161 0.00051
Br25 -0.00031 0.00004 -0.00030
Br26 -0.00024 -0.00112 -0.00015
Br27 -0.00146 0.00174 -0.00163
Br28 0.00165 0.00122 0.00046
Np1 0.00269 -0.00037 -0.00233
Np2 0.00087 0.00160 -0.00033
Np3 -0.00350 -0.00026 -0.00229
Np4 -0.00247 0.00815 0.00200
Np5 0.00381 -0.01139 -0.01298

Br8 moved by -0.00408 0.01440 0.00102; energy -104.983559
K1 0.00072 -0.00211 0.00025
K2 -0.00116 0.00111 0.00108
K3 0.00031 0.00097 -0.00038
Br1 -0.00095 -0.00045 0.00189
Br2 -0.00080 0.00067 -0.00086
Br3 0.00112 0.00000 -0.00013
Br4 -0.00064 -0.00003 -0.00025
Br5 -0.00022 0.00008 0.00059
Br6 -0.00022 -0.00047 0.00232
Br7 -0.00439 0.01388 0.00808
Br8 0.04023 -0.05511 0.03060
Br9 -0.00024 -0.00202 -0.00013
Br10 -0.00034 0.00305 -0.00061
Br11 0.00009 -0.00012 0.00001
Br12 0.00065 -0.00048 0.00043
Br13 -0.00204 0.00073 0.00001
Br14 0.00026 -0.00041 0.00230
Br15 0.00099 -0.00080 0.00068
Br16 0.00041 0.00072 -0.00086
Br17 -0.00067 -0.00040 -0.00038
Br18 0.00311 0.00185 0.00093
Br19 -0.03194 0.03472 -0.03100
Br20 0.00065 -0.00021 0.00006
Br21 -0.00055 0.00009 0.00006
Br22 -0.00122 0.00048 -0.00108
Br23 -0.00021 -0.00009 0.00028
Br24 0.00070 0.00168 0.00071
Br25 -0.00014 0.00023 -0.00044
Br26 -0.00015 -0.00077 -0.00014
Br27 -0.00111 0.00272 0.00006
Br28 0.00131 0.00144 0.00069
Np1 0.00276 0.00011 -0.00092
Np2 -0.00167 0.00000 0.00130
Np3 -0.00469 -0.00061 -0.00276
Np4 -0.00400 0.00946 -0.00055
Np5 0.00403 -0.00978 -0.01188

Br8 moved by 0.00408 -0.01440 -0.00102; energy -104.983561
K1 0.00135 0.00025 0.00018
K2 0.00154 -0.00203 -0.00131
K3 0.00010 0.00012 0.00022
Br1 0.00062 0.00049 -0.00103
Br2 0.00156 -0.00065 0.00295
Br3 -0.00158 -0.00002 -0.00009
Br4 -0.00015 0.00031 -0.00015
Br5 0.00088 -0.00048 0.00047
Br6 -0.00045 0.00078 -0.00396
Br7 0.00454 -0.01529 -0.00977
Br8 -0.03790 0.05474 -0.03076
Br9 0.00151 0.00074 0.00110
Br10 -0.00080 -0.00181 -0.00089
Br11 0.00002 -0.00004 -0.00039
Br12 -0.00169 0.00124 -0.00060
Br13 0.00353 -0.00172 -0.00031
Br14 -0.00020 -0.00019 -0.00241
Br15 0.00050 -0.00023 0.00063
Br16 0.00015 -0.00035 0.00018
Br17 -0.00132 -0.00032 -0.00088
Br18 -0.00108 -0.00016 0.00022
Br19 0.02937 -0.03620 0.02950
Br20 -0.00040 -0.00007 -0.00018
Br21 -0.00076 0.00021 0.00017
Br22 0.00245 -0.00036 0.00073
Br23 -0.00032 -0.00059 0.00010
Br24 -0.00148 0.00087 -0.00033
Br25 0.00052 0.00125 0.00092
Br26 0.00018 0.00149 -0.00014
Br27 0.00185 -0.00226 -0.00124
Br28 -0.00199 -0.00138 -0.00111
Np1 -0.00220 -0.00004 -0.00046
Np2 -0.00017 -0.00176 0.00252
Np3 0.00369 0.00027 0.00274
Np4 0.00322 -0.00754 -0.00175
Np5 -0.00513 0.01083 0.01510

Br8 moved by -0.00547 -0.00101 0.01393; energy -104.983733
K1 0.00103 -0.00052 0.00044
K2 0.00100 -0.00155 -0.00098
K3 0.00016 0.00027 0.00011
Br1 -0.00027 0.00021 0.00005
Br2 -0.00091 0.00125 0.00310
Br3 -0.00142 -0.00049 -0.00004
Br4 -0.00021 0.00036 0.00006
Br5 0.00038 -0.00018 0.00040
Br6 -0.00033 0.00039 -0.00170
Br7 -0.00195 -0.00330 0.00164
Br8 -0.00985 0.01881 -0.04241
Br9 0.00119 0.00035 0.00061
Br10 -0.00055 0.00159 -0.00339
Br11 -0.00005 -0.00015 -0.00054
Br12 -0.00131 0.00082 -0.00028
Br13 0.00124 -0.00115 0.00182
Br14 -0.00002 -0.00032 -0.00106
Br15 0.00047 -0.00022 0.00062
Br16 0.00008 -0.00028 0.00008
Br17 -0.00104 -0.00031 -0.00074
Br18 0.00055 0.00078 0.00022
Br19 0.01466 -0.01708 0.03448
Br20 -0.00047 0.00012 -0.00008
Br21 -0.00066 0.00029 0.00030
Br22 0.00158 -0.00081 0.00078
Br23 -0.00099 -0.00019 0.00053
Br24 -0.00099 0.00085 -0.00009
Br25 0.00048 0.00107 0.00089
Br26 0.00007 0.00139 -0.00021
Br27 0.00100 0.00036 0.00072
Br28 -0.00099 -0.00068 -0.00061
Np1 -0.00038 -0.00007 -0.00195
Np2 0.00017 -0.00130 0.00180
Np3 0.00059 0.00025 0.00153
Np4 0.00002 -0.00552 -0.00405
Np5 -0.00233 0.00507 0.00793

Br8 moved by 0.00547 0.00101 -0.01393; energy -104.983769
K1 0.00104 -0.00130 0.00000
K2 -0.00062 0.00064 0.00075
K3 0.00026 0.00083 -0.00028
Br1 -0.00008 -0.00017 0.00083
Br2 0.00167 -0.00120 -0.00100
Br3 0.00098 0.00048 -0.00018
Br4 -0.00058 -0.00007 -0.00045
Br5 0.00028 -0.00022 0.00066
Br6 -0.00035 -0.00010 0.00010
Br7 0.00183 0.00220 -0.00330
Br8 0.01107 -0.01847 0.03996
Br9 0.00006 -0.00167 0.00037
Br10 -0.00056 -0.00050 0.00200
Br11 0.00016 -0.00002 0.00016
Br12 0.00027 -0.00007 0.00013
Br13 0.00019 0.00017 -0.00198
Br14 0.00009 -0.00028 0.00098
Br15 0.00101 -0.00081 0.00069
Br16 0.00048 0.00064 -0.00076
Br17 -0.00094 -0.00041 -0.00052
Br18 0.00147 0.00090 0.00093
Br19 -0.01590 0.01466 -0.03399
Br20 0.00072 -0.00041 -0.00004
Br21 -0.00065 0.00001 -0.00006
Br22 -0.00038 0.00093 -0.00113
Br23 0.00045 -0.00050 -0.00014
Br24 0.00020 0.00170 0.00047
Br25 -0.00011 0.00041 -0.00043
Br26 -0.00004 -0.00066 -0.00008
Br27 -0.00030 0.00015 -0.00187
Br28 0.00033 0.00076 0.00021
Np1 0.00100 0.00010 0.00054
Np2 -0.00199 -0.00044 0.00199
Np3 -0.00158 -0.00058 -0.00158
Np4 -0.00075 0.00749 0.00189
Np5 0.00125 -0.00408 -0.00492

Br9 moved by 0.01497 0.00015 0.00100; energy -104.983271
K1 -0.00090 0.00039 0.00017
K2 0.00184 -0.00108 -0.00121
K3 0.00222 -0.00102 0.00198
Br1 0.00040 0.00055 -0.00124
Br2 0.00081 0.00257 -0.00364
Br3 -0.00250 0.00090 0.00269
Br4 -0.00067 -0.00024 -0.00128
Br5 0.00328 -0.00063 -0.00399
Br6 -0.00043 0.00035 -0.00175
Br7 -0.00080 -0.00036 -0.00209
Br8 0.00131 -0.00044 -0.00007
Br9 -0.09994 0.00692 0.00158
Br10 0.00172 0.00172 0.00444
Br11 -0.00005 -0.00007 0.00015
Br12 -0.00034 0.00011 0.00037
Br13 -0.00006 -0.00021 -0.00036
Br14 -0.00014 0.00013 -0.00097
Br15 0.00114 -0.00088 0.00057
Br16 0.00084 -0.00012 -0.00016
Br17 0.00060 0.00246 -0.00167
Br18 0.00257 0.00129 0.00021
Br19 0.00309 0.00513 0.00335
Br20 0.01083 -0.00275 0.00179
Br21 0.00114 0.00062 0.00211
Br22 -0.00028 0.00024 -0.00023
Br23 -0.00191 -0.00087 0.00010
Br24 0.00453 -0.00506 -0.00085
Br25 0.00104 0.00018 -0.00683
Br26 0.00613 -0.01092 0.00125
Br27 -0.00041 0.00013 -0.00044
Br28 -0.00043 -0.00002 -0.00020
Np1 0.00176 -0.00222 0.00452
Np2 -0.00164 -0.00063 -0.00003
Np3 0.00024 -0.00051 0.00631
Np4 0.06495 0.00343 -0.00753
Np5 0.00004 0.00102 0.00291

Br9 moved by -0.01497 -0.00015 -0.00100; energy -104.983226
K1 0.00296 -0.00220 0.00028
K2 -0.00144 0.00025 0.00102
K3 -0.00178 0.00216 -0.00218
Br1 -0.00076 -0.00050 0.00215
Br2 0.00002 -0.00259 0.00578
Br3 0.00203 -0.00084 -0.00288
Br4 -0.00011 0.00054 0.00090
Br5 -0.00245 0.00009 0.00497
Br6 -0.00024 -0.00005 0.00011
Br7 0.00057 -0.00066 0.00020
Br8 -0.00059 0.00108 -0.00196
Br9 0.10641 -0.00796 -0.00115
Br10 -0.00281 -0.00055 -0.00596
Br11 0.00016 -0.00011 -0.00053
Br12 -0.00070 0.00064 -0.00052
Br13 0.00153 -0.00076 0.00010
Br14 0.00020 -0.00071 0.00086
Br15 0.00033 -0.00014 0.00074
Br16 -0.00028 0.00048 -0.00051
Br17 -0.00258 -0.00318 0.00039
Br18 -0.00053 0.00039 0.00093
Br19 -0.00383 -0.00809 -0.00288
Br20 -0.01071 0.00251 -0.00194
Br21 -0.00243 -0.00032 -0.00184
Br22 0.00144 -0.00015 -0.00011
Br23 0.00134 0.00018 0.00029
Br24 -0.00522 0.00746 0.00120
Br25 -0.00062 0.00134 0.00736
Br26 -0.00611 0.01185 -0.00157
Br27 0.00112 0.00037 -0.00077
Br28 -0.00024 0.00010 -0.00021
Np1 -0.00117 0.00222 -0.00601
Np2 -0.00013 -0.00108 0.00379
Np3 -0.00124 0.00024 -0.00619
Np4 -0.07107 -0.00186 0.00592
Np5 -0.00111 -0.00004 0.00018

Br9 moved by -0.00408 0.01440 0.00102; energy -104.983687
K1 0.00195 -0.00158 0.00014
K2 -0.00027 0.00295 0.00181
K3 -0.00072 0.00333 -0.00282
Br1 -0.00048 -0.00009 0.00161
Br2 0.00029 -0.00080 0.00276
Br3 -0.00240 0.00439 -0.00130
Br4 -0.00020 0.00008 -0.00003
Br5 -0.00291 -0.00068 0.00292
Br6 -0.00026 0.00032 -0.00063
Br7 -0.00033 -0.00020 -0.00101
Br8 0.00110 -0.00073 0.00008
Br9 0.03655 -0.03480 -0.00331
Br10 -0.00107 0.00073 -0.00193
Br11 -0.00009 -0.00013 -0.00046
Br12 -0.00053 0.00045 0.00000
Br13 0.00101 -0.00060 -0.00006
Br14 0.00009 -0.00031 0.00020
Br15 0.00054 -0.00056 0.00068
Br16 0.00008 0.00038 -0.00048
Br17 0.00020 0.00142 -0.00083
Br18 0.00070 0.00100 0.00079
Br19 0.00463 0.00382 0.00156
Br20 -0.00189 0.00012 -0.00063
Br21 -0.00067 0.00017 0.00015
Br22 0.00067 -0.00024 0.00011
Br23 0.00051 0.00000 0.00021
Br24 -0.00267 0.00504 0.00091
Br25 -0.00203 -0.00018 0.00395
Br26 -0.01192 0.00895 -0.00101
Br27 0.00057 0.00095 -0.00190
Br28 -0.00026 0.00007 -0.00022
Np1 -0.00018 0.00185 -0.00230
Np2 -0.00048 -0.00083 0.00216
Np3 -0.00126 -0.00206 -0.00305
Np4 -0.01755 0.00799 0.00052
Np5 -0.00075 -0.00010 0.00139

Br9 moved by 0.00408 -0.01440 -0.00102; energy -104.983709
K1 0.00012 -0.00021 0.00031
K2 0.00069 -0.00363 -0.00190
K3 0.00114 -0.00215 0.00253
Br1 0.00013 0.00013 -0.00076
Br2 0.00053 0.00083 -0.00070
Br3 0.00210 -0.00456 0.00108
Br4 -0.00058 0.00022 -0.00036
Br5 0.00370 0.00027 -0.00189
Br6 -0.00041 -0.00002 -0.00100
Br7 0.00011 -0.00082 -0.00089
Br8 -0.00040 0.00135 -0.00213
Br9 -0.03532 0.03350 0.00435
Br10 0.00005 0.00045 0.00054
Br11 0.00020 -0.00004 0.00007
Br12 -0.00051 0.00029 -0.00014
Br13 0.00045 -0.00037 -0.00021
Br14 -0.00002 -0.00028 -0.00030
Br15 0.00093 -0.00047 0.00063
Br16 0.00048 -0.00001 -0.00020
Br17 -0.00216 -0.00214 -0.00044
Br18 0.00134 0.00068 0.00035
Br19 -0.00544 -0.00674 -0.00106
Br20 0.00224 -0.00042 0.00052
Br21 -0.00064 0.00013 0.00008
Br22 0.00048 0.00034 -0.00045
Br23 -0.00106 -0.00069 0.00018
Br24 0.00193 -0.00257 -0.00054
Br25 0.00239 0.00165 -0.00348
Br26 0.01160 -0.00799 0.00069
Br27 0.00013 -0.00047 0.00074
Br28 -0.00040 0.00001 -0.00018
Np1 0.00080 -0.00185 0.00089
Np2 -0.00131 -0.00088 0.00161
Np3 0.00026 0.00174 0.00311
Np4 0.01677 -0.00626 -0.00277
Np5 -0.00033 0.00111 0.00168

Br9 moved by -0.00547 -0.00101 0.01393; energy -104.983785
K1 0.00191 -0.00154 0.00032
K2 -0.00060 0.00145 0.00186
K3 -0.00002 -0.00196 0.00275
Br1 -0.00081 -0.00019 0.00277
Br2 0.00009 -0.00129 0.00313
Br3 0.00214 -0.00123 -0.00025
Br4 -0.00005 0.00068 0.00064
Br5 -0.00057 -0.00036 0.00125
Br6 -0.00031 -0.00015 -0.00024
Br7 -0.00008 -0.00047 -0.00075
Br8 0.00024 0.00014 -0.00125
Br9 0.04076 -0.00319 -0.01813
Br10 0.00119 0.00056 -0.00213
Br11 0.00029 -0.00009 -0.00011
Br12 -0.00056 0.00049 -0.00012
Br13 0.00090 -0.00074 -0.00001
Br14 0.00017 -0.00060 0.00065
Br15 0.00021 -0.00029 0.00100
Br16 -0.00004 0.00032 -0.00039
Br17 -0.00216 -0.00234 -0.00014
Br18 0.00033 0.00061 0.00077
Br19 0.00076 -0.00209 -0.00049
Br20 -0.00566 0.00126 -0.00082
Br21 -0.00054 0.00023 0.00027
Br22 0.00072 0.00018 -0.00019
Br23 0.00045 -0.00013 0.00018
Br24 -0.00254 0.00409 0.00068
Br25 -0.00424 0.00102 0.00765
Br26 -0.00051 0.00435 -0.00236
Br27 0.00066 -0.00164 0.00233
Br28 -0.00016 0.00005 -0.00020
Np1 0.00078 0.00258 -0.00554
Np2 -0.00049 -0.00117 0.00184
Np3 -0.00095 0.00048 -0.00283
Np4 -0.03022 -0.00042 0.00720
Np5 -0.00113 0.00152 0.00064

Br9 moved by 0.00547 0.00101 -0.01393; energy -104.983778
K1 0.00017 -0.00026 0.00012
K2 0.00099 -0.00229 -0.00208
K3 0.00043 0.00325 -0.00312
Br1 0.00047 0.00023 -0.00196
Br2 0.00073 0.00131 -0.00108
Br3 -0.00266 0.00129 -0.00002
Br4 -0.00073 -0.00039 -0.00103
Br5 0.00124 -0.00005 -0.00015
Br6 -0.00036 0.00045 -0.00138
Br7 -0.00015 -0.00055 -0.00114
Br8 0.00047 0.00050 -0.00079
Br9 -0.03865 0.00159 0.01929
Br10 -0.00225 0.00063 0.00067
Br11 -0.00019 -0.00009 -0.00028
Br12 -0.00048 0.00025 -0.00002
Br13 0.00057 -0.00023 -0.00025
Br14 -0.00011 0.00001 -0.00074
Br15 0.00125 -0.00073 0.00032
Br16 0.00060 0.00005 -0.00029
Br17 0.00020 0.00164 -0.00112
Br18 0.00170 0.00107 0.00038
Br19 -0.00142 -0.00070 0.00104
Br20 0.00593 -0.00155 0.00069
Br21 -0.00076 0.00006 -0.00003
Br22 0.00043 -0.00010 -0.00013
Br23 -0.00100 -0.00055 0.00021
Br24 0.00176 -0.00157 -0.00031
Br25 0.00446 0.00051 -0.00702
Br26 0.00062 -0.00368 0.00205
Br27 0.00006 0.00208 -0.00342
Br28 -0.00050 0.00003 -0.00020
Np1 -0.00018 -0.00255 0.00415
Np2 -0.00127 -0.00054 0.00194
Np3 -0.00006 -0.00082 0.00283
Np4 0.02866 0.00233 -0.00957
Np5 0.00004 -0.00051 0.00244

Br10 moved by 0.01497 0.00015 0.00100; energy -104.983777
K1 0.00124 -0.00132 -0.00013
K2 0.00013 -0.00063 -0.00003
K3 0.00031 0.00096 0.00033
Br1 0.00076 -0.00196 0.00143
Br2 0.00033 -0.00054 0.00103
Br3 -0.00045 0.00013 -0.00001
Br4 0.00007 -0.00018 -0.00003
Br5 0.00010 -0.00028 0.00058
Br6 -0.00029 0.00023 -0.00067
Br7 0.00098 -0.00100 0.00069
Br8 -0.00241 -0.00014 -0.00227
Br9 0.00310 -0.00082 0.00323
Br10 -0.03107 0.01560 -0.01162
Br11 0.00053 0.00047 0.00025
Br12 -0.00107 0.00143 -0.00048
Br13 -0.00020 -0.00036 0.00019
Br14 0.00068 -0.00013 0.00042
Br15 0.00370 -0.00098 -0.00185
Br16 0.00108 0.00061 -0.00092
Br17 -0.00102 -0.00010 -0.00064
Br18 0.00134 0.00104 0.00065
Br19 0.00558 -0.00863 0.00533
Br20 0.00363 -0.00250 -0.00592
Br21 -0.00066 0.00003 -0.00071
Br22 0.01514 -0.00536 0.00274
Br23 -0.00020 -0.00026 0.00022
Br24 -0.00009 0.00148 0.00036
Br25 0.00024 0.00062 0.00109
Br26 -0.00035 0.00095 0.00074
Br27 0.00005 0.00024 -0.00049
Br28 -0.00030 -0.00005 -0.00029
Np1 0.00132 0.00232 -0.00347
Np2 -0.00630 -0.00406 0.00573
Np3 -0.00122 -0.00060 -0.00049
Np4 0.00489 0.00370 0.00388
Np5 0.00039 0.00019 0.00111

Br10 moved by -0.01497 -0.00015 -0.00100; energy -104.983792
K1 0.00084 -0.00049 0.00057
K2 0.00024 -0.00027 -0.00019
K3 0.00016 0.00020 -0.00049
Br1 -0.00107 0.00191 -0.00053
Br2 0.00049 0.00056 0.00103
Br3 0.00001 -0.00015 -0.00021
Br4 -0.00089 0.00044 -0.00038
Br5 0.00056 -0.00012 0.00049
Br6 -0.00038 0.00007 -0.00095
Br7 -0.00119 -0.00001 -0.00257
Br8 0.00307 0.00069 0.00029
Br9 -0.00179 -0.00050 -0.00215
Br10 0.03036 -0.01484 0.01046
Br11 -0.00041 -0.00063 -0.00062
Br12 0.00004 -0.00067 0.00032
Br13 0.00163 -0.00061 -0.00044
Br14 -0.00065 -0.00049 -0.00053
Br15 -0.00217 -0.00008 0.00315
Br16 -0.00051 -0.00023 0.00024
Br17 -0.00096 -0.00062 -0.00063
Br18 0.00068 0.00064 0.00050
Br19 -0.00622 0.00582 -0.00481
Br20 -0.00343 0.00227 0.00595
Br21 -0.00065 0.00027 0.00096
Br22 -0.01431 0.00592 -0.00345
Br23 -0.00035 -0.00042 0.00017
Br24 -0.00071 0.00107 0.00001
Br25 0.00013 0.00084 -0.00066
Br26 0.00037 -0.00025 -0.00106
Br27 0.00065 0.00023 -0.00069
Br28 -0.00037 0.00013 -0.00012
Np1 -0.00067 -0.00221 0.00197
Np2 0.00442 0.00231 -0.00192
Np3 0.00021 0.00026 0.00046
Np4 -0.00569 -0.00174 -0.00617
Np5 -0.00144 0.00081 0.00196

Br10 moved by -0.00408 0.01440 0.00102; energy -104.983757
K1 0.00114 -0.00086 0.00057
K2 -0.00001 -0.00058 -0.00056
K3 -0.00002 0.00045 0.00043
Br1 -0.00144 0.00149 0.00008
Br2 -0.00037 -0.00096 0.00283
Br3 -0.00051 0.00014 -0.00013
Br4 0.00027 0.00073 0.00028
Br5 0.00057 -0.00026 0.00049
Br6 -0.00038 0.00023 -0.00125
Br7 -0.00364 0.00207 -0.00598
Br8 -0.00117 0.00217 -0.00059
Br9 0.00144 -0.00020 0.00019
Br10 0.02209 -0.03093 0.00166
Br11 -0.00077 -0.00110 -0.00072
Br12 0.00019 -0.00057 0.00003
Br13 0.00153 -0.00070 -0.00029
Br14 0.00018 0.00018 -0.00001
Br15 -0.00022 0.00064 -0.00092
Br16 -0.00056 -0.00034 0.00033
Br17 -0.00089 -0.00039 -0.00068
Br18 0.00071 0.00051 0.00042
Br19 -0.00072 0.00426 -0.00475
Br20 -0.00392 0.00023 0.00324
Br21 -0.00067 0.00014 0.00129
Br22 -0.01499 0.00729 -0.00397
Br23 -0.00024 -0.00033 0.00012
Br24 -0.00061 0.00095 -0.00001
Br25 0.00059 0.00096 0.00168
Br26 0.00066 0.00519 0.00436
Br27 0.00079 0.00006 -0.00072
Br28 -0.00074 -0.00006 -0.00030
Np1 -0.00113 -0.00112 -0.00088
Np2 0.00414 0.00408 -0.00295
Np3 0.00004 -0.00031 0.00089
Np4 -0.00038 0.00561 0.00287
Np5 -0.00101 0.00144 0.00291

Br10 moved by 0.00408 -0.01440 -0.00102; energy -104.983738
K1 0.00094 -0.00095 -0.00014
K2 0.00038 -0.00031 0.00034
K3 0.00046 0.00069 -0.00060
Br1 0.00115 -0.00149 0.00078
Br2 0.00119 0.00098 -0.00081
Br3 0.00007 -0.00016 -0.00009
Br4 -0.00110 -0.00046 -0.00071
Br5 0.00008 -0.00014 0.00057
Br6 -0.00029 0.00007 -0.00036
Br7 0.00347 -0.00315 0.00419
Br8 0.00204 -0.00162 -0.00138
Br9 -0.00025 -0.00114 0.00074
Br10 -0.02274 0.03210 -0.00304
Br11 0.00089 0.00094 0.00036
Br12 -0.00122 0.00135 -0.00021
Br13 -0.00007 -0.00028 0.00003
Br14 -0.00012 -0.00077 -0.00007
Br15 0.00171 -0.00172 0.00227
Br16 0.00114 0.00073 -0.00103
Br17 -0.00109 -0.00034 -0.00058
Br18 0.00132 0.00118 0.00074
Br19 -0.00004 -0.00731 0.00541
Br20 0.00418 -0.00057 -0.00332
Br21 -0.00064 0.00015 -0.00107
Br22 0.01568 -0.00684 0.00315
Br23 -0.00030 -0.00035 0.00028
Br24 -0.00018 0.00161 0.00039
Br25 -0.00023 0.00051 -0.00130
Br26 -0.00060 -0.00439 -0.00451
Br27 -0.00009 0.00042 -0.00046
Br28 0.00008 0.00013 -0.00011
Np1 0.00177 0.00117 -0.00049
Np2 -0.00607 -0.00584 0.00680
Np3 -0.00106 -0.00005 -0.00094
Np4 -0.00041 -0.00359 -0.00500
Np5 -0.00008 -0.00044 0.00014

Br10 moved by -0.00547 -0.00101 0.01393; energy -104.983526
K1 0.00130 -0.00144 0.00039
K2 -0.00036 -0.00081 -0.00065
K3 0.00064 0.00058 0.00069
Br1 -0.00064 0.00065 0.00056
Br2 -0.00045 -0.00176 0.00371
Br3 -0.00074 0.00024 0.00002
Br4 0.00062 0.00046 0.00074
Br5 0.00012 0.00008 0.00022
Br6 -0.00023 0.00012 -0.00079
Br7 0.00073 -0.00143 0.00054
Br8 0.00162 0.00074 -0.00328
Br9 0.00463 -0.00049 -0.00003
Br10 0.00367 0.00233 -0.06903
Br11 -0.00013 -0.00019 -0.00012
Br12 -0.00115 0.00085 0.00019
Br13 0.00121 -0.00079 -0.00018
Br14 0.00004 -0.00013 0.00020
Br15 -0.00460 -0.00209 0.00794
Br16 -0.00019 0.00012 0.00001
Br17 -0.00100 0.00007 -0.00076
Br18 0.00160 0.00109 0.00047
Br19 0.00235 -0.01088 0.00662
Br20 -0.00879 0.00307 0.00517
Br21 -0.00039 -0.00016 0.00002
Br22 0.00057 0.00135 -0.00022
Br23 0.00012 -0.00017 0.00007
Br24 0.00003 0.00099 0.00017
Br25 0.00117 0.00202 0.00619
Br26 0.00070 0.00461 0.00025
Br27 0.00066 -0.00006 -0.00054
Br28 -0.00002 -0.00014 -0.00034
Np1 0.00060 -0.00049 -0.00314
Np2 0.00017 -0.00286 0.00345
Np3 -0.00173 -0.00086 0.00070
Np4 -0.00081 0.00498 0.03987
Np5 -0.00134 0.00052 0.00087

Br10 moved by 0.00547 0.00101 -0.01393; energy -104.983551
K1 0.00079 -0.00036 0.00005
K2 0.00072 -0.00009 0.00041
K3 -0.00021 0.00054 -0.00084
Br1 0.00025 -0.00062 0.00037
Br2 0.00125 0.00175 -0.00160
Br3 0.00027 -0.00025 -0.00024
Br4 -0.00141 -0.00018 -0.00113
Br5 0.00054 -0.00048 0.00084
Br6 -0.00043 0.00018 -0.00083
Br7 -0.00092 0.00039 -0.00240
Br8 -0.00095 -0.00007 0.00120
Br9 -0.00331 -0.00083 0.00097
Br10 -0.00508 -0.00159 0.06523
Br11 0.00026 0.00003 -0.00025
Br12 0.00011 -0.00006 -0.00036
Br13 0.00025 -0.00019 -0.00008
Br14 0.00003 -0.00047 -0.00027
Br15 0.00630 0.00117 -0.00694
Br16 0.00077 0.00026 -0.00071
Br17 -0.00097 -0.00079 -0.00050
Br18 0.00043 0.00060 0.00068
Br19 -0.00286 0.00774 -0.00595
Br20 0.00869 -0.00326 -0.00518
Br21 -0.00090 0.00041 0.00012
Br22 0.00054 -0.00100 -0.00043
Br23 -0.00066 -0.00051 0.00032
Br24 -0.00083 0.00156 0.00020
Br25 -0.00078 -0.00051 -0.00565
Br26 -0.00067 -0.00383 -0.00058
Br27 0.00005 0.00053 -0.00064
Br28 -0.00064 0.00022 -0.00007
Np1 0.00001 0.00058 0.00165
Np2 -0.00212 0.00106 0.00051
Np3 0.00070 0.00050 -0.00072
Np4 0.00050 -0.00284 -0.03940
Np5 0.00025 0.00049 0.00219

Br11 moved by 0.01497 0.00015 0.00100; energy -104.983774
K1 0.00112 -0.00083 0.00030
K2 -0.00020 -0.00037 -0.00087
K3 0.00626 -0.00489 0.00269
Br1 -0.00028 0.00012 0.00046
Br2 0.00043 0.00002 0.00083
Br3 -0.00027 0.00005 -0.00006
Br4 -0.00018 -0.00005 -0.00036
Br5 0.00038 -0.00005 0.00066
Br6 0.00005 0.00120 -0.00080
Br7 -0.00027 -0.00059 -0.00135
Br8 0.00071 0.00047 -0.00101
Br9 0.00053 -0.00087 0.00070
Br10 -0.00001 -0.00017 -0.00078
Br11 -0.03036 -0.01657 -0.03565
Br12 0.00387 0.00024 0.00410
Br13 0.00155 0.00101 -0.00057
Br14 0.00003 -0.00004 -0.00008
Br15 -0.00070 -0.00117 -0.00083
Br16 -0.00230 -0.00146 -0.00158
Br17 -0.00069 -0.00041 -0.00039
Br18 0.00210 0.00072 0.00054
Br19 -0.00065 -0.00158 0.00011
Br20 -0.00023 -0.00010 -0.00023
Br21 0.00103 0.00210 0.00340
Br22 0.00366 0.00538 0.00019
Br23 0.00254 0.00085 0.00268
Br24 -0.00024 0.00127 0.00058
Br25 0.00015 0.00073 0.00026
Br26 -0.00041 -0.00059 0.00048
Br27 0.00051 0.00046 -0.00071
Br28 0.00012 0.00014 -0.00027
Np1 0.00029 -0.00017 -0.00066
Np2 0.01545 0.01428 0.02695
Np3 -0.00250 -0.00076 -0.00052
Np4 0.00022 0.00212 -0.00053
Np5 -0.00172 -0.00037 0.00226

Br11 moved by -0.01497 -0.00015 -0.00100; energy -104.983774
K1 0.00096 -0.00097 0.00014
K2 0.00056 -0.00053 0.00063
K3 -0.00557 0.00570 -0.00267
Br1 -0.00008 -0.00007 0.00041
Br2 0.00039 -0.00001 0.00124
Br3 -0.00018 -0.00006 -0.00016
Br4 -0.00060 0.00034 -0.00003
Br5 0.00027 -0.00034 0.00040
Br6 -0.00070 -0.00088 -0.00083
Br7 0.00004 -0.00043 -0.00054
Br8 0.00000 0.00017 -0.00104
Br9 0.00072 -0.00045 0.00028
Br10 -0.00104 0.00135 -0.00067
Br11 0.03011 0.01689 0.03548
Br12 -0.00498 0.00049 -0.00437
Br13 -0.00008 -0.00196 0.00030
Br14 0.00003 -0.00055 -0.00001
Br15 0.00214 0.00015 0.00215
Br16 0.00283 0.00183 0.00092
Br17 -0.00128 -0.00031 -0.00087
Br18 -0.00009 0.00098 0.00061
Br19 -0.00005 -0.00126 0.00041
Br20 0.00048 -0.00018 0.00009
Br21 -0.00231 -0.00177 -0.00310
Br22 -0.00253 -0.00538 -0.00055
Br23 -0.00303 -0.00150 -0.00223
Br24 -0.00055 0.00128 -0.00020
Br25 0.00022 0.00075 0.00020
Br26 0.00043 0.00132 -0.00078
Br27 0.00020 0.00001 -0.00047
Br28 -0.00078 -0.00006 -0.00014
Np1 0.00033 0.00019 -0.00076
Np2 -0.01703 -0.01624 -0.02354
Np3 0.00146 0.00041 0.00050
Np4 -0.00095 -0.00018 -0.00165
Np5 0.00062 0.00137 0.00081

Br11 moved by -0.00408 0.01440 0.00102; energy -104.983685
K1 0.00172 -0.00040 -0.00095
K2 -0.00003 -0.00008 -0.00038
K3 -0.00758 0.00818 -0.00312
Br1 -0.00022 0.00038 0.00003
Br2 0.00023 0.00015 0.00125
Br3 -0.00019 0.00001 -0.00009
Br4 -0.00056 0.00021 -0.00020
Br5 0.00041 -0.00016 0.00077
Br6 -0.00039 0.00029 -0.00110
Br7 -0.00034 -0.00057 -0.00146
Br8 0.00074 0.00039 -0.00093
Br9 0.00070 -0.00066 0.00045
Br10 -0.00009 -0.00012 -0.00065
Br11 -0.00712 -0.04549 -0.03817
Br12 -0.00038 -0.00253 -0.00246
Br13 0.00257 0.00219 -0.00092
Br14 -0.00004 0.00002 -0.00018
Br15 -0.00258 0.00378 0.00246
Br16 -0.00114 -0.00186 0.00100
Br17 -0.00100 -0.00109 -0.00052
Br18 -0.00020 0.00108 0.00086
Br19 -0.00053 -0.00168 0.00020
Br20 -0.00007 -0.00018 -0.00013
Br21 0.00137 0.00255 0.00403
Br22 0.00418 0.00384 -0.00060
Br23 0.00139 -0.00014 0.00115
Br24 -0.00030 0.00132 0.00073
Br25 0.00009 0.00074 0.00044
Br26 0.00005 -0.00025 -0.00103
Br27 0.00026 0.00083 -0.00068
Br28 0.00013 0.00011 -0.00027
Np1 0.00294 -0.00249 -0.00078
Np2 0.00899 0.02979 0.04066
Np3 -0.00091 0.00008 -0.00062
Np4 -0.00010 0.00173 -0.00095
Np5 -0.00203 0.00009 0.00211

Br11 moved by 0.00408 -0.01440 -0.00102; energy -104.983687
K1 0.00036 -0.00140 0.00139
K2 0.00039 -0.00082 0.00014
K3 0.00837 -0.00731 0.00317
Br1 -0.00013 -0.00033 0.00084
Br2 0.00059 -0.00014 0.00081
Br3 -0.00026 -0.00003 -0.00013
Br4 -0.00022 0.00010 -0.00018
Br5 0.00024 -0.00023 0.00029
Br6 -0.00028 0.00000 -0.00052
Br7 0.00011 -0.00046 -0.00043
Br8 -0.00003 0.00026 -0.00112
Br9 0.00055 -0.00066 0.00052
Br10 -0.00095 0.00129 -0.00078
Br11 0.00741 0.04570 0.03868
Br12 -0.00066 0.00326 0.00233
Br13 -0.00105 -0.00311 0.00063
Br14 0.00010 -0.00061 0.00009
Br15 0.00407 -0.00488 -0.00120
Br16 0.00168 0.00223 -0.00164
Br17 -0.00098 0.00036 -0.00074
Br18 0.00219 0.00060 0.00030
Br19 -0.00017 -0.00117 0.00033
Br20 0.00032 -0.00010 0.00000
Br21 -0.00265 -0.00224 -0.00374
Br22 -0.00307 -0.00376 0.00024
Br23 -0.00192 -0.00055 -0.00077
Br24 -0.00050 0.00122 -0.00034
Br25 0.00029 0.00075 0.00003
Br26 -0.00003 0.00099 0.00073
Br27 0.00044 -0.00035 -0.00050
Br28 -0.00078 -0.00003 -0.00014
Np1 -0.00233 0.00248 -0.00065
Np2 -0.01133 -0.03166 -0.03796
Np3 -0.00010 -0.00041 0.00060
Np4 -0.00064 0.00018 -0.00123
Np5 0.00092 0.00093 0.00095

Br11 moved by -0.00547 -0.00101 0.01393; energy -104.983599
K1 0.00235 -0.00046 -0.00205
K2 -0.00045 -0.00012 -0.00105
K3 0.00000 0.00120 0.00037
Br1 -0.00012 0.00058 -0.00020
Br2 0.00025 -0.00005 0.00137
Br3 -0.00025 0.00001 -0.00002
Br4 -0.00027 0.00003 -0.00039
Br5 0.00030 0.00012 0.00076
Br6 -0.00038 0.00036 -0.00135
Br7 -0.00009 -0.00068 -0.00100
Br8 0.00037 0.00054 -0.00132
Br9 0.00098 -0.00077 0.00061
Br10 -0.00034 0.00049 -0.00050
Br11 -0.01553 -0.03030 -0.06820
Br12 0.00404 -0.00175 0.00040
Br13 0.00006 -0.00164 0.00068
Br14 -0.00004 0.00001 -0.00051
Br15 -0.00280 0.00306 0.00064
Br16 -0.00249 -0.00085 0.00801
Br17 -0.00078 -0.00091 -0.00037
Br18 -0.00022 0.00110 0.00089
Br19 -0.00039 -0.00165 0.00022
Br20 -0.00064 -0.00001 -0.00005
Br21 0.00236 0.00354 0.00642
Br22 0.00051 -0.00076 -0.00403
Br23 0.00284 0.00063 0.00207
Br24 -0.00010 0.00116 0.00098
Br25 0.00014 0.00054 0.00089
Br26 0.00014 -0.00371 0.00477
Br27 0.00028 0.00051 -0.00073
Br28 0.00010 0.00009 -0.00031
Np1 0.00206 -0.00142 -0.00045
Np2 0.01058 0.02791 0.05328
Np3 -0.00173 -0.00020 -0.00053
Np4 0.00057 0.00364 -0.00190
Np5 -0.00130 -0.00014 0.00253

Br11 moved by 0.00547 0.00101 -0.01393; energy -104.983599
K1 -0.00025 -0.00134 0.00247
K2 0.00081 -0.00078 0.00081
K3 0.00040 -0.00008 -0.00052
Br1 -0.00023 -0.00052 0.00106
Br2 0.00057 0.00005 0.00071
Br3 -0.00020 -0.00003 -0.00020
Br4 -0.00051 0.00027 0.00001
Br5 0.00036 -0.00052 0.00029
Br6 -0.00030 -0.00007 -0.00029
Br7 -0.00013 -0.00034 -0.00088
Br8 0.00033 0.00011 -0.00074
Br9 0.00028 -0.00055 0.00036
Br10 -0.00071 0.00069 -0.00093
Br11 0.01655 0.03150 0.06944
Br12 -0.00507 0.00251 -0.00052
Br13 0.00140 0.00069 -0.00096
Br14 0.00010 -0.00060 0.00041
Br15 0.00426 -0.00408 0.00069
Br16 0.00309 0.00121 -0.00892
Br17 -0.00120 0.00018 -0.00090
Br18 0.00221 0.00059 0.00026
Br19 -0.00029 -0.00120 0.00032
Br20 0.00089 -0.00028 -0.00007
Br21 -0.00366 -0.00324 -0.00619
Br22 0.00067 0.00089 0.00368
Br23 -0.00334 -0.00130 -0.00166
Br24 -0.00069 0.00138 -0.00060
Br25 0.00023 0.00093 -0.00041
Br26 -0.00009 0.00433 -0.00490
Br27 0.00042 -0.00004 -0.00045
Br28 -0.00076 -0.00001 -0.00009
Np1 -0.00145 0.00146 -0.00098
Np2 -0.01340 -0.03104 -0.05110
Np3 0.00072 -0.00014 0.00054
Np4 -0.00130 -0.00167 -0.00030
Np5 0.00025 0.00116 0.00053

Br12 moved by 0.01497 0.00015 0.00100; energy -104.983440
K1 0.00142 -0.00126 0.00101
K2 0.00146 -0.00069 0.00132
K3 -0.00068 0.00072 -0.00078
Br1 0.00011 -0.00033 0.00074
Br2 0.00053 -0.00001 0.00075
Br3 -0.00023 -0.00009 -0.00014
Br4 0.00053 0.00084 0.00055
Br5 0.00018 0.00007 0.00024
Br6 0.00115 -0.00058 -0.00220
Br7 0.00111 -0.00136 -0.00027
Br8 -0.00079 0.00132 -0.00225
Br9 0.00083 -0.00061 0.00053
Br10 -0.00104 0.00122 -0.00151
Br11 0.00435 0.00060 0.00648
Br12 -0.07719 0.05594 -0.01076
Br13 0.00151 -0.00080 -0.00008
Br14 0.00013 -0.00058 -0.00011
Br15 0.00847 -0.00637 0.00130
Br16 0.00478 0.00191 -0.00383
Br17 -0.00116 -0.00002 -0.00057
Br18 0.00199 0.00071 -0.00039
Br19 0.00027 -0.00204 0.00067
Br20 0.00056 -0.00036 -0.00004
Br21 -0.00458 -0.00306 -0.00493
Br22 -0.00118 -0.00425 0.00369
Br23 0.00063 -0.00027 0.00025
Br24 -0.00029 0.00115 -0.00002
Br25 0.00046 0.00108 0.00017
Br26 0.00028 0.00008 0.00006
Br27 0.00098 -0.00032 -0.00059
Br28 0.00100 -0.00163 -0.00040
Np1 -0.00321 0.00042 -0.00063
Np2 0.06480 -0.04526 0.00977
Np3 -0.00205 -0.00005 0.00133
Np4 -0.00130 0.00168 -0.00086
Np5 -0.00387 0.00230 0.00148

Br12 moved by -0.01497 -0.00015 -0.00100; energy -104.983470
K1 0.00067 -0.00055 -0.00056
K2 -0.00113 -0.00024 -0.00167
K3 0.00110 0.00037 0.00062
Br1 -0.00046 0.00037 0.00013
Br2 0.00029 0.00002 0.00132
Br3 -0.00022 0.00008 -0.00007
Br4 -0.00132 -0.00055 -0.00094
Br5 0.00046 -0.00044 0.00082
Br6 -0.00189 0.00090 0.00063
Br7 -0.00134 0.00035 -0.00162
Br8 0.00150 -0.00069 0.00022
Br9 0.00043 -0.00071 0.00045
Br10 0.00001 -0.00006 0.00012
Br11 -0.00416 -0.00077 -0.00676
Br12 0.07318 -0.05233 0.01021
Br13 -0.00004 -0.00018 -0.00019
Br14 -0.00006 -0.00002 0.00003
Br15 -0.00695 0.00532 0.00002
Br16 -0.00416 -0.00154 0.00311
Br17 -0.00082 -0.00069 -0.00069
Br18 0.00006 0.00096 0.00152
Br19 -0.00097 -0.00078 -0.00015
Br20 -0.00032 0.00008 -0.00009
Br21 0.00319 0.00340 0.00515
Br22 0.00228 0.00442 -0.00409
Br23 -0.00117 -0.00041 0.00015
Br24 -0.00049 0.00138 0.00042
Br25 -0.00009 0.00040 0.00030
Br26 -0.00025 0.00065 -0.00035
Br27 -0.00027 0.00079 -0.00059
Br28 -0.00163 0.00173 0.00000
Np1 0.00381 -0.00037 -0.00078
Np2 -0.06358 0.04062 -0.00553
Np3 0.00099 -0.00030 -0.00139
Np4 0.00056 0.00025 -0.00135
Np5 0.00277 -0.00133 0.00157

Br12 moved by -0.00408 0.01440 0.00102; energy -104.983381
K1 0.00064 -0.00041 -0.00045
K2 0.00088 0.00209 0.00433
K3 0.00082 0.00068 0.00041
Br1 -0.00042 0.00041 0.00021
Br2 0.00035 0.00010 0.00123
Br3 -0.00029 0.00018 -0.00013
Br4 -0.00092 -0.00028 -0.00057
Br5 0.00083 -0.00090 0.00102
Br6 -0.00116 0.00063 0.00005
Br7 -0.00133 0.00028 -0.00194
Br8 0.00179 -0.00052 0.00016
Br9 0.00036 -0.00065 0.00051
Br10 0.00056 -0.00034 0.00033
Br11 -0.00071 -0.00309 -0.00420
Br12 0.07035 -0.06858 -0.00205
Br13 -0.00009 -0.00016 -0.00020
Br14 -0.00009 0.00006 -0.00005
Br15 -0.00562 0.00436 0.00007
Br16 -0.00216 -0.00327 0.00283
Br17 -0.00092 -0.00106 -0.00055
Br18 -0.00045 0.00125 0.00242
Br19 -0.00125 -0.00091 -0.00025
Br20 -0.00043 0.00002 -0.00015
Br21 -0.00231 0.00725 0.00660
Br22 0.00080 0.00523 -0.00491
Br23 -0.00123 -0.00048 0.00024
Br24 -0.00049 0.00201 -0.00079
Br25 -0.00010 0.00056 0.00026
Br26 -0.00019 0.00038 -0.00024
Br27 -0.00038 0.00083 -0.00072
Br28 -0.00301 0.00374 0.00017
Np1 0.00300 -0.00103 -0.00109
Np2 -0.06197 0.05235 -0.00271
Np3 0.00172 0.00006 -0.00077
Np4 0.00050 0.00044 -0.00103
Np5 0.00290 -0.00109 0.00196

Br12 moved by 0.00408 -0.01440 -0.00102; energy -104.983351
K1 0.00145 -0.00140 0.00090
K2 -0.00055 -0.00296 -0.00461
K3 -0.00040 0.00042 -0.00057
Br1 0.00008 -0.00036 0.00066
Br2 0.00047 -0.00009 0.00084
Br3 -0.00016 -0.00020 -0.00008
Br4 0.00015 0.00059 0.00020
Br5 -0.00019 0.00051 0.00004
Br6 0.00047 -0.00034 -0.00165
Br7 0.00111 -0.00131 0.00005
Br8 -0.00107 0.00115 -0.00220
Br9 0.00090 -0.00066 0.00047
Br10 -0.00160 0.00150 -0.00173
Br11 0.00077 0.00296 0.00382
Br12 -0.07498 0.07146 0.00148
Br13 0.00156 -0.00081 -0.00007
Br14 0.00016 -0.00065 -0.00003
Br15 0.00711 -0.00541 0.00125
Br16 0.00271 0.00369 -0.00354
Br17 -0.00106 0.00033 -0.00071
Br18 0.00247 0.00043 -0.00125
Br19 0.00055 -0.00190 0.00077
Br20 0.00068 -0.00030 0.00003
Br21 0.00106 -0.00711 -0.00652
Br22 0.00037 -0.00514 0.00458
Br23 0.00069 -0.00020 0.00015
Br24 -0.00030 0.00052 0.00118
Br25 0.00047 0.00093 0.00021
Br26 0.00022 0.00036 -0.00004
Br27 0.00109 -0.00035 -0.00046
Br28 0.00229 -0.00350 -0.00056
Np1 -0.00241 0.00103 -0.00033
Np2 0.06382 -0.05629 0.00706
Np3 -0.00274 -0.00038 0.00073
Np4 -0.00125 0.00147 -0.00119
Np5 -0.00396 0.00210 0.00109

Br12 moved by -0.00547 -0.00101 0.01393; energy -104.983854
K1 0.00123 -0.00084 -0.00023
K2 0.00181 0.00206 0.00690
K3 0.00019 0.00052 -0.00012
Br1 -0.00010 0.00016 0.00014
Br2 0.00037 0.00000 0.00111
Br3 -0.00012 -0.00010 -0.00005
Br4 -0.00076 -0.00008 -0.00054
Br5 0.00000 0.00022 0.00050
Br6 -0.00121 0.00054 -0.00004
Br7 0.00034 -0.00079 -0.00046
Br8 -0.00030 0.00027 -0.00121
Br9 0.00099 -0.00050 0.00060
Br10 -0.00079 0.00039 -0.00033
Br11 0.00243 -0.00156 -0.00056
Br12 0.01520 -0.01830 -0.01914
Br13 0.00075 -0.00043 -0.00014
Br14 0.00003 -0.00029 -0.00007
Br15 -0.00105 0.00075 0.00047
Br16 -0.00171 0.00116 -0.00033
Br17 -0.00101 -0.00064 -0.00043
Br18 -0.00072 0.00189 0.00366
Br19 0.00013 -0.00111 0.00039
Br20 -0.00007 -0.00003 0.00003
Br21 -0.00287 0.00552 0.00132
Br22 0.00198 0.00032 -0.00026
Br23 -0.00037 -0.00042 0.00031
Br24 -0.00071 0.00021 0.00240
Br25 0.00022 0.00091 0.00027
Br26 0.00010 0.00055 -0.00004
Br27 0.00029 0.00033 -0.00062
Br28 -0.00017 0.00051 -0.00028
Np1 0.00092 -0.00024 0.00001
Np2 -0.01433 0.00859 0.00904
Np3 0.00014 0.00031 -0.00168
Np4 -0.00038 0.00040 -0.00221
Np5 -0.00047 -0.00015 0.00155

Br12 moved by 0.00547 0.00101 -0.01393; energy -104.983852
K1 0.00085 -0.00097 0.00066
K2 -0.00161 -0.00307 -0.00743
K3 0.00024 0.00058 -0.00003
Br1 -0.00025 -0.00011 0.00072
Br2 0.00045 0.00001 0.00097
Br3 -0.00033 0.00009 -0.00017
Br4 -0.00003 0.00037 0.00015
Br5 0.00065 -0.00061 0.00056
Br6 0.00050 -0.00023 -0.00157
Br7 -0.00055 -0.00024 -0.00142
Br8 0.00099 0.00037 -0.00084
Br9 0.00027 -0.00082 0.00038
Br10 -0.00026 0.00077 -0.00108
Br11 -0.00231 0.00138 0.00014
Br12 -0.01581 0.01896 0.01907
Br13 0.00071 -0.00055 -0.00013
Br14 0.00004 -0.00030 -0.00002
Br15 0.00244 -0.00172 0.00084
Br16 0.00228 -0.00082 -0.00033
Br17 -0.00097 -0.00009 -0.00083
Br18 0.00270 -0.00016 -0.00238
Br19 -0.00082 -0.00172 0.00013
Br20 0.00031 -0.00025 -0.00015
Br21 0.00159 -0.00528 -0.00106
Br22 -0.00082 -0.00017 -0.00011
Br23 -0.00018 -0.00026 0.00008
Br24 -0.00005 0.00237 -0.00208
Br25 0.00015 0.00057 0.00020
Br26 -0.00007 0.00018 -0.00025
Br27 0.00041 0.00015 -0.00056
Br28 -0.00048 -0.00044 -0.00012
Np1 -0.00029 0.00025 -0.00142
Np2 0.01230 -0.01018 -0.00512
Np3 -0.00113 -0.00064 0.00166
Np4 -0.00035 0.00153 0.00000
Np5 -0.00062 0.00114 0.00151

Br13 moved by 0.01497 0.00015 0.00100; energy -104.983172
K1 0.00081 -0.00062 -0.00001
K2 0.00006 0.00007 -0.00009
K3 0.00051 0.00145 0.00019
Br1 0.00596 -0.00705 -0.00844
Br2 0.00271 -0.00677 0.00892
Br3 0.00029 -0.00026 0.00008
Br4 -0.00307 -0.00226 -0.00258
Br5 -0.00015 -0.00009 0.00090
Br6 0.00162 -0.00521 0.00336
Br7 -0.00013 -0.00318 -0.00802
Br8 0.00345 -0.00181 0.00075
Br9 -0.00017 -0.00059 0.00037
Br10 -0.00142 0.00114 -0.00053
Br11 0.00085 0.00200 -0.00040
Br12 0.00025 -0.00030 0.00020
Br13 -0.11478 -0.01515 0.00053
Br14 0.00166 -0.00044 0.00647
Br15 0.00276 -0.00185 0.00058
Br16 0.00074 0.00136 -0.00002
Br17 -0.00085 -0.00132 -0.00019
Br18 0.00172 0.00064 0.00086
Br19 -0.00189 -0.00047 -0.00030
Br20 0.00059 -0.00061 0.00042
Br21 -0.00003 0.00067 0.00076
Br22 0.00120 0.00006 0.00001
Br23 -0.00104 -0.00056 0.00035
Br24 -0.00019 0.00127 0.00086
Br25 -0.00080 -0.00049 0.00167
Br26 -0.00011 -0.00046 0.00005
Br27 -0.00065 0.01310 -0.00309
Br28 0.01114 0.00421 -0.00118
Np1 0.00959 0.01255 -0.00146
Np2 -0.00327 -0.00095 0.00067
Np3 -0.00109 0.00225 -0.00448
Np4 0.00155 0.00310 -0.00387
Np5 0.08213 0.00667 0.00662

Br13 moved by -0.01497 -0.00015 -0.00100; energy -104.983179
K1 0.00127 -0.00119 0.00045
K2 0.00030 -0.00097 -0.00015
K3 -0.00009 -0.00034 -0.00035
Br1 -0.00630 0.00716 0.00943
Br2 -0.00188 0.00687 -0.00691
Br3 -0.00074 0.00024 -0.00029
Br4 0.00229 0.00254 0.00218
Br5 0.00080 -0.00030 0.00016
Br6 -0.00224 0.00541 -0.00491
Br7 -0.00008 0.00212 0.00605
Br8 -0.00273 0.00243 -0.00276
Br9 0.00143 -0.00073 0.00061
Br10 0.00040 0.00003 -0.00091
Br11 -0.00073 -0.00218 0.00003
Br12 -0.00127 0.00104 -0.00035
Br13 0.11051 0.01336 -0.00099
Br14 -0.00160 -0.00013 -0.00648
Br15 -0.00124 0.00080 0.00074
Br16 -0.00016 -0.00097 -0.00066
Br17 -0.00112 0.00059 -0.00107
Br18 0.00031 0.00104 0.00029
Br19 0.00119 -0.00235 0.00082
Br20 -0.00034 0.00032 -0.00055
Br21 -0.00127 -0.00037 -0.00052
Br22 -0.00005 0.00005 -0.00037
Br23 0.00048 -0.00012 0.00004
Br24 -0.00061 0.00127 -0.00048
Br25 0.00116 0.00196 -0.00118
Br26 0.00014 0.00119 -0.00034
Br27 0.00131 -0.01248 0.00187
Br28 -0.01164 -0.00407 0.00076
Np1 -0.00919 -0.01227 -0.00001
Np2 0.00143 -0.00077 0.00311
Np3 0.00010 -0.00258 0.00444
Np4 -0.00230 -0.00117 0.00166
Np5 -0.07756 -0.00526 -0.00341

Br13 moved by -0.00408 0.01440 0.00102; energy -104.983605
K1 0.00117 -0.00117 0.00025
K2 0.00014 -0.00110 -0.00007
K3 0.00022 -0.00036 -0.00026
Br1 -0.00842 0.00438 0.01071
Br2 -0.00332 0.00455 -0.00664
Br3 -0.00051 0.00008 -0.00017
Br4 0.00200 0.00258 0.00264
Br5 0.00041 -0.00010 0.00022
Br6 -0.00443 0.00356 -0.00462
Br7 -0.00153 0.00047 0.00339
Br8 -0.00181 0.00184 -0.00245
Br9 0.00111 -0.00071 0.00037
Br10 -0.00011 0.00028 -0.00104
Br11 0.00121 0.00233 -0.00049
Br12 -0.00102 0.00079 -0.00018
Br13 0.01886 -0.05158 -0.00358
Br14 0.00063 -0.00091 -0.00217
Br15 -0.00306 0.00165 0.00065
Br16 0.00122 0.00280 0.00053
Br17 -0.00110 0.00048 -0.00095
Br18 0.00051 0.00082 0.00032
Br19 0.00059 -0.00205 0.00047
Br20 -0.00030 0.00023 -0.00039
Br21 -0.00052 0.00047 0.00021
Br22 0.00027 -0.00003 -0.00007
Br23 -0.00010 -0.00021 0.00011
Br24 -0.00047 0.00112 -0.00033
Br25 0.00110 0.00260 -0.00250
Br26 0.00003 0.00105 -0.00055
Br27 0.01079 0.00467 -0.00280
Br28 -0.00519 -0.00167 0.00027
Np1 -0.00376 0.01748 0.00140
Np2 0.00001 -0.00273 0.00201
Np3 0.00025 -0.00068 0.00340
Np4 -0.00100 0.00013 0.00180
Np5 -0.00388 0.00908 0.00050

Br13 moved by 0.00408 -0.01440 -0.00102; energy -104.983637
K1 0.00092 -0.00064 0.00019
K2 0.00022 0.00020 -0.00016
K3 0.00020 0.00145 0.00010
Br1 0.00789 -0.00428 -0.00961
Br2 0.00404 -0.00447 0.00856
Br3 0.00006 -0.00010 -0.00004
Br4 -0.00273 -0.00226 -0.00297
Br5 0.00025 -0.00029 0.00084
Br6 0.00389 -0.00332 0.00307
Br7 0.00136 -0.00148 -0.00528
Br8 0.00250 -0.00119 0.00042
Br9 0.00015 -0.00061 0.00061
Br10 -0.00094 0.00090 -0.00041
Br11 -0.00113 -0.00254 0.00013
Br12 -0.00002 -0.00005 0.00004
Br13 -0.01661 0.04851 0.00312
Br14 -0.00058 0.00033 0.00205
Br15 0.00445 -0.00264 0.00067
Br16 -0.00067 -0.00249 -0.00127
Br17 -0.00088 -0.00120 -0.00031
Br18 0.00152 0.00087 0.00083
Br19 -0.00128 -0.00079 0.00006
Br20 0.00055 -0.00051 0.00026
Br21 -0.00079 -0.00017 0.00003
Br22 0.00088 0.00012 -0.00027
Br23 -0.00045 -0.00046 0.00028
Br24 -0.00033 0.00143 0.00070
Br25 -0.00071 -0.00109 0.00291
Br26 -0.00001 -0.00031 0.00026
Br27 -0.00994 -0.00414 0.00158
Br28 0.00445 0.00172 -0.00066
Np1 0.00385 -0.01542 -0.00267
Np2 -0.00179 0.00097 0.00176
Np3 -0.00125 0.00031 -0.00341
Np4 0.00025 0.00181 -0.00395
Np5 0.00265 -0.00804 0.00253

Br13 moved by -0.00547 -0.00101 0.01393; energy -104.983738
K1 0.00102 -0.00098 0.00025
K2 0.00028 -0.00061 -0.00017
K3 0.00020 0.00022 -0.00019
Br1 -0.00983 0.00875 0.01036
Br2 0.00257 -0.00298 0.00241
Br3 -0.00036 0.00007 -0.00016
Br4 0.00022 0.00115 0.00034
Br5 0.00045 -0.00027 0.00043
Br6 0.00041 0.00086 -0.00201
Br7 -0.00143 0.00038 0.00170
Br8 -0.00130 0.00089 0.00006
Br9 0.00068 -0.00068 0.00058
Br10 0.00010 0.00032 -0.00072
Br11 -0.00079 -0.00202 0.00051
Br12 -0.00072 0.00055 -0.00016
Br13 0.04490 0.00701 -0.02197
Br14 0.00261 -0.00024 -0.00025
Br15 -0.00007 0.00003 0.00069
Br16 0.00023 0.00091 0.00034
Br17 -0.00104 -0.00019 -0.00072
Br18 0.00103 0.00082 0.00051
Br19 0.00030 -0.00164 0.00034
Br20 0.00009 -0.00016 -0.00008
Br21 -0.00100 -0.00017 -0.00018
Br22 0.00029 0.00019 -0.00036
Br23 -0.00028 -0.00023 0.00001
Br24 -0.00052 0.00128 -0.00001
Br25 0.00085 0.00111 -0.00061
Br26 0.00001 0.00054 -0.00020
Br27 -0.00248 -0.00850 -0.00133
Br28 -0.00384 -0.00135 0.00048
Np1 -0.00319 -0.00345 0.00471
Np2 -0.00024 -0.00089 0.00218
Np3 -0.00030 -0.00001 0.00068
Np4 -0.00044 0.00087 -0.00084
Np5 -0.02846 -0.00148 0.00334

Br13 moved by 0.00547 0.00101 -0.01393; energy -104.983751
K1 0.00106 -0.00083 0.00019
K2 0.00009 -0.00029 -0.00006
K3 0.00022 0.00089 0.00003
Br1 0.00922 -0.00846 -0.00923
Br2 -0.00180 0.00300 -0.00034
Br3 -0.00009 -0.00009 -0.00006
Br4 -0.00101 -0.00086 -0.00074
Br5 0.00020 -0.00012 0.00063
Br6 -0.00109 -0.00056 0.00040
Br7 0.00127 -0.00143 -0.00363
Br8 0.00203 -0.00026 -0.00220
Br9 0.00057 -0.00064 0.00040
Br10 -0.00113 0.00086 -0.00073
Br11 0.00088 0.00179 -0.00089
Br12 -0.00031 0.00020 0.00002
Br13 -0.04343 -0.00813 0.02122
Br14 -0.00252 -0.00034 0.00020
Br15 0.00155 -0.00107 0.00062
Br16 0.00032 -0.00055 -0.00103
Br17 -0.00094 -0.00053 -0.00054
Br18 0.00100 0.00086 0.00064
Br19 -0.00100 -0.00120 0.00019
Br20 0.00016 -0.00013 -0.00005
Br21 -0.00031 0.00047 0.00042
Br22 0.00086 -0.00010 0.00002
Br23 -0.00026 -0.00046 0.00038
Br24 -0.00027 0.00126 0.00039
Br25 -0.00048 0.00037 0.00109
Br26 0.00001 0.00019 -0.00008
Br27 0.00321 0.00907 0.00019
Br28 0.00315 0.00143 -0.00089
Np1 0.00380 0.00342 -0.00612
Np2 -0.00156 -0.00082 0.00160
Np3 -0.00071 -0.00033 -0.00070
Np4 -0.00029 0.00107 -0.00136
Np5 0.02758 0.00241 0.00000

Br14 moved by 0.01497 0.00015 0.00100; energy -104.983896
K1 0.00079 -0.00061 -0.00012
K2 0.00037 -0.00041 -0.00021
K3 0.00026 0.00060 0.00004
Br1 0.00007 0.00011 0.00026
Br2 0.00044 -0.00014 0.00134
Br3 0.00032 -0.00009 -0.00129
Br4 -0.00019 -0.00049 -0.00032
Br5 0.00008 -0.00041 0.00098
Br6 -0.00185 0.00095 -0.00152
Br7 -0.00005 -0.00005 0.00006
Br8 0.00011 0.00067 -0.00123
Br9 0.00039 -0.00066 0.00059
Br10 0.00016 0.00093 -0.00040
Br11 0.00006 -0.00016 -0.00030
Br12 -0.00043 0.00027 -0.00005
Br13 0.00254 0.00024 0.00333
Br14 -0.01632 0.00743 -0.00256
Br15 0.00088 -0.00065 0.00064
Br16 0.00034 0.00021 -0.00025
Br17 -0.00090 -0.00207 -0.00050
Br18 0.00437 -0.00279 0.00166
Br19 -0.00048 -0.00157 0.00013
Br20 0.00022 -0.00025 -0.00007
Br21 -0.00065 0.00007 0.00015
Br22 0.00070 0.00036 -0.00015
Br23 -0.00101 0.00166 -0.00108
Br24 -0.00030 0.00141 0.00083
Br25 0.00022 0.00065 0.00041
Br26 0.00005 0.00032 -0.00008
Br27 0.00047 -0.00033 0.00069
Br28 0.00011 -0.00085 -0.00397
Np1 -0.00103 0.00148 -0.00098
Np2 -0.00105 -0.00059 0.00188
Np3 0.00562 -0.00556 0.00302
Np4 -0.00031 0.00112 -0.00145
Np5 0.00598 -0.00070 0.00050

Br14 moved by -0.01497 -0.00015 -0.00100; energy -104.983895
K1 0.00130 -0.00119 0.00056
K2 -0.00001 -0.00049 -0.00002
K3 0.00016 0.00050 -0.00020
Br1 -0.00045 -0.00006 0.00060
Br2 0.00037 0.00015 0.00073
Br3 -0.00078 0.00008 0.00111
Br4 -0.00061 0.00080 -0.00007
Br5 0.00057 0.00003 0.00005
Br6 0.00118 -0.00062 -0.00009
Br7 -0.00018 -0.00095 -0.00190
Br8 0.00059 -0.00002 -0.00083
Br9 0.00086 -0.00066 0.00038
Br10 -0.00119 0.00027 -0.00103
Br11 0.00005 -0.00002 -0.00008
Br12 -0.00061 0.00047 -0.00009
Br13 -0.00111 -0.00125 -0.00369
Br14 0.01646 -0.00828 0.00221
Br15 0.00058 -0.00037 0.00067
Br16 0.00022 0.00016 -0.00043
Br17 -0.00108 0.00137 -0.00077
Br18 -0.00226 0.00437 -0.00048
Br19 -0.00021 -0.00127 0.00040
Br20 0.00003 -0.00004 -0.00006
Br21 -0.00066 0.00022 0.00009
Br22 0.00046 -0.00027 -0.00018
Br23 0.00046 -0.00238 0.00149
Br24 -0.00049 0.00112 -0.00047
Br25 0.00016 0.00083 0.00005
Br26 -0.00003 0.00041 -0.00020
Br27 0.00025 0.00080 -0.00188
Br28 -0.00073 0.00092 0.00349
Np1 0.00166 -0.00147 -0.00043
Np2 -0.00073 -0.00113 0.00189
Np3 -0.00673 0.00539 -0.00306
Np4 -0.00043 0.00082 -0.00073
Np5 -0.00714 0.00186 0.00293

Br14 moved by -0.00408 0.01440 0.00102; energy -104.983463
K1 0.00155 -0.00133 0.00062
K2 -0.00006 -0.00081 0.00033
K3 -0.00013 -0.00015 -0.00034
Br1 -0.00067 0.00014 0.00030
Br2 0.00025 0.00004 0.00067
Br3 -0.00019 -0.00069 0.00152
Br4 -0.00104 0.00160 -0.00019
Br5 -0.00105 0.00007 -0.00037
Br6 -0.00033 0.00658 0.00434
Br7 -0.00006 -0.00014 -0.00033
Br8 0.00008 0.00026 -0.00122
Br9 0.00102 -0.00055 0.00035
Br10 -0.00053 0.00101 -0.00050
Br11 0.00027 0.00027 0.00022
Br12 -0.00082 0.00069 -0.00016
Br13 0.00067 -0.00141 -0.00094
Br14 0.01367 -0.07138 -0.01879
Br15 0.00040 -0.00020 0.00065
Br16 0.00036 0.00034 -0.00055
Br17 -0.00137 0.00449 -0.00107
Br18 -0.00345 0.00261 0.00003
Br19 -0.00028 -0.00118 0.00017
Br20 0.00007 -0.00008 -0.00017
Br21 -0.00068 0.00034 0.00006
Br22 0.00144 0.00126 -0.00038
Br23 0.00274 0.00065 -0.00052
Br24 -0.00097 -0.00015 -0.00291
Br25 0.00018 0.00100 -0.00003
Br26 0.00009 0.00092 -0.00020
Br27 -0.00027 0.00021 -0.00373
Br28 -0.00054 -0.00082 -0.00038
Np1 0.00296 -0.00148 0.00100
Np2 -0.00105 -0.00208 0.00219
Np3 -0.00833 0.03894 -0.01135
Np4 -0.00053 0.00042 -0.00131
Np5 -0.00344 0.02071 0.03297

Br14 moved by 0.00408 -0.01440 -0.00102; energy -104.983462
K1 0.00053 -0.00048 -0.00018
K2 0.00043 -0.00010 -0.00056
K3 0.00056 0.00125 0.00018
Br1 0.00031 -0.00010 0.00056
Br2 0.00057 -0.00003 0.00141
Br3 -0.00028 0.00067 -0.00170
Br4 0.00022 -0.00127 -0.00022
Br5 0.00170 -0.00044 0.00139
Br6 -0.00035 -0.00649 -0.00609
Br7 -0.00016 -0.00084 -0.00147
Br8 0.00061 0.00040 -0.00085
Br9 0.00022 -0.00077 0.00063
Br10 -0.00053 0.00017 -0.00095
Br11 -0.00016 -0.00044 -0.00061
Br12 -0.00023 0.00006 0.00002
Br13 0.00085 0.00041 0.00070
Br14 -0.01394 0.07289 0.01803
Br15 0.00106 -0.00082 0.00066
Br16 0.00020 0.00004 -0.00014
Br17 -0.00060 -0.00527 -0.00020
Br18 0.00556 -0.00096 0.00112
Br19 -0.00040 -0.00167 0.00037
Br20 0.00018 -0.00021 0.00004
Br21 -0.00063 -0.00004 0.00019
Br22 -0.00025 -0.00112 0.00004
Br23 -0.00332 -0.00133 0.00091
Br24 0.00020 0.00271 0.00334
Br25 0.00020 0.00048 0.00050
Br26 -0.00007 -0.00019 -0.00008
Br27 0.00098 0.00025 0.00250
Br28 -0.00017 0.00089 0.00002
Np1 -0.00231 0.00153 -0.00238
Np2 -0.00073 0.00036 0.00159
Np3 0.00768 -0.04140 0.01257
Np4 -0.00021 0.00152 -0.00087
Np5 0.00224 -0.01955 -0.03048

Br14 moved by -0.00547 -0.00101 0.01393; energy -104.983434
K1 0.00041 -0.00059 -0.00025
K2 0.00077 -0.00015 -0.00105
K3 0.00027 0.00092 0.00064
Br1 0.00018 -0.00009 -0.00051
Br2 0.00056 -0.00044 0.00200
Br3 0.00034 -0.00051 0.00192
Br4 -0.00067 -0.00047 -0.00094
Br5 -0.00192 -0.00195 0.01101
Br6 -0.00042 0.00530 -0.00501
Br7 -0.00032 0.00431 0.00746
Br8 -0.00143 0.00211 -0.00259
Br9 -0.00021 -0.00070 0.00082
Br10 -0.00036 0.00056 -0.00044
Br11 0.00004 -0.00019 -0.00066
Br12 -0.00060 0.00036 -0.00012
Br13 0.00608 -0.00124 0.00070
Br14 0.00887 -0.00925 -0.08080
Br15 0.00116 -0.00092 0.00056
Br16 0.00051 0.00018 -0.00014
Br17 -0.00064 -0.00531 -0.00038
Br18 0.00390 0.00127 -0.00114
Br19 0.00005 -0.00213 0.00047
Br20 0.00051 -0.00037 0.00000
Br21 -0.00076 -0.00017 0.00013
Br22 0.00077 -0.00046 -0.00011
Br23 -0.00402 -0.00369 0.00145
Br24 0.00020 0.00143 0.00273
Br25 0.00042 0.00045 0.00095
Br26 -0.00017 -0.00004 0.00015
Br27 0.00319 -0.00341 0.00208
Br28 -0.00732 -0.00068 0.00386
Np1 -0.00227 0.00272 0.00083
Np2 -0.00111 -0.00043 0.00246
Np3 -0.00164 0.00028 0.00817
Np4 -0.00059 0.00191 -0.00261
Np5 -0.00381 0.01150 0.04833

Br14 moved by 0.00547 0.00101 -0.01393; energy -104.983423
K1 0.00167 -0.00122 0.00070
K2 -0.00041 -0.00075 0.00082
K3 0.00015 0.00018 -0.00080
Br1 -0.00053 0.00014 0.00139
Br2 0.00025 0.00046 0.00007
Br3 -0.00083 0.00050 -0.00204
Br4 -0.00009 0.00076 0.00057
Br5 0.00253 0.00147 -0.00954
Br6 -0.00026 -0.00500 0.00345
Br7 0.00010 -0.00539 -0.00947
Br8 0.00217 -0.00149 0.00056
Br9 0.00146 -0.00062 0.00016
Br10 -0.00069 0.00062 -0.00101
Br11 0.00007 0.00001 0.00028
Br12 -0.00044 0.00038 -0.00002
Br13 -0.00470 0.00028 -0.00094
Br14 -0.00874 0.01018 0.08338
Br15 0.00030 -0.00011 0.00075
Br16 0.00005 0.00019 -0.00054
Br17 -0.00134 0.00460 -0.00088
Br18 -0.00188 0.00046 0.00225
Br19 -0.00075 -0.00071 0.00006
Br20 -0.00027 0.00009 -0.00013
Br21 -0.00055 0.00047 0.00011
Br22 0.00038 0.00054 -0.00021
Br23 0.00345 0.00295 -0.00105
Br24 -0.00100 0.00111 -0.00238
Br25 -0.00005 0.00104 -0.00049
Br26 0.00019 0.00077 -0.00044
Br27 -0.00254 0.00397 -0.00334
Br28 0.00684 0.00076 -0.00439
Np1 0.00289 -0.00272 -0.00231
Np2 -0.00066 -0.00128 0.00129
Np3 0.00067 -0.00094 -0.00795
Np4 -0.00014 0.00002 0.00045
Np5 0.00268 -0.01160 -0.04840

Br15 moved by 0.01497 0.00015 0.00100; energy -104.983564
K1 0.00094 -0.00079 -0.00018
K2 -0.00103 -0.00063 -0.00082
K3 0.00322 0.00003 0.00178
Br1 0.00092 -0.00706 0.00627
Br2 0.00066 -0.00080 -0.00443
Br3 -0.00020 -0.00010 -0.00009
Br4 0.00476 0.00249 0.00351
Br5 -0.00002 0.00022 0.00055
Br6 -0.00015 -0.00026 -0.00056
Br7 -0.00027 -0.00090 -0.00187
Br8 0.00060 0.00066 -0.00119
Br9 0.00105 -0.00072 0.00011
Br10 0.00252 0.00064 -0.00486
Br11 -0.00111 -0.00340 -0.00464
Br12 0.00714 -0.00410 0.00074
Br13 0.00278 -0.00379 -0.00043
Br14 0.00015 -0.00064 0.00043
Br15 -0.06224 0.03052 0.00166
Br16 -0.00255 -0.00251 0.00236
Br17 -0.00091 -0.00008 -0.00032
Br18 0.00152 0.00078 0.00054
Br19 -0.00026 -0.00217 0.00006
Br20 -0.00100 0.00045 -0.00050
Br21 0.00365 0.00107 0.00547
Br22 0.00471 0.00123 -0.00412
Br23 -0.00057 -0.00040 0.00014
Br24 -0.00008 0.00093 0.00037
Br25 0.00841 0.00437 -0.00950
Br26 -0.00026 0.00123 -0.00091
Br27 0.00554 -0.00164 -0.00221
Br28 0.00111 0.00010 -0.00017
Np1 0.01886 -0.00889 0.00176
Np2 0.00595 -0.00894 0.00478
Np3 -0.00095 -0.00001 -0.00056
Np4 0.00128 0.00025 0.00540
Np5 -0.00422 0.00296 0.00138

Br15 moved by -0.01497 -0.00015 -0.00100; energy -104.983546
K1 0.00114 -0.00101 0.00061
K2 0.00140 -0.00027 0.00059
K3 -0.00277 0.00111 -0.00184
Br1 -0.00136 0.00702 -0.00531
Br2 0.00011 0.00081 0.00649
Br3 -0.00025 0.00008 -0.00013
Br4 -0.00542 -0.00216 -0.00381
Br5 0.00067 -0.00061 0.00051
Br6 -0.00052 0.00055 -0.00106
Br7 0.00005 -0.00013 -0.00001
Br8 0.00010 -0.00002 -0.00086
Br9 0.00020 -0.00060 0.00086
Br10 -0.00356 0.00054 0.00342
Br11 0.00129 0.00322 0.00429
Br12 -0.00823 0.00487 -0.00089
Br13 -0.00129 0.00277 0.00017
Br14 -0.00009 0.00004 -0.00052
Br15 0.06264 -0.03146 -0.00003
Br16 0.00318 0.00284 -0.00304
Br17 -0.00107 -0.00065 -0.00094
Br18 0.00051 0.00090 0.00061
Br19 -0.00042 -0.00068 0.00048
Br20 0.00124 -0.00073 0.00037
Br21 -0.00502 -0.00077 -0.00531
Br22 -0.00370 -0.00111 0.00383
Br23 0.00002 -0.00029 0.00025
Br24 -0.00071 0.00162 0.00000
Br25 -0.00785 -0.00279 0.00976
Br26 0.00028 -0.00050 0.00062
Br27 -0.00478 0.00212 0.00102
Br28 -0.00175 -0.00002 -0.00023
Np1 -0.01631 0.00773 -0.00336
Np2 -0.00881 0.00825 -0.00122
Np3 -0.00006 -0.00033 0.00054
Np4 -0.00198 0.00169 -0.00757
Np5 0.00308 -0.00193 0.00167

Br15 moved by -0.00408 0.01440 0.00102; energy -104.983554
K1 0.00116 -0.00097 0.00069
K2 0.00112 -0.00034 0.00051
K3 -0.00119 0.00316 0.00146
Br1 -0.00437 0.00907 -0.00773
Br2 -0.00227 0.00149 0.00835
Br3 -0.00040 0.00021 -0.00016
Br4 -0.00262 -0.00313 -0.00305
Br5 0.00078 -0.00073 0.00051
Br6 -0.00054 0.00076 -0.00118
Br7 -0.00012 0.00001 -0.00017
Br8 0.00032 -0.00006 -0.00068
Br9 0.00014 -0.00080 0.00070
Br10 -0.00192 0.00154 -0.00078
Br11 -0.00067 0.00482 0.00465
Br12 -0.00823 0.00494 -0.00098
Br13 -0.00113 0.00217 0.00014
Br14 -0.00011 0.00011 -0.00062
Br15 0.04790 -0.05096 0.00572
Br16 0.00175 0.00573 -0.00518
Br17 -0.00097 -0.00051 -0.00087
Br18 0.00057 0.00093 0.00062
Br19 -0.00042 -0.00089 0.00044
Br20 0.00110 -0.00075 0.00035
Br21 -0.00325 -0.00212 -0.00416
Br22 -0.00227 -0.00174 0.00289
Br23 0.00005 -0.00022 0.00027
Br24 -0.00073 0.00170 0.00006
Br25 -0.00091 -0.00168 0.00294
Br26 0.00014 -0.00075 0.00061
Br27 -0.00450 0.00200 0.00089
Br28 -0.00089 0.00040 -0.00019
Np1 -0.00638 0.00855 -0.00179
Np2 -0.01259 0.01738 -0.00048
Np3 -0.00020 -0.00068 0.00040
Np4 -0.00046 0.00364 -0.00617
Np5 0.00207 -0.00219 0.00197

Br15 moved by 0.00408 -0.01440 -0.00102; energy -104.983576
K1 0.00092 -0.00084 -0.00024
K2 -0.00075 -0.00055 -0.00074
K3 0.00163 -0.00202 -0.00152
Br1 0.00411 -0.00922 0.00885
Br2 0.00315 -0.00152 -0.00640
Br3 -0.00005 -0.00022 -0.00006
Br4 0.00180 0.00348 0.00269
Br5 -0.00012 0.00033 0.00055
Br6 -0.00013 -0.00046 -0.00044
Br7 -0.00010 -0.00104 -0.00171
Br8 0.00038 0.00071 -0.00137
Br9 0.00111 -0.00052 0.00028
Br10 0.00090 -0.00034 -0.00072
Br11 0.00076 -0.00489 -0.00493
Br12 0.00710 -0.00413 0.00083
Br13 0.00260 -0.00315 -0.00040
Br14 0.00018 -0.00070 0.00054
Br15 -0.04620 0.04924 -0.00417
Br16 -0.00116 -0.00524 0.00439
Br17 -0.00101 -0.00022 -0.00040
Br18 0.00145 0.00075 0.00053
Br19 -0.00025 -0.00196 0.00010
Br20 -0.00085 0.00046 -0.00048
Br21 0.00194 0.00236 0.00436
Br22 0.00339 0.00181 -0.00323
Br23 -0.00059 -0.00047 0.00012
Br24 -0.00007 0.00085 0.00032
Br25 0.00119 0.00317 -0.00240
Br26 -0.00011 0.00147 -0.00090
Br27 0.00525 -0.00153 -0.00209
Br28 0.00025 -0.00032 -0.00022
Np1 0.00827 -0.00921 0.00022
Np2 0.00927 -0.01780 0.00396
Np3 -0.00081 0.00035 -0.00041
Np4 -0.00028 -0.00173 0.00398
Np5 -0.00320 0.00320 0.00109

Br15 moved by -0.00547 -0.00101 0.01393; energy -104.983776
K1 0.00111 -0.00088 0.00013
K2 0.00055 -0.00017 -0.00010
K3 0.00063 0.00276 0.00290
Br1 0.00251 -0.00286 0.00103
Br2 -0.00207 0.00254 0.00604
Br3 -0.00020 -0.00001 -0.00010
Br4 -0.00060 -0.00124 -0.00163
Br5 0.00034 -0.00023 0.00053
Br6 -0.00038 0.00044 -0.00094
Br7 0.00017 -0.00050 -0.00037
Br8 0.00015 0.00022 -0.00107
Br9 0.00040 -0.00065 0.00092
Br10 -0.00449 -0.00240 0.00740
Br11 -0.00086 0.00233 0.00072
Br12 -0.00233 0.00137 -0.00030
Br13 0.00000 0.00056 -0.00003
Br14 -0.00001 -0.00019 -0.00029
Br15 0.02382 -0.00148 -0.02607
Br16 0.00167 -0.00160 -0.00025
Br17 -0.00088 -0.00038 -0.00063
Br18 0.00085 0.00086 0.00061
Br19 -0.00072 -0.00075 0.00042
Br20 0.00031 -0.00023 -0.00009
Br21 -0.00015 -0.00085 -0.00061
Br22 -0.00136 -0.00013 0.00112
Br23 -0.00009 -0.00025 0.00024
Br24 -0.00041 0.00133 0.00030
Br25 -0.00813 -0.00203 0.00682
Br26 0.00001 0.00003 0.00025
Br27 -0.00127 0.00081 -0.00003
Br28 -0.00061 0.00008 -0.00017
Np1 -0.00768 0.00448 0.00250
Np2 0.00046 -0.00108 0.00473
Np3 -0.00052 -0.00036 -0.00011
Np4 -0.00082 0.00121 -0.00560
Np5 0.00056 -0.00063 0.00170

Br15 moved by 0.00547 0.00101 -0.01393; energy -104.983766
K1 0.00098 -0.00092 0.00031
K2 -0.00019 -0.00074 -0.00013
K3 -0.00013 -0.00156 -0.00290
Br1 -0.00286 0.00290 -0.00016
Br2 0.00296 -0.00263 -0.00406
Br3 -0.00025 -0.00001 -0.00012
Br4 -0.00020 0.00154 0.00124
Br5 0.00032 -0.00016 0.00053
Br6 -0.00029 -0.00014 -0.00069
Br7 -0.00039 -0.00052 -0.00151
Br8 0.00056 0.00043 -0.00099
Br9 0.00086 -0.00066 0.00005
Br10 0.00326 0.00344 -0.00853
Br11 0.00095 -0.00248 -0.00112
Br12 0.00131 -0.00064 0.00016
Br13 0.00146 -0.00153 -0.00023
Br14 0.00008 -0.00040 0.00020
Br15 -0.02274 0.00070 0.02699
Br16 -0.00111 0.00201 -0.00043
Br17 -0.00110 -0.00035 -0.00063
Br18 0.00118 0.00082 0.00054
Br19 0.00001 -0.00208 0.00011
Br20 -0.00008 -0.00005 -0.00004
Br21 -0.00115 0.00115 0.00086
Br22 0.00247 0.00023 -0.00145
Br23 -0.00046 -0.00043 0.00014
Br24 -0.00038 0.00121 0.00008
Br25 0.00877 0.00360 -0.00649
Br26 0.00001 0.00070 -0.00054
Br27 0.00196 -0.00033 -0.00115
Br28 -0.00005 0.00000 -0.00023
Np1 0.00839 -0.00457 -0.00384
Np2 -0.00214 -0.00078 -0.00087
Np3 -0.00049 0.00002 0.00009
Np4 0.00010 0.00071 0.00341
Np5 -0.00165 0.00163 0.00135

Br16 moved by 0.01497 0.00015 0.00100; energy -104.983612
K1 0.00120 -0.00110 0.00367
K2 -0.00084 -0.00021 -0.00084
K3 0.00051 0.00048 -0.00003
Br1 -0.00050 -0.00009 0.00084
Br2 0.00037 -0.00001 0.00101
Br3 -0.00023 0.00007 -0.00006
Br4 -0.00020 0.00042 0.00018
Br5 0.00020 -0.00019 0.00068
Br6 -0.00037 0.00016 -0.00067
Br7 0.00104 0.00132 -0.00089
Br8 0.00131 0.00068 -0.00081
Br9 0.00121 -0.00070 0.00037
Br10 0.00026 -0.00001 -0.00094
Br11 -0.00235 -0.00191 -0.00368
Br12 0.00376 -0.00072 -0.00058
Br13 0.00118 0.00069 0.00014
Br14 0.00008 -0.00024 0.00024
Br15 -0.00201 -0.00007 0.00108
Br16 -0.05629 -0.03429 0.03187
Br17 -0.00117 -0.00044 -0.00067
Br18 0.00116 0.00098 0.00040
Br19 -0.00060 -0.00180 0.00038
Br20 0.00046 -0.00082 -0.00077
Br21 0.00258 0.00434 0.00282
Br22 0.00380 0.00360 -0.00468
Br23 -0.00046 -0.00036 0.00010
Br24 0.00114 -0.00050 0.00174
Br25 0.00123 -0.00149 0.00040
Br26 0.00062 -0.00035 -0.00066
Br27 0.00065 0.00027 -0.00067
Br28 0.00039 0.00020 -0.00015
Np1 0.00099 0.00021 -0.00226
Np2 0.04462 0.03033 -0.02860
Np3 -0.00047 -0.00033 -0.00016
Np4 -0.00121 0.00243 0.00071
Np5 -0.00205 -0.00046 0.00047

Br16 moved by -0.01497 -0.00015 -0.00100; energy -104.983599
K1 0.00092 -0.00071 -0.00320
K2 0.00119 -0.00069 0.00061
K3 -0.00009 0.00062 -0.00013
Br1 0.00015 0.00014 0.00003
Br2 0.00044 0.00001 0.00106
Br3 -0.00022 -0.00010 -0.00015
Br4 -0.00058 -0.00012 -0.00056
Br5 0.00044 -0.00018 0.00038
Br6 -0.00030 0.00014 -0.00094
Br7 -0.00119 -0.00228 -0.00099
Br8 -0.00060 -0.00004 -0.00123
Br9 0.00006 -0.00062 0.00061
Br10 -0.00131 0.00119 -0.00049
Br11 0.00248 0.00176 0.00328
Br12 -0.00486 0.00146 0.00047
Br13 0.00027 -0.00167 -0.00041
Br14 -0.00001 -0.00036 -0.00032
Br15 0.00348 -0.00093 0.00021
Br16 0.05802 0.03610 -0.03413
Br17 -0.00080 -0.00029 -0.00058
Br18 0.00086 0.00069 0.00075
Br19 -0.00009 -0.00104 0.00015
Br20 -0.00024 0.00055 0.00064
Br21 -0.00393 -0.00411 -0.00260
Br22 -0.00265 -0.00351 0.00435
Br23 -0.00007 -0.00032 0.00029
Br24 -0.00194 0.00307 -0.00138
Br25 -0.00081 0.00290 0.00007
Br26 -0.00059 0.00107 0.00036
Br27 0.00006 0.00020 -0.00050
Br28 -0.00105 -0.00012 -0.00025
Np1 -0.00036 -0.00017 0.00082
Np2 -0.04764 -0.03351 0.03399
Np3 -0.00055 -0.00001 0.00009
Np4 0.00050 -0.00049 -0.00288
Np5 0.00096 0.00146 0.00257

Br16 moved by -0.00408 0.01440 0.00102; energy -104.983850
K1 0.00104 -0.00097 0.00145
K2 0.00010 -0.00011 -0.00034
K3 0.00036 0.00071 0.00028
Br1 -0.00043 0.00044 0.00017
Br2 0.00041 -0.00004 0.00120
Br3 -0.00085 0.00070 -0.00026
Br4 -0.00059 0.00009 -0.00029
Br5 0.00162 -0.00175 0.00039
Br6 -0.00036 0.00013 -0.00093
Br7 -0.00003 -0.00004 -0.00100
Br8 0.00089 0.00095 -0.00116
Br9 0.00019 -0.00055 0.00056
Br10 -0.00039 0.00037 -0.00059
Br11 -0.00089 -0.00190 -0.00034
Br12 -0.00039 -0.00227 0.00140
Br13 0.00166 0.00216 0.00126
Br14 0.00005 -0.00018 -0.00008
Br15 -0.00076 0.00393 -0.00182
Br16 -0.01641 -0.02926 0.01439
Br17 -0.00106 -0.00066 -0.00066
Br18 0.00129 0.00089 0.00044
Br19 -0.00042 -0.00157 0.00044
Br20 -0.00024 0.00076 0.00072
Br21 0.00179 0.00181 0.00095
Br22 0.00159 0.00170 -0.00188
Br23 -0.00063 -0.00045 0.00014
Br24 -0.00319 0.00379 -0.00236
Br25 -0.00087 0.00190 0.00010
Br26 0.00002 0.00003 -0.00012
Br27 0.00017 0.00065 -0.00073
Br28 0.00005 0.00011 -0.00022
Np1 0.00256 -0.00210 -0.00073
Np2 0.01496 0.01957 -0.01195
Np3 -0.00029 0.00015 0.00115
Np4 0.00058 0.00109 -0.00113
Np5 -0.00157 0.00003 0.00154

Br16 moved by 0.00408 -0.01440 -0.00102; energy -104.983849
K1 0.00104 -0.00082 -0.00095
K2 0.00026 -0.00079 0.00011
K3 0.00006 0.00039 -0.00044
Br1 0.00008 -0.00040 0.00071
Br2 0.00040 0.00005 0.00087
Br3 0.00038 -0.00070 0.00004
Br4 -0.00019 0.00021 -0.00009
Br5 -0.00094 0.00133 0.00066
Br6 -0.00031 0.00017 -0.00069
Br7 -0.00019 -0.00099 -0.00089
Br8 -0.00017 -0.00029 -0.00090
Br9 0.00105 -0.00077 0.00042
Br10 -0.00066 0.00080 -0.00085
Br11 0.00100 0.00171 -0.00008
Br12 -0.00066 0.00300 -0.00154
Br13 -0.00016 -0.00305 -0.00147
Br14 0.00002 -0.00042 0.00000
Br15 0.00222 -0.00506 0.00322
Br16 0.01706 0.02940 -0.01519
Br17 -0.00092 -0.00007 -0.00060
Br18 0.00075 0.00079 0.00070
Br19 -0.00027 -0.00127 0.00009
Br20 0.00048 -0.00107 -0.00088
Br21 -0.00311 -0.00151 -0.00069
Br22 -0.00040 -0.00158 0.00151
Br23 0.00008 -0.00023 0.00025
Br24 0.00233 -0.00120 0.00268
Br25 0.00129 -0.00045 0.00037
Br26 0.00000 0.00070 -0.00017
Br27 0.00054 -0.00017 -0.00046
Br28 -0.00071 -0.00003 -0.00018
Np1 -0.00195 0.00211 -0.00069
Np2 -0.01686 -0.02103 0.01580
Np3 -0.00072 -0.00048 -0.00116
Np4 -0.00130 0.00083 -0.00105
Np5 0.00046 0.00098 0.00152

Br16 moved by -0.00547 -0.00101 0.01393; energy -104.983368
K1 0.00104 -0.00107 0.00590
K2 0.00079 -0.00079 0.00083
K3 -0.00047 0.00083 -0.00097
Br1 0.00027 -0.00015 0.00035
Br2 0.00042 0.00011 0.00044
Br3 0.00068 -0.00109 0.00005
Br4 -0.00031 0.00006 -0.00039
Br5 -0.00142 0.00199 0.00064
Br6 -0.00038 0.00027 -0.00063
Br7 -0.00030 -0.00185 -0.00115
Br8 -0.00068 -0.00055 -0.00097
Br9 0.00060 -0.00074 0.00054
Br10 -0.00141 0.00133 -0.00045
Br11 -0.00073 0.00099 0.00933
Br12 -0.00547 0.00331 -0.00110
Br13 0.00073 -0.00021 0.00054
Br14 0.00008 -0.00053 0.00007
Br15 0.00447 -0.00508 0.00146
Br16 0.05963 0.04512 -0.06676
Br17 -0.00057 -0.00031 -0.00046
Br18 0.00068 0.00049 0.00104
Br19 -0.00008 -0.00073 0.00000
Br20 -0.00110 0.00170 0.00116
Br21 -0.00195 -0.00161 -0.00611
Br22 -0.00358 -0.00467 0.00578
Br23 0.00044 -0.00024 0.00041
Br24 0.00204 -0.00099 0.00224
Br25 -0.00019 0.00208 -0.00028
Br26 -0.00078 0.00118 0.00055
Br27 0.00036 0.00017 -0.00060
Br28 -0.00107 -0.00008 -0.00023
Np1 -0.00211 0.00060 0.00128
Np2 -0.05046 -0.03978 0.04957
Np3 -0.00121 -0.00006 -0.00227
Np4 0.00144 -0.00101 -0.00240
Np5 0.00055 0.00142 0.00257

Br16 moved by 0.00547 0.00101 -0.01393; energy -104.983394
K1 0.00105 -0.00070 -0.00605
K2 -0.00043 -0.00012 -0.00106
K3 0.00089 0.00026 0.00083
Br1 -0.00062 0.00021 0.00051
Br2 0.00040 -0.00010 0.00164
Br3 -0.00114 0.00109 -0.00027
Br4 -0.00047 0.00023 0.00000
Br5 0.00209 -0.00240 0.00042
Br6 -0.00029 0.00002 -0.00100
Br7 0.00008 0.00084 -0.00071
Br8 0.00138 0.00122 -0.00109
Br9 0.00065 -0.00058 0.00044
Br10 0.00036 -0.00016 -0.00098
Br11 0.00078 -0.00117 -0.00950
Br12 0.00441 -0.00253 0.00094
Br13 0.00071 -0.00078 -0.00081
Br14 -0.00002 -0.00007 -0.00016
Br15 -0.00299 0.00405 -0.00015
Br16 -0.05623 -0.04245 0.06463
Br17 -0.00142 -0.00041 -0.00081
Br18 0.00133 0.00119 0.00010
Br19 -0.00061 -0.00211 0.00053
Br20 0.00136 -0.00201 -0.00130
Br21 0.00068 0.00193 0.00628
Br22 0.00473 0.00475 -0.00609
Br23 -0.00098 -0.00045 -0.00002
Br24 -0.00283 0.00353 -0.00184
Br25 0.00056 -0.00059 0.00076
Br26 0.00082 -0.00048 -0.00085
Br27 0.00034 0.00030 -0.00058
Br28 0.00040 0.00016 -0.00018
Np1 0.00272 -0.00056 -0.00270
Np2 0.04585 0.03570 -0.04388
Np3 0.00021 -0.00029 0.00226
Np4 -0.00219 0.00297 0.00018
Np5 -0.00159 -0.00040 0.00048

Br17 moved by 0.01497 0.00015 0.00100; energy -104.983755
K1 0.00755 0.00156 0.00241
K2 0.00320 -0.00084 -0.00282
K3 0.00593 0.00157 0.00336
Br1 -0.00019 -0.00002 0.00050
Br2 0.00050 0.00003 0.00121
Br3 -0.00069 0.00045 -0.00045
Br4 -0.00078 0.00037 0.00013
Br5 0.00176 -0.00149 0.00095
Br6 -0.00082 -0.00178 0.00107
Br7 0.00012 -0.00073 -0.00076
Br8 0.00006 0.00061 -0.00118
Br9 0.00218 0.00103 -0.00002
Br10 -0.00055 0.00069 -0.00075
Br11 0.00034 -0.00004 0.00016
Br12 -0.00068 0.00041 -0.00014
Br13 0.00089 -0.00057 -0.00014
Br14 0.00010 -0.00070 0.00032
Br15 0.00083 -0.00049 0.00081
Br16 0.00006 0.00002 0.00003
Br17 -0.03375 0.00406 -0.00847
Br18 0.00087 0.00597 -0.00037
Br19 -0.00021 -0.00157 0.00030
Br20 0.00137 -0.00066 0.00019
Br21 -0.00065 0.00011 0.00039
Br22 0.00070 0.00009 -0.00015
Br23 0.00424 -0.00813 0.00066
Br24 -0.00259 0.00557 0.00198
Br25 0.00026 0.00086 0.00030
Br26 0.00035 0.00037 -0.00016
Br27 0.00044 0.00012 -0.00052
Br28 -0.00068 -0.00003 -0.00022
Np1 0.00023 -0.00002 -0.00096
Np2 -0.00102 -0.00101 0.00126
Np3 0.01316 -0.00780 0.00106
Np4 -0.00223 0.00083 -0.00119
Np5 -0.00033 0.00127 0.00117

Br17 moved by -0.01497 -0.00015 -0.00100; energy -104.983786
K1 -0.00499 -0.00323 -0.00177
K2 -0.00290 -0.00008 0.00272
K3 -0.00584 -0.00059 -0.00377
Br1 -0.00016 0.00007 0.00036
Br2 0.00032 -0.00003 0.00086
Br3 0.00023 -0.00046 0.00023
Br4 0.00000 -0.00006 -0.00050
Br5 -0.00111 0.00108 0.00009
Br6 0.00017 0.00206 -0.00266
Br7 -0.00034 -0.00029 -0.00112
Br8 0.00065 0.00004 -0.00087
Br9 -0.00095 -0.00239 0.00101
Br10 -0.00050 0.00050 -0.00070
Br11 -0.00024 -0.00013 -0.00054
Br12 -0.00036 0.00034 0.00000
Br13 0.00058 -0.00041 -0.00013
Br14 -0.00003 0.00006 -0.00036
Br15 0.00064 -0.00053 0.00050
Br16 0.00049 0.00035 -0.00071
Br17 0.03171 -0.00467 0.00710
Br18 0.00115 -0.00422 0.00151
Br19 -0.00048 -0.00128 0.00023
Br20 -0.00110 0.00036 -0.00031
Br21 -0.00066 0.00019 -0.00015
Br22 0.00046 -0.00001 -0.00018
Br23 -0.00489 0.00763 -0.00028
Br24 0.00176 -0.00307 -0.00164
Br25 0.00011 0.00062 0.00017
Br26 -0.00032 0.00035 -0.00013
Br27 0.00028 0.00035 -0.00066
Br28 0.00002 0.00011 -0.00018
Np1 0.00038 0.00005 -0.00046
Np2 -0.00075 -0.00071 0.00251
Np3 -0.01406 0.00724 -0.00107
Np4 0.00149 0.00112 -0.00099
Np5 -0.00076 -0.00025 0.00186

Br17 moved by -0.00408 0.01440 0.00102; energy -104.983273
K1 0.00299 0.00122 0.00070
K2 -0.00272 0.00112 0.00304
K3 -0.00189 0.00138 -0.00134
Br1 0.00011 0.00064 -0.00015
Br2 0.00060 0.00057 0.00107
Br3 0.00005 -0.00030 -0.00025
Br4 0.00049 0.00401 0.00518
Br5 0.00088 0.00008 0.00296
Br6 -0.00122 0.00194 -0.00642
Br7 -0.00039 -0.00053 -0.00168
Br8 0.00088 0.00034 -0.00076
Br9 0.00285 0.00145 -0.00016
Br10 -0.00030 0.00056 -0.00020
Br11 0.00000 -0.00077 -0.00087
Br12 -0.00013 -0.00022 -0.00023
Br13 -0.00019 0.00011 -0.00027
Br14 -0.00134 0.00469 -0.00546
Br15 0.00100 -0.00060 0.00071
Br16 0.00026 -0.00009 -0.00043
Br17 0.01287 -0.10060 -0.00120
Br18 0.00704 0.00138 -0.00101
Br19 -0.00068 -0.00131 0.00040
Br20 -0.00134 0.00057 -0.00041
Br21 -0.00124 0.00000 -0.00172
Br22 0.00061 0.00021 -0.00031
Br23 -0.00924 0.00251 0.00010
Br24 0.00176 0.00816 0.00831
Br25 0.00018 0.00079 0.00013
Br26 -0.00013 -0.00050 -0.00002
Br27 -0.00047 0.00128 -0.00086
Br28 -0.00014 0.00015 -0.00045
Np1 -0.00055 -0.00294 -0.00182
Np2 -0.00060 0.00109 0.00353
Np3 -0.00955 0.07389 -0.00407
Np4 -0.00073 0.00050 -0.00124
Np5 0.00025 -0.00066 0.00519

Br17 moved by 0.00408 -0.01440 -0.00102; energy -104.983301
K1 -0.00091 -0.00304 -0.00027
K2 0.00306 -0.00205 -0.00323
K3 0.00231 -0.00029 0.00117
Br1 -0.00047 -0.00059 0.00103
Br2 0.00022 -0.00056 0.00100
Br3 -0.00049 0.00028 0.00003
Br4 -0.00128 -0.00373 -0.00564
Br5 -0.00026 -0.00043 -0.00187
Br6 0.00054 -0.00167 0.00475
Br7 0.00017 -0.00050 -0.00021
Br8 -0.00017 0.00031 -0.00129
Br9 -0.00161 -0.00277 0.00114
Br10 -0.00075 0.00062 -0.00125
Br11 0.00012 0.00059 0.00048
Br12 -0.00091 0.00096 0.00008
Br13 0.00165 -0.00109 0.00000
Br14 0.00138 -0.00521 0.00530
Br15 0.00046 -0.00041 0.00060
Br16 0.00030 0.00046 -0.00026
Br17 -0.01436 0.09491 0.00054
Br18 -0.00493 0.00026 0.00214
Br19 -0.00002 -0.00153 0.00013
Br20 0.00161 -0.00086 0.00029
Br21 -0.00007 0.00030 0.00196
Br22 0.00055 -0.00013 -0.00002
Br23 0.00850 -0.00316 0.00029
Br24 -0.00247 -0.00556 -0.00777
Br25 0.00019 0.00070 0.00034
Br26 0.00016 0.00125 -0.00027
Br27 0.00118 -0.00081 -0.00032
Br28 -0.00051 -0.00007 0.00005
Np1 0.00117 0.00296 0.00039
Np2 -0.00117 -0.00282 0.00025
Np3 0.00816 -0.06933 0.00342
Np4 -0.00003 0.00142 -0.00094
Np5 -0.00134 0.00170 -0.00210

Br17 moved by -0.00547 -0.00101 0.01393; energy -104.983814
K1 0.00081 -0.00137 0.00059
K2 -0.00389 -0.00025 0.00500
K3 0.00159 0.00065 0.00124
Br1 -0.00009 0.00000 0.00026
Br2 0.00050 -0.00004 0.00141
Br3 -0.00087 0.00047 -0.00035
Br4 0.00003 0.00298 0.00369
Br5 0.00207 -0.00136 0.00002
Br6 0.00091 -0.00564 0.00495
Br7 -0.00017 -0.00024 -0.00035
Br8 0.00020 0.00041 -0.00117
Br9 -0.00113 -0.00195 0.00081
Br10 -0.00053 0.00052 -0.00089
Br11 0.00015 0.00008 0.00009
Br12 -0.00044 0.00047 0.00020
Br13 0.00116 -0.00070 -0.00006
Br14 0.00022 -0.00092 0.00048
Br15 0.00097 -0.00067 0.00070
Br16 0.00031 0.00021 -0.00032
Br17 0.00529 0.00416 -0.02692
Br18 -0.00062 -0.00295 0.00078
Br19 -0.00029 -0.00156 0.00031
Br20 0.00016 -0.00019 0.00000
Br21 -0.00025 -0.00001 0.00143
Br22 0.00059 -0.00005 -0.00011
Br23 -0.00065 0.00280 -0.00160
Br24 0.00099 0.00907 0.00259
Br25 0.00013 0.00046 0.00054
Br26 -0.00001 0.00048 -0.00020
Br27 0.00058 -0.00021 -0.00041
Br28 -0.00079 -0.00007 -0.00013
Np1 -0.00033 0.00036 -0.00121
Np2 -0.00131 -0.00129 0.00063
Np3 -0.00542 -0.00739 0.00911
Np4 0.00046 0.00123 -0.00106
Np5 -0.00036 0.00259 -0.00004

Br17 moved by 0.00547 0.00101 -0.01393; energy -104.983822
K1 0.00124 -0.00046 -0.00015
K2 0.00394 -0.00065 -0.00486
K3 -0.00116 0.00044 -0.00137
Br1 -0.00026 0.00004 0.00061
Br2 0.00032 0.00004 0.00066
Br3 0.00041 -0.00049 0.00014
Br4 -0.00083 -0.00278 -0.00419
Br5 -0.00141 0.00097 0.00103
Br6 -0.00163 0.00607 -0.00670
Br7 -0.00005 -0.00078 -0.00154
Br8 0.00051 0.00023 -0.00087
Br9 0.00235 0.00061 0.00017
Br10 -0.00053 0.00066 -0.00057
Br11 -0.00004 -0.00026 -0.00047
Br12 -0.00060 0.00027 -0.00034
Br13 0.00031 -0.00027 -0.00020
Br14 -0.00014 0.00028 -0.00052
Br15 0.00049 -0.00035 0.00062
Br16 0.00025 0.00016 -0.00036
Br17 -0.00695 -0.00468 0.02539
Br18 0.00266 0.00469 0.00038
Br19 -0.00041 -0.00129 0.00022
Br20 0.00009 -0.00010 -0.00013
Br21 -0.00105 0.00029 -0.00115
Br22 0.00057 0.00014 -0.00021
Br23 0.00015 -0.00349 0.00197
Br24 -0.00174 -0.00644 -0.00221
Br25 0.00024 0.00102 -0.00007
Br26 0.00003 0.00025 -0.00009
Br27 0.00013 0.00069 -0.00077
Br28 0.00013 0.00015 -0.00027
Np1 0.00094 -0.00034 -0.00023
Np2 -0.00048 -0.00044 0.00313
Np3 0.00441 0.00680 -0.00904
Np4 -0.00119 0.00071 -0.00111
Np5 -0.00074 -0.00159 0.00308

Br18 moved by 0.01497 0.00015 0.00100; energy -104.983207
K1 0.00243 -0.00114 0.00010
K2 -0.00011 -0.00098 0.00098
K3 -0.00069 -0.00023 -0.00060
Br1 0.00032 0.00026 -0.00013
Br2 0.00029 -0.00019 0.00131
Br3 -0.00056 -0.00007 -0.00023
Br4 -0.00013 0.00055 0.00024
Br5 0.00013 -0.00107 -0.00114
Br6 0.00624 0.00152 0.00688
Br7 0.00068 -0.00101 0.00036
Br8 -0.00127 0.00215 -0.00204
Br9 0.00216 -0.00054 0.00038
Br10 -0.00024 0.00029 0.00000
Br11 0.00123 -0.00093 -0.00109
Br12 0.00046 -0.00063 -0.00136
Br13 0.00144 -0.00085 0.00013
Br14 0.00314 -0.00435 0.00386
Br15 0.00124 -0.00082 0.00066
Br16 0.00043 0.00052 -0.00057
Br17 -0.00108 0.00578 -0.00202
Br18 -0.11037 -0.00971 0.02719
Br19 0.00035 0.00151 0.00311
Br20 -0.00007 -0.00045 -0.00002
Br21 -0.00090 -0.00025 -0.00063
Br22 0.00071 0.00015 -0.00029
Br23 0.01044 0.00195 -0.00037
Br24 -0.00224 0.00134 -0.00468
Br25 0.00031 0.00077 0.00046
Br26 0.00065 0.00068 -0.00012
Br27 0.00060 -0.00010 -0.00029
Br28 -0.00236 -0.00026 -0.00032
Np1 -0.00121 -0.00013 -0.00042
Np2 -0.00208 0.00065 0.00348
Np3 0.08879 0.00356 -0.02763
Np4 -0.00052 -0.00038 -0.00222
Np5 0.00174 0.00252 -0.00299

Br18 moved by -0.01497 -0.00015 -0.00100; energy -104.983146
K1 -0.00034 -0.00071 0.00038
K2 0.00047 0.00009 -0.00122
K3 0.00110 0.00134 0.00045
Br1 -0.00066 -0.00021 0.00100
Br2 0.00052 0.00020 0.00076
Br3 0.00011 0.00005 0.00001
Br4 -0.00065 -0.00025 -0.00063
Br5 0.00051 0.00071 0.00222
Br6 -0.00705 -0.00129 -0.00865
Br7 -0.00090 -0.00001 -0.00224
Br8 0.00198 -0.00150 0.00001
Br9 -0.00091 -0.00079 0.00060
Br10 -0.00081 0.00089 -0.00143
Br11 -0.00109 0.00073 0.00067
Br12 -0.00153 0.00140 0.00123
Br13 0.00003 -0.00013 -0.00039
Br14 -0.00312 0.00383 -0.00397
Br15 0.00023 -0.00020 0.00065
Br16 0.00013 -0.00015 -0.00011
Br17 -0.00084 -0.00658 0.00076
Br18 0.11831 0.01188 -0.02818
Br19 -0.00106 -0.00436 -0.00261
Br20 0.00031 0.00016 -0.00011
Br21 -0.00041 0.00054 0.00087
Br22 0.00044 -0.00006 -0.00004
Br23 -0.01110 -0.00265 0.00076
Br24 0.00153 0.00120 0.00506
Br25 0.00006 0.00071 0.00001
Br26 -0.00063 0.00004 -0.00017
Br27 0.00011 0.00057 -0.00089
Br28 0.00172 0.00032 -0.00005
Np1 0.00181 0.00015 -0.00100
Np2 0.00034 -0.00238 0.00032
Np3 -0.09552 -0.00429 0.02986
Np4 -0.00023 0.00233 0.00005
Np5 -0.00291 -0.00149 0.00601

Br18 moved by -0.00408 0.01440 0.00102; energy -104.983857
K1 -0.00020 0.00375 -0.00451
K2 0.00005 -0.00026 -0.00007
K3 0.00018 0.00062 -0.00014
Br1 -0.00044 -0.00006 0.00060
Br2 0.00041 0.00007 0.00103
Br3 0.00001 -0.00021 0.00003
Br4 -0.00052 0.00014 -0.00023
Br5 0.00004 0.00018 0.00072
Br6 0.00046 -0.00126 -0.00085
Br7 -0.00002 -0.00076 -0.00103
Br8 0.00062 0.00083 -0.00083
Br9 0.00061 -0.00040 0.00048
Br10 -0.00042 0.00036 -0.00062
Br11 -0.00040 0.00034 0.00029
Br12 -0.00108 0.00105 0.00152
Br13 0.00038 -0.00048 -0.00030
Br14 -0.00419 0.00172 -0.00209
Br15 0.00054 -0.00035 0.00066
Br16 0.00038 0.00019 -0.00053
Br17 0.00396 -0.00011 -0.00210
Br18 0.02410 -0.01571 -0.00616
Br19 0.00183 0.00231 0.00537
Br20 -0.00025 0.00021 -0.00014
Br21 -0.00060 0.00031 0.00026
Br22 0.00063 0.00003 -0.00029
Br23 -0.00336 -0.00099 0.00032
Br24 0.00028 0.00047 0.00148
Br25 0.00018 0.00080 0.00022
Br26 -0.00028 0.00068 -0.00017
Br27 0.00018 0.00041 -0.00071
Br28 -0.00010 0.00070 -0.00111
Np1 0.00084 -0.00025 -0.00085
Np2 -0.00087 -0.00155 0.00165
Np3 -0.02260 0.00606 0.00537
Np4 0.00007 0.00020 -0.00107
Np5 -0.00044 0.00109 0.00377

Br18 moved by 0.00408 -0.01440 -0.00102; energy -104.983839
K1 0.00235 -0.00573 0.00520
K2 0.00031 -0.00065 -0.00016
K3 0.00024 0.00048 -0.00002
Br1 0.00009 0.00011 0.00027
Br2 0.00041 -0.00006 0.00104
Br3 -0.00046 0.00019 -0.00025
Br4 -0.00026 0.00015 -0.00016
Br5 0.00061 -0.00058 0.00033
Br6 -0.00109 0.00157 -0.00073
Br7 -0.00020 -0.00027 -0.00085
Br8 0.00010 -0.00017 -0.00121
Br9 0.00065 -0.00092 0.00050
Br10 -0.00064 0.00083 -0.00083
Br11 0.00053 -0.00052 -0.00069
Br12 0.00005 -0.00031 -0.00170
Br13 0.00109 -0.00050 0.00004
Br14 0.00413 -0.00227 0.00198
Br15 0.00093 -0.00067 0.00065
Br16 0.00018 0.00018 -0.00015
Br17 -0.00599 -0.00064 0.00086
Br18 -0.02238 0.01770 0.00710
Br19 -0.00245 -0.00512 -0.00473
Br20 0.00051 -0.00050 0.00001
Br21 -0.00071 -0.00001 -0.00002
Br22 0.00053 0.00005 -0.00004
Br23 0.00289 0.00032 0.00006
Br24 -0.00105 0.00207 -0.00115
Br25 0.00019 0.00068 0.00025
Br26 0.00031 0.00005 -0.00012
Br27 0.00053 0.00007 -0.00047
Br28 -0.00056 -0.00061 0.00069
Np1 -0.00023 0.00027 -0.00057
Np2 -0.00091 -0.00016 0.00213
Np3 0.02176 -0.00663 -0.00548
Np4 -0.00081 0.00174 -0.00111
Np5 -0.00066 -0.00006 -0.00072

Br18 moved by -0.00547 -0.00101 0.01393; energy -104.983471
K1 0.00167 -0.00742 0.00731
K2 0.00050 -0.00001 -0.00094
K3 0.00063 0.00080 0.00057
Br1 -0.00047 -0.00024 0.00087
Br2 0.00053 0.00001 0.00120
Br3 -0.00039 0.00048 -0.00021
Br4 -0.00055 -0.00013 -0.00043
Br5 0.00111 -0.00081 0.00164
Br6 0.00321 0.00117 -0.00208
Br7 -0.00046 -0.00013 -0.00106
Br8 0.00077 -0.00010 -0.00105
Br9 -0.00032 -0.00061 0.00060
Br10 -0.00057 0.00059 -0.00109
Br11 -0.00041 0.00044 0.00043
Br12 -0.00196 0.00200 0.00303
Br13 0.00076 -0.00053 -0.00019
Br14 0.00024 0.00100 -0.00273
Br15 0.00051 -0.00038 0.00068
Br16 0.00003 -0.00015 0.00015
Br17 -0.00213 -0.00457 -0.00028
Br18 0.07374 0.01071 -0.04927
Br19 0.00148 0.00247 0.00426
Br20 0.00029 -0.00016 -0.00009
Br21 -0.00050 0.00041 0.00066
Br22 0.00055 -0.00001 -0.00018
Br23 -0.00761 -0.00188 0.00073
Br24 -0.00368 0.00131 0.00702
Br25 0.00017 0.00067 0.00040
Br26 -0.00020 0.00019 -0.00017
Br27 0.00041 0.00017 -0.00070
Br28 0.00109 -0.00102 0.00184
Np1 0.00088 0.00049 -0.00140
Np2 0.00006 -0.00180 0.00080
Np3 -0.06630 -0.00520 0.02853
Np4 -0.00004 0.00157 -0.00068
Np5 -0.00305 0.00076 0.00179

Br18 moved by 0.00547 0.00101 -0.01393; energy -104.983475
K1 0.00051 0.00539 -0.00672
K2 -0.00014 -0.00089 0.00071
K3 -0.00021 0.00030 -0.00073
Br1 0.00012 0.00030 -0.00001
Br2 0.00029 0.00000 0.00086
Br3 -0.00006 -0.00049 -0.00001
Br4 -0.00023 0.00043 0.00005
Br5 -0.00046 0.00041 -0.00058
Br6 -0.00386 -0.00089 0.00047
Br7 0.00023 -0.00089 -0.00084
Br8 -0.00005 0.00071 -0.00098
Br9 0.00156 -0.00071 0.00037
Br10 -0.00049 0.00059 -0.00035
Br11 0.00053 -0.00062 -0.00083
Br12 0.00097 -0.00133 -0.00330
Br13 0.00071 -0.00045 -0.00007
Br14 -0.00015 -0.00160 0.00265
Br15 0.00095 -0.00065 0.00063
Br16 0.00054 0.00053 -0.00084
Br17 0.00017 0.00381 -0.00100
Br18 -0.06917 -0.00864 0.05000
Br19 -0.00212 -0.00526 -0.00374
Br20 -0.00004 -0.00012 -0.00004
Br21 -0.00081 -0.00012 -0.00042
Br22 0.00060 0.00010 -0.00015
Br23 0.00705 0.00119 -0.00032
Br24 0.00279 0.00122 -0.00644
Br25 0.00021 0.00081 0.00006
Br26 0.00022 0.00054 -0.00012
Br27 0.00030 0.00031 -0.00048
Br28 -0.00178 0.00114 -0.00232
Np1 -0.00027 -0.00048 -0.00001
Np2 -0.00185 0.00010 0.00296
Np3 0.06260 0.00474 -0.02831
Np4 -0.00070 0.00039 -0.00149
Np5 0.00201 0.00026 0.00128

Br19 moved by 0.01497 0.00015 0.00100; energy -104.983526
K1 0.00064 -0.00107 0.00011
K2 -0.00061 0.00028 0.00013
K3 -0.00007 0.00047 0.00000
Br1 0.00201 0.00095 -0.00249
Br2 0.00172 -0.00112 -0.00595
Br3 -0.00057 0.00009 -0.00017
Br4 -0.00007 0.00030 -0.00007
Br5 0.00024 -0.00035 0.00060
Br6 -0.00040 -0.00005 0.00054
Br7 0.00610 -0.00628 0.01195
Br8 0.03996 -0.02537 0.03216
Br9 0.00413 0.00558 0.00344
Br10 0.00518 0.00121 0.00471
Br11 -0.00024 -0.00035 -0.00039
Br12 0.00008 -0.00047 0.00062
Br13 -0.00085 0.00004 -0.00001
Br14 -0.00014 -0.00031 0.00033
Br15 0.00082 -0.00055 0.00032
Br16 0.00002 0.00003 -0.00019
Br17 -0.00086 -0.00066 -0.00054
Br18 0.00173 0.00344 0.00330
Br19 -0.06353 0.02682 -0.03783
Br20 -0.00006 -0.00042 -0.00018
Br21 -0.00043 0.00015 0.00043
Br22 -0.00181 -0.00134 0.00062
Br23 -0.00054 -0.00036 0.00021
Br24 0.00119 0.00297 -0.00019
Br25 -0.00007 0.00065 -0.00041
Br26 -0.00025 -0.00054 0.00062
Br27 -0.00041 0.00114 -0.00105
Br28 0.00037 0.00059 0.00004
Np1 0.00145 0.00020 -0.00080
Np2 0.00060 0.00034 0.00064
Np3 -0.00019 0.00041 -0.00097
Np4 0.00284 -0.00152 -0.00579
Np5 0.00198 -0.00477 -0.00381

Br19 moved by -0.01497 -0.00015 -0.00100; energy -104.983541
K1 0.00145 -0.00073 0.00033
K2 0.00097 -0.00118 -0.00036
K3 0.00050 0.00063 -0.00016
Br1 -0.00233 -0.00090 0.00329
Br2 -0.00088 0.00113 0.00805
Br3 0.00011 -0.00011 -0.00005
Br4 -0.00071 0.00000 -0.00032
Br5 0.00040 -0.00005 0.00046
Br6 -0.00028 0.00035 -0.00216
Br7 -0.00622 0.00519 -0.01370
Br8 -0.03833 0.02422 -0.03239
Br9 -0.00283 -0.00673 -0.00241
Br10 -0.00641 -0.00001 -0.00622
Br11 0.00035 0.00018 0.00000
Br12 -0.00112 0.00122 -0.00077
Br13 0.00231 -0.00101 -0.00025
Br14 0.00020 -0.00028 -0.00041
Br15 0.00066 -0.00049 0.00100
Br16 0.00054 0.00034 -0.00050
Br17 -0.00112 -0.00006 -0.00072
Br18 0.00029 -0.00181 -0.00217
Br19 0.06181 -0.02792 0.03652
Br20 0.00032 0.00013 0.00007
Br21 -0.00087 0.00015 -0.00019
Br22 0.00303 0.00147 -0.00096
Br23 0.00000 -0.00032 0.00018
Br24 -0.00200 -0.00047 0.00060
Br25 0.00044 0.00082 0.00088
Br26 0.00027 0.00125 -0.00091
Br27 0.00112 -0.00066 -0.00013
Br28 -0.00103 -0.00051 -0.00045
Np1 -0.00082 -0.00015 -0.00065
Np2 -0.00241 -0.00204 0.00314
Np3 -0.00080 -0.00075 0.00092
Np4 -0.00357 0.00347 0.00358
Np5 -0.00306 0.00575 0.00683

Br19 moved by -0.00408 0.01440 0.00102; energy -104.983370
K1 0.00149 0.00006 0.00040
K2 0.00057 -0.00150 -0.00102
K3 0.00079 0.00088 0.00053
Br1 -0.00033 -0.00054 0.00099
Br2 -0.00085 0.00001 0.00698
Br3 -0.00076 0.00039 -0.00003
Br4 -0.00013 0.00024 0.00029
Br5 0.00020 0.00002 0.00025
Br6 -0.00025 0.00032 -0.00231
Br7 -0.00590 -0.00007 -0.01159
Br8 -0.02986 0.03474 -0.02799
Br9 0.00614 0.00475 0.00194
Br10 -0.00812 0.00496 -0.01338
Br11 -0.00001 -0.00029 -0.00045
Br12 -0.00126 0.00089 -0.00015
Br13 0.00201 -0.00100 -0.00007
Br14 -0.00003 -0.00004 -0.00087
Br15 -0.00004 -0.00021 0.00118
Br16 -0.00004 -0.00006 0.00013
Br17 -0.00115 -0.00018 -0.00084
Br18 0.00344 0.00465 0.00551
Br19 0.03955 -0.07868 0.01350
Br20 -0.00209 0.00027 -0.00110
Br21 -0.00058 0.00032 0.00062
Br22 0.00291 -0.00067 0.00090
Br23 0.00008 -0.00022 0.00010
Br24 0.00065 0.00216 -0.00047
Br25 0.00068 0.00060 0.00264
Br26 0.00092 0.00361 -0.00209
Br27 0.00097 -0.00069 -0.00008
Br28 -0.00071 -0.00056 -0.00058
Np1 0.00017 0.00023 -0.00341
Np2 0.00000 -0.00086 0.00111
Np3 0.00049 -0.00008 0.00197
Np4 -0.00559 0.02125 0.02109
Np5 -0.00343 0.00543 0.00625

Br19 moved by 0.00408 -0.01440 -0.00102; energy -104.983408
K1 0.00060 -0.00188 0.00006
K2 -0.00021 0.00061 0.00080
K3 -0.00035 0.00024 -0.00069
Br1 -0.00006 0.00057 -0.00006
Br2 0.00170 -0.00005 -0.00503
Br3 0.00032 -0.00041 -0.00018
Br4 -0.00067 0.00004 -0.00069
Br5 0.00044 -0.00041 0.00080
Br6 -0.00041 -0.00003 0.00072
Br7 0.00594 -0.00106 0.01009
Br8 0.03253 -0.03557 0.02816
Br9 -0.00482 -0.00604 -0.00095
Br10 0.00674 -0.00366 0.01168
Br11 0.00013 0.00013 0.00008
Br12 0.00023 -0.00013 -0.00001
Br13 -0.00057 0.00004 -0.00019
Br14 0.00010 -0.00056 0.00081
Br15 0.00153 -0.00084 0.00015
Br16 0.00059 0.00043 -0.00082
Br17 -0.00083 -0.00054 -0.00043
Br18 -0.00147 -0.00296 -0.00448
Br19 -0.04177 0.07545 -0.01628
Br20 0.00231 -0.00056 0.00095
Br21 -0.00073 -0.00003 -0.00038
Br22 -0.00156 0.00077 -0.00122
Br23 -0.00060 -0.00045 0.00029
Br24 -0.00146 0.00038 0.00084
Br25 -0.00030 0.00086 -0.00212
Br26 -0.00088 -0.00285 0.00177
Br27 -0.00028 0.00118 -0.00109
Br28 0.00008 0.00065 0.00018
Np1 0.00051 -0.00017 0.00200
Np2 -0.00186 -0.00086 0.00267
Np3 -0.00162 -0.00029 -0.00201
Np4 0.00432 -0.01740 -0.02211
Np5 0.00234 -0.00451 -0.00334

Br19 moved by -0.00547 -0.00101 0.01393; energy -104.983566
K1 0.00090 -0.00209 -0.00023
K2 -0.00008 -0.00047 0.00006
K3 -0.00018 0.00025 -0.00008
Br1 -0.00495 -0.00175 0.00570
Br2 -0.00408 0.00146 0.01520
Br3 -0.00033 -0.00004 0.00003
Br4 -0.00027 0.00003 -0.00012
Br5 0.00039 -0.00004 0.00049
Br6 -0.00032 0.00014 -0.00066
Br7 0.00251 -0.00180 -0.00314
Br8 0.01761 -0.01764 0.03381
Br9 0.00184 -0.00130 -0.00022
Br10 0.00209 -0.00434 0.00592
Br11 0.00004 -0.00006 -0.00020
Br12 -0.00032 0.00026 -0.00009
Br13 0.00073 -0.00059 -0.00031
Br14 -0.00003 -0.00046 0.00002
Br15 0.00056 -0.00042 0.00083
Br16 0.00053 0.00049 -0.00065
Br17 -0.00100 -0.00012 -0.00059
Br18 0.00289 0.00487 0.00462
Br19 -0.00962 0.00523 -0.06904
Br20 -0.00105 -0.00009 -0.00036
Br21 -0.00068 0.00018 0.00016
Br22 -0.00027 0.00007 -0.00028
Br23 -0.00038 -0.00023 0.00021
Br24 -0.00092 -0.00005 0.00116
Br25 0.00016 0.00071 0.00109
Br26 0.00060 0.00253 -0.00048
Br27 0.00049 0.00017 -0.00087
Br28 -0.00064 0.00006 -0.00019
Np1 -0.00101 0.00047 -0.00196
Np2 -0.00108 -0.00115 0.00222
Np3 -0.00056 -0.00033 -0.00118
Np4 -0.00388 0.01579 0.00720
Np5 0.00027 0.00034 0.00190

Br19 moved by 0.00547 0.00101 -0.01393; energy -104.983553
K1 0.00118 0.00028 0.00067
K2 0.00046 -0.00044 -0.00028
K3 0.00060 0.00084 -0.00009
Br1 0.00482 0.00186 -0.00504
Br2 0.00466 -0.00136 -0.01260
Br3 -0.00012 0.00002 -0.00025
Br4 -0.00052 0.00026 -0.00027
Br5 0.00026 -0.00035 0.00057
Br6 -0.00035 0.00016 -0.00096
Br7 -0.00270 0.00073 0.00118
Br8 -0.01622 0.01791 -0.03567
Br9 -0.00065 -0.00007 0.00118
Br10 -0.00322 0.00547 -0.00733
Br11 0.00008 -0.00010 -0.00017
Br12 -0.00073 0.00051 -0.00007
Br13 0.00075 -0.00039 0.00004
Br14 0.00010 -0.00014 -0.00010
Br15 0.00093 -0.00061 0.00047
Br16 0.00005 -0.00011 -0.00005
Br17 -0.00098 -0.00060 -0.00068
Br18 -0.00090 -0.00326 -0.00349
Br19 0.00840 -0.00818 0.06904
Br20 0.00134 -0.00022 0.00025
Br21 -0.00063 0.00012 0.00007
Br22 0.00151 0.00007 -0.00009
Br23 -0.00017 -0.00045 0.00018
Br24 0.00010 0.00257 -0.00079
Br25 0.00020 0.00077 -0.00066
Br26 -0.00058 -0.00183 0.00021
Br27 0.00024 0.00029 -0.00032
Br28 -0.00003 0.00001 -0.00022
Np1 0.00157 -0.00044 0.00057
Np2 -0.00078 -0.00063 0.00161
Np3 -0.00047 -0.00002 0.00115
Np4 0.00315 -0.01331 -0.00929
Np5 -0.00139 0.00072 0.00121

Br20 moved by 0.01497 0.00015 0.00100; energy -104.982921
K1 0.00218 0.00273 -0.00004
K2 -0.00096 -0.00095 -0.00051
K3 -0.00026 0.00002 0.00053
Br1 -0.00024 -0.00006 0.00045
Br2 0.00104 -0.00411 0.00533
Br3 -0.00063 0.00375 0.00032
Br4 -0.00013 0.00041 0.00043
Br5 0.00185 0.00011 0.00119
Br6 -0.00028 0.00004 -0.00042
Br7 0.00004 -0.00050 -0.00041
Br8 0.00013 0.00087 -0.00171
Br9 0.01169 0.00041 -0.00140
Br10 0.00312 -0.00182 -0.00844
Br11 -0.00025 -0.00031 -0.00115
Br12 -0.00006 -0.00008 -0.00012
Br13 0.00122 -0.00082 -0.00001
Br14 0.00010 -0.00037 0.00040
Br15 -0.00041 0.00022 0.00047
Br16 0.00066 0.00005 -0.00145
Br17 0.00024 -0.00158 -0.00020
Br18 0.00082 0.00038 0.00064
Br19 -0.00042 -0.00372 -0.00124
Br20 -0.14797 0.01593 -0.00520
Br21 0.00464 -0.00133 -0.00550
Br22 0.00059 -0.00049 0.00111
Br23 0.00077 0.00008 0.00024
Br24 -0.00008 0.00073 0.00018
Br25 0.00076 0.00130 0.00451
Br26 0.00506 0.00808 -0.00139
Br27 0.00078 -0.00026 -0.00046
Br28 -0.00002 0.00008 -0.00015
Np1 0.00010 0.00104 -0.00345
Np2 0.00003 0.00004 0.00456
Np3 -0.00076 0.00055 -0.00093
Np4 0.11793 -0.02098 0.01340
Np5 -0.00131 0.00067 0.00042

Br20 moved by -0.01497 -0.00015 -0.00100; energy -104.982955
K1 -0.00013 -0.00450 0.00047
K2 0.00132 0.00005 0.00027
K3 0.00069 0.00108 -0.00068
Br1 -0.00012 0.00011 0.00042
Br2 -0.00028 0.00408 -0.00322
Br3 0.00006 -0.00384 -0.00056
Br4 -0.00066 -0.00013 -0.00082
Br5 -0.00119 -0.00048 -0.00013
Br6 -0.00039 0.00026 -0.00120
Br7 -0.00025 -0.00053 -0.00146
Br8 0.00056 -0.00022 -0.00035
Br9 -0.01027 -0.00171 0.00236
Br10 -0.00418 0.00297 0.00701
Br11 0.00035 0.00014 0.00076
Br12 -0.00096 0.00082 -0.00003
Br13 0.00024 -0.00016 -0.00026
Br14 -0.00004 -0.00022 -0.00049
Br15 0.00186 -0.00124 0.00084
Br16 -0.00008 0.00031 0.00072
Br17 -0.00223 0.00088 -0.00107
Br18 0.00120 0.00129 0.00051
Br19 -0.00026 0.00082 0.00176
Br20 0.14071 -0.01471 0.00431
Br21 -0.00606 0.00162 0.00585
Br22 0.00056 0.00062 -0.00151
Br23 -0.00131 -0.00076 0.00015
Br24 -0.00071 0.00180 0.00019
Br25 -0.00038 0.00020 -0.00396
Br26 -0.00500 -0.00717 0.00109
Br27 -0.00007 0.00074 -0.00072
Br28 -0.00063 0.00001 -0.00025
Np1 0.00054 -0.00100 0.00203
Np2 -0.00186 -0.00176 -0.00069
Np3 -0.00026 -0.00090 0.00091
Np4 -0.11101 0.02129 -0.01492
Np5 0.00021 0.00033 0.00263

Br20 moved by -0.00408 0.01440 0.00102; energy -104.983663
K1 0.00182 0.00776 -0.00106
K2 0.00053 -0.00026 -0.00020
K3 0.00026 0.00097 -0.00003
Br1 0.00001 0.00014 0.00020
Br2 -0.00308 0.00413 -0.00522
Br3 0.00050 -0.00019 -0.00004
Br4 -0.00056 -0.00011 -0.00069
Br5 0.00172 0.00360 0.00091
Br6 -0.00039 0.00032 -0.00112
Br7 -0.00036 -0.00035 -0.00125
Br8 0.00062 0.00015 -0.00049
Br9 -0.00478 -0.00144 0.00141
Br10 -0.00449 0.00093 0.00394
Br11 0.00015 -0.00008 0.00021
Br12 -0.00086 0.00058 -0.00001
Br13 0.00020 -0.00016 -0.00032
Br14 -0.00007 -0.00022 -0.00042
Br15 0.00157 -0.00114 0.00079
Br16 -0.00067 0.00086 0.00173
Br17 -0.00180 0.00056 -0.00094
Br18 0.00078 0.00124 0.00044
Br19 -0.00060 -0.00055 0.00063
Br20 0.05346 -0.03443 0.00329
Br21 -0.00304 0.00021 0.00258
Br22 0.00062 0.00028 -0.00085
Br23 -0.00048 -0.00016 0.00025
Br24 -0.00064 0.00158 0.00025
Br25 0.00028 -0.00019 -0.00201
Br26 0.00559 -0.00127 0.00017
Br27 0.00005 0.00048 -0.00065
Br28 -0.00047 0.00002 -0.00020
Np1 0.00087 0.00051 0.00223
Np2 -0.00060 -0.00029 0.00032
Np3 -0.00003 -0.00132 0.00012
Np4 -0.04608 0.01776 -0.00606
Np5 -0.00003 0.00019 0.00208

Br20 moved by 0.00408 -0.01440 -0.00102; energy -104.983671
K1 0.00029 -0.00896 0.00140
K2 -0.00016 -0.00064 -0.00003
K3 0.00017 0.00013 -0.00012
Br1 -0.00036 -0.00010 0.00067
Br2 0.00399 -0.00420 0.00741
Br3 -0.00096 0.00017 -0.00019
Br4 -0.00022 0.00041 0.00030
Br5 -0.00112 -0.00413 0.00014
Br6 -0.00028 -0.00002 -0.00050
Br7 0.00014 -0.00067 -0.00064
Br8 0.00009 0.00050 -0.00155
Br9 0.00600 0.00012 -0.00043
Br10 0.00346 0.00029 -0.00540
Br11 -0.00004 -0.00010 -0.00060
Br12 -0.00018 0.00016 -0.00013
Br13 0.00127 -0.00082 0.00006
Br14 0.00013 -0.00037 0.00034
Br15 -0.00011 0.00011 0.00053
Br16 0.00122 -0.00046 -0.00236
Br17 -0.00020 -0.00125 -0.00034
Br18 0.00124 0.00045 0.00071
Br19 -0.00009 -0.00228 -0.00009
Br20 -0.05416 0.03332 -0.00356
Br21 0.00173 0.00007 -0.00232
Br22 0.00053 -0.00019 0.00051
Br23 -0.00007 -0.00052 0.00014
Br24 -0.00016 0.00098 0.00013
Br25 0.00008 0.00168 0.00247
Br26 -0.00556 0.00199 -0.00045
Br27 0.00066 0.00000 -0.00053
Br28 -0.00019 0.00006 -0.00020
Np1 -0.00026 -0.00050 -0.00365
Np2 -0.00117 -0.00141 0.00344
Np3 -0.00096 0.00095 -0.00015
Np4 0.04630 -0.01550 0.00397
Np5 -0.00106 0.00082 0.00098

Br20 moved by -0.00547 -0.00101 0.01393; energy -104.983795
K1 0.00061 -0.00407 0.00056
K2 0.00038 -0.00039 0.00008
K3 0.00046 0.00068 -0.00032
Br1 -0.00027 -0.00009 0.00071
Br2 0.00380 -0.00221 0.00347
Br3 0.00006 -0.00063 -0.00020
Br4 -0.00024 0.00035 -0.00003
Br5 0.00023 -0.00023 0.00015
Br6 -0.00032 0.00012 -0.00083
Br7 -0.00028 -0.00052 -0.00135
Br8 0.00059 0.00029 -0.00074
Br9 -0.00147 -0.00108 0.00107
Br10 -0.00748 0.00283 0.00497
Br11 0.00001 -0.00010 0.00009
Br12 -0.00065 0.00044 0.00003
Br13 0.00104 -0.00059 -0.00002
Br14 0.00000 -0.00038 -0.00013
Br15 0.00070 -0.00044 0.00056
Br16 -0.00055 0.00072 0.00096
Br17 -0.00118 -0.00024 -0.00064
Br18 0.00115 0.00093 0.00054
Br19 -0.00038 -0.00162 0.00040
Br20 0.04827 -0.00031 -0.01314
Br21 -0.00687 0.00121 0.00466
Br22 -0.00020 0.00012 -0.00017
Br23 -0.00054 -0.00050 0.00020
Br24 -0.00047 0.00138 0.00014
Br25 0.00123 0.00029 -0.00060
Br26 -0.00332 -0.00211 -0.00109
Br27 0.00048 0.00020 -0.00059
Br28 -0.00030 0.00007 -0.00025
Np1 -0.00014 -0.00057 -0.00226
Np2 0.00007 -0.00032 0.00077
Np3 -0.00057 -0.00023 0.00025
Np4 -0.03304 0.00640 0.00093
Np5 -0.00084 0.00070 0.00177

Br20 moved by 0.00547 0.00101 -0.01393; energy -104.983800
K1 0.00145 0.00224 -0.00009
K2 -0.00002 -0.00051 -0.00031
K3 -0.00004 0.00042 0.00016
Br1 -0.00009 0.00014 0.00017
Br2 -0.00295 0.00219 -0.00141
Br3 -0.00050 0.00061 -0.00002
Br4 -0.00054 -0.00006 -0.00036
Br5 0.00044 -0.00015 0.00091
Br6 -0.00035 0.00018 -0.00079
Br7 0.00005 -0.00050 -0.00054
Br8 0.00011 0.00035 -0.00131
Br9 0.00264 -0.00024 -0.00009
Br10 0.00665 -0.00172 -0.00656
Br11 0.00010 -0.00007 -0.00048
Br12 -0.00038 0.00031 -0.00018
Br13 0.00042 -0.00038 -0.00024
Br14 0.00006 -0.00021 0.00004
Br15 0.00076 -0.00059 0.00076
Br16 0.00110 -0.00032 -0.00162
Br17 -0.00080 -0.00048 -0.00062
Br18 0.00088 0.00075 0.00061
Br19 -0.00031 -0.00122 0.00014
Br20 -0.04794 0.00010 0.01265
Br21 0.00533 -0.00088 -0.00429
Br22 0.00136 -0.00002 -0.00021
Br23 -0.00001 -0.00018 0.00020
Br24 -0.00032 0.00117 0.00023
Br25 -0.00085 0.00120 0.00107
Br26 0.00335 0.00285 0.00083
Br27 0.00023 0.00027 -0.00059
Br28 -0.00036 0.00001 -0.00015
Np1 0.00076 0.00060 0.00083
Np2 -0.00186 -0.00139 0.00303
Np3 -0.00044 -0.00012 -0.00027
Np4 0.03228 -0.00454 -0.00281
Np5 -0.00025 0.00031 0.00129

Br21 moved by 0.01497 0.00015 0.00100; energy -104.983728
K1 0.00141 -0.00085 0.00058
K2 0.00259 -0.00271 0.00084
K3 -0.00027 0.00064 -0.00077
Br1 0.00009 -0.00017 0.00047
Br2 0.00042 0.00002 0.00083
Br3 -0.00040 0.00039 0.00012
Br4 -0.00016 0.00015 -0.00011
Br5 0.00080 -0.00054 0.00075
Br6 -0.00032 0.00036 -0.00073
Br7 0.00016 -0.00049 -0.00061
Br8 0.00007 0.00035 -0.00113
Br9 0.00247 -0.00022 0.00137
Br10 -0.00060 0.00062 -0.00048
Br11 0.00163 0.00241 0.00431
Br12 -0.00447 -0.00169 -0.00404
Br13 0.00140 -0.00014 -0.00024
Br14 0.00004 -0.00032 -0.00015
Br15 0.00533 -0.00238 0.00283
Br16 0.00375 0.00384 -0.00058
Br17 -0.00099 -0.00113 -0.00016
Br18 0.00071 0.00081 0.00066
Br19 -0.00011 -0.00124 0.00035
Br20 0.00542 -0.00067 -0.00434
Br21 -0.03594 -0.02204 -0.03099
Br22 -0.00101 -0.00115 0.00081
Br23 0.00001 -0.00039 0.00039
Br24 -0.00068 0.00139 0.00024
Br25 0.00031 0.00101 0.00022
Br26 0.00021 0.00018 0.00001
Br27 0.00502 0.00523 -0.00253
Br28 -0.00034 0.00002 -0.00017
Np1 -0.00332 0.00122 0.00053
Np2 0.01947 0.01728 0.03212
Np3 -0.00044 0.00051 -0.00049
Np4 -0.00197 0.00090 -0.00173
Np5 -0.00030 -0.00108 0.00182

Br21 moved by -0.01497 -0.00015 -0.00100; energy -104.983747
K1 0.00068 -0.00094 -0.00014
K2 -0.00239 0.00198 -0.00116
K3 0.00069 0.00046 0.00062
Br1 -0.00045 0.00022 0.00040
Br2 0.00039 -0.00001 0.00124
Br3 -0.00004 -0.00040 -0.00034
Br4 -0.00062 0.00015 -0.00027
Br5 -0.00014 0.00015 0.00031
Br6 -0.00035 -0.00007 -0.00089
Br7 -0.00039 -0.00053 -0.00128
Br8 0.00064 0.00029 -0.00092
Br9 -0.00126 -0.00111 -0.00042
Br10 -0.00045 0.00056 -0.00095
Br11 -0.00153 -0.00261 -0.00474
Br12 0.00347 0.00243 0.00387
Br13 0.00006 -0.00084 -0.00003
Br14 0.00002 -0.00028 0.00007
Br15 -0.00383 0.00136 -0.00145
Br16 -0.00316 -0.00340 -0.00007
Br17 -0.00099 0.00040 -0.00110
Br18 0.00132 0.00086 0.00049
Br19 -0.00058 -0.00160 0.00018
Br20 -0.00507 0.00038 0.00407
Br21 0.03480 0.02188 0.03080
Br22 0.00217 0.00124 -0.00118
Br23 -0.00055 -0.00029 0.00000
Br24 -0.00011 0.00116 0.00014
Br25 0.00006 0.00047 0.00024
Br26 -0.00019 0.00055 -0.00030
Br27 -0.00443 -0.00492 0.00140
Br28 -0.00031 0.00006 -0.00023
Np1 0.00396 -0.00121 -0.00196
Np2 -0.02136 -0.01859 -0.02769
Np3 -0.00058 -0.00085 0.00047
Np4 0.00129 0.00103 -0.00045
Np5 -0.00082 0.00210 0.00123

Br21 moved by -0.00408 0.01440 0.00102; energy -104.983686
K1 0.00102 -0.00070 0.00050
K2 -0.00430 0.00508 -0.00122
K3 -0.00003 0.00091 -0.00020
Br1 -0.00001 0.00016 0.00023
Br2 0.00058 -0.00003 0.00089
Br3 -0.00045 0.00122 0.00108
Br4 -0.00051 0.00000 -0.00043
Br5 0.00112 -0.00099 0.00063
Br6 -0.00033 0.00057 -0.00097
Br7 -0.00025 -0.00010 -0.00068
Br8 0.00047 0.00025 -0.00083
Br9 0.00072 -0.00061 0.00060
Br10 -0.00067 0.00066 -0.00113
Br11 0.00139 0.00212 0.00356
Br12 -0.00339 0.00737 0.00572
Br13 0.00111 -0.00009 -0.00021
Br14 -0.00002 -0.00010 -0.00035
Br15 0.00090 -0.00217 -0.00063
Br16 0.00365 0.00219 -0.00076
Br17 -0.00100 -0.00047 -0.00082
Br18 0.00064 0.00088 0.00070
Br19 -0.00039 -0.00124 0.00030
Br20 -0.00326 -0.00030 0.00178
Br21 -0.01086 -0.04655 -0.04575
Br22 -0.00048 -0.00162 0.00097
Br23 -0.00014 -0.00028 0.00022
Br24 -0.00076 0.00158 0.00010
Br25 0.00021 0.00044 0.00004
Br26 -0.00004 -0.00036 -0.00001
Br27 0.00337 0.00266 -0.00187
Br28 0.00028 0.00066 -0.00030
Np1 -0.00076 0.00016 0.00007
Np2 0.01255 0.02930 0.03773
Np3 -0.00012 -0.00049 0.00002
Np4 0.00053 0.00147 -0.00088
Np5 -0.00082 -0.00150 0.00185

Br21 moved by 0.00408 -0.01440 -0.00102; energy -104.983678
K1 0.00107 -0.00110 -0.00007
K2 0.00440 -0.00578 0.00085
K3 0.00045 0.00018 0.00004
Br1 -0.00034 -0.00011 0.00064
Br2 0.00024 0.00004 0.00118
Br3 0.00000 -0.00127 -0.00135
Br4 -0.00027 0.00030 0.00005
Br5 -0.00048 0.00061 0.00043
Br6 -0.00034 -0.00028 -0.00065
Br7 0.00003 -0.00093 -0.00120
Br8 0.00024 0.00040 -0.00122
Br9 0.00054 -0.00070 0.00039
Br10 -0.00038 0.00052 -0.00028
Br11 -0.00131 -0.00231 -0.00400
Br12 0.00230 -0.00645 -0.00570
Br13 0.00035 -0.00089 -0.00006
Br14 0.00008 -0.00050 0.00027
Br15 0.00056 0.00116 0.00195
Br16 -0.00309 -0.00183 0.00010
Br17 -0.00098 -0.00026 -0.00044
Br18 0.00138 0.00080 0.00045
Br19 -0.00030 -0.00159 0.00022
Br20 0.00350 0.00004 -0.00192
Br21 0.00935 0.04641 0.04507
Br22 0.00163 0.00174 -0.00137
Br23 -0.00040 -0.00041 0.00017
Br24 -0.00003 0.00095 0.00028
Br25 0.00016 0.00105 0.00043
Br26 0.00006 0.00110 -0.00028
Br27 -0.00271 -0.00218 0.00070
Br28 -0.00095 -0.00061 -0.00009
Np1 0.00138 -0.00016 -0.00150
Np2 -0.01376 -0.03093 -0.03297
Np3 -0.00089 0.00017 -0.00005
Np4 -0.00125 0.00044 -0.00132
Np5 -0.00026 0.00252 0.00121

Br21 moved by -0.00547 -0.00101 0.01393; energy -104.983614
K1 0.00184 -0.00039 -0.00007
K2 -0.00088 0.00085 0.00041
K3 -0.00033 0.00076 -0.00078
Br1 0.00014 -0.00002 0.00035
Br2 0.00058 0.00022 0.00042
Br3 -0.00029 0.00107 0.00102
Br4 -0.00008 0.00022 -0.00026
Br5 0.00085 -0.00069 0.00075
Br6 -0.00032 0.00024 -0.00053
Br7 0.00005 -0.00049 -0.00079
Br8 0.00014 0.00017 -0.00095
Br9 0.00174 -0.00034 0.00105
Br10 -0.00128 0.00155 -0.00104
Br11 0.00192 0.00285 0.00563
Br12 -0.00369 0.00592 0.00075
Br13 0.00107 -0.00037 -0.00013
Br14 0.00006 -0.00036 0.00003
Br15 0.00410 -0.00256 0.00096
Br16 0.00165 0.00066 -0.00533
Br17 -0.00080 -0.00192 0.00046
Br18 0.00042 0.00076 0.00079
Br19 -0.00015 -0.00093 0.00043
Br20 -0.00719 0.00074 0.00382
Br21 -0.01094 -0.03543 -0.06550
Br22 -0.00027 -0.00185 0.00528
Br23 0.00010 -0.00038 0.00039
Br24 -0.00065 0.00146 0.00033
Br25 0.00040 0.00077 -0.00047
Br26 0.00010 -0.00044 0.00013
Br27 -0.00216 -0.00223 -0.00059
Br28 -0.00034 0.00033 -0.00022
Np1 -0.00187 0.00024 0.00058
Np2 0.01711 0.02820 0.05314
Np3 -0.00038 0.00116 -0.00100
Np4 0.00012 0.00099 -0.00073
Np5 -0.00079 -0.00065 0.00162

Br21 moved by 0.00547 0.00101 -0.01393; energy -104.983607
K1 0.00024 -0.00142 0.00051
K2 0.00125 -0.00176 -0.00066
K3 0.00075 0.00035 0.00063
Br1 -0.00049 0.00007 0.00052
Br2 0.00024 -0.00022 0.00167
Br3 -0.00017 -0.00113 -0.00128
Br4 -0.00070 0.00007 -0.00014
Br5 -0.00020 0.00029 0.00031
Br6 -0.00035 0.00007 -0.00110
Br7 -0.00026 -0.00053 -0.00108
Br8 0.00055 0.00047 -0.00111
Br9 -0.00049 -0.00098 -0.00007
Br10 0.00022 -0.00037 -0.00034
Br11 -0.00182 -0.00304 -0.00602
Br12 0.00265 -0.00513 -0.00092
Br13 0.00040 -0.00060 -0.00013
Br14 0.00001 -0.00023 -0.00013
Br15 -0.00264 0.00153 0.00034
Br16 -0.00110 -0.00031 0.00462
Br17 -0.00119 0.00123 -0.00175
Br18 0.00161 0.00092 0.00035
Br19 -0.00053 -0.00191 0.00010
Br20 0.00763 -0.00105 -0.00408
Br21 0.00841 0.03454 0.06452
Br22 0.00143 0.00197 -0.00555
Br23 -0.00064 -0.00030 0.00000
Br24 -0.00014 0.00109 0.00004
Br25 -0.00002 0.00072 0.00096
Br26 -0.00008 0.00118 -0.00042
Br27 0.00284 0.00268 -0.00063
Br28 -0.00031 -0.00024 -0.00018
Np1 0.00247 -0.00022 -0.00200
Np2 -0.01782 -0.02866 -0.04794
Np3 -0.00063 -0.00152 0.00099
Np4 -0.00082 0.00092 -0.00151
Np5 -0.00030 0.00161 0.00145

Br22 moved by 0.01497 0.00015 0.00100; energy -104.983708
K1 0.00093 -0.00038 0.00103
K2 0.00055 -0.00056 0.00032
K3 0.00069 0.00084 -0.00075
Br1 -0.00015 -0.00048 0.00049
Br2 0.00046 0.00029 0.00001
Br3 -0.00018 -0.00007 -0.00019
Br4 0.00228 -0.00050 -0.00071
Br5 0.00045 -0.00028 0.00061
Br6 -0.00036 0.00045 -0.00071
Br7 -0.00107 -0.00010 -0.00237
Br8 0.00295 -0.00107 0.00102
Br9 -0.00022 -0.00076 0.00031
Br10 0.01435 -0.01195 0.00440
Br11 0.00311 0.00452 0.00096
Br12 -0.00207 -0.00018 0.00077
Br13 0.00137 -0.00061 -0.00021
Br14 0.00013 0.00058 0.00026
Br15 0.00480 -0.00210 0.00012
Br16 0.00339 0.00218 -0.00304
Br17 -0.00088 -0.00032 -0.00057
Br18 0.00114 0.00092 0.00060
Br19 -0.00263 0.00049 -0.00147
Br20 0.00027 -0.00004 -0.00083
Br21 -0.00210 -0.00121 -0.00106
Br22 -0.04260 -0.00885 0.00740
Br23 -0.00011 -0.00033 0.00025
Br24 -0.00043 0.00140 0.00001
Br25 0.00017 0.00070 -0.00098
Br26 -0.00029 -0.00031 -0.00081
Br27 0.00093 -0.00010 -0.00078
Br28 -0.00044 0.00013 -0.00013
Np1 -0.00030 0.00158 0.00201
Np2 0.01755 0.01428 -0.01270
Np3 -0.00071 -0.00066 0.00019
Np4 0.00024 0.00187 0.00502
Np5 -0.00122 0.00075 0.00150

Br22 moved by -0.01497 -0.00015 -0.00100; energy -104.983695
K1 0.00115 -0.00142 -0.00059
K2 -0.00019 -0.00034 -0.00055
K3 -0.00028 0.00026 0.00061
Br1 -0.00016 0.00055 0.00035
Br2 0.00036 -0.00029 0.00208
Br3 -0.00027 0.00006 -0.00002
Br4 -0.00314 0.00086 0.00038
Br5 0.00021 -0.00011 0.00045
Br6 -0.00031 -0.00015 -0.00091
Br7 0.00089 -0.00093 0.00054
Br8 -0.00227 0.00168 -0.00306
Br9 0.00148 -0.00055 0.00067
Br10 -0.01499 0.01266 -0.00540
Br11 -0.00299 -0.00461 -0.00135
Br12 0.00106 0.00093 -0.00092
Br13 0.00009 -0.00036 -0.00006
Br14 -0.00007 -0.00118 -0.00035
Br15 -0.00321 0.00106 0.00115
Br16 -0.00286 -0.00184 0.00240
Br17 -0.00111 -0.00041 -0.00070
Br18 0.00088 0.00076 0.00055
Br19 0.00195 -0.00324 0.00198
Br20 -0.00003 -0.00024 0.00071
Br21 0.00079 0.00150 0.00136
Br22 0.04304 0.00880 -0.00750
Br23 -0.00044 -0.00036 0.00014
Br24 -0.00037 0.00115 0.00036
Br25 0.00021 0.00078 0.00148
Br26 0.00032 0.00105 0.00052
Br27 -0.00024 0.00059 -0.00040
Br28 -0.00022 -0.00004 -0.00027
Np1 0.00086 -0.00167 -0.00356
Np2 -0.01908 -0.01543 0.01581
Np3 -0.00029 0.00033 -0.00019
Np4 -0.00096 0.00001 -0.00727
Np5 0.00014 0.00023 0.00153

Br22 moved by -0.00408 0.01440 0.00102; energy -104.983852
K1 0.00124 -0.00128 -0.00009
K2 0.00019 -0.00083 -0.00042
K3 -0.00038 0.00050 -0.00019
Br1 -0.00082 -0.00026 0.00110
Br2 0.00040 -0.00023 0.00113
Br3 -0.00033 0.00001 -0.00007
Br4 -0.00165 -0.00029 -0.00021
Br5 0.00019 -0.00016 0.00050
Br6 -0.00021 0.00020 -0.00098
Br7 -0.00044 -0.00054 -0.00133
Br8 0.00070 0.00137 -0.00193
Br9 0.00104 -0.00086 0.00073
Br10 -0.00950 0.00911 -0.00223
Br11 0.00435 0.00383 0.00065
Br12 -0.00395 0.00434 -0.00129
Br13 0.00057 -0.00053 0.00002
Br14 0.00031 0.00072 -0.00042
Br15 0.00043 -0.00136 0.00094
Br16 0.00261 0.00223 -0.00246
Br17 -0.00097 -0.00019 -0.00071
Br18 0.00107 0.00082 0.00054
Br19 -0.00093 -0.00284 0.00018
Br20 -0.00035 -0.00010 0.00006
Br21 -0.00118 -0.00117 -0.00149
Br22 0.00322 -0.02300 0.01398
Br23 -0.00005 -0.00026 0.00021
Br24 -0.00030 0.00124 0.00051
Br25 0.00019 0.00070 0.00067
Br26 0.00009 0.00050 -0.00006
Br27 0.00044 0.00017 -0.00045
Br28 -0.00002 -0.00019 -0.00039
Np1 0.00015 0.00099 -0.00167
Np2 0.00567 0.00561 -0.00227
Np3 -0.00079 -0.00033 -0.00007
Np4 0.00002 0.00127 -0.00477
Np5 -0.00107 0.00094 0.00223

Br22 moved by 0.00408 -0.01440 -0.00102; energy -104.983853
K1 0.00084 -0.00052 0.00053
K2 0.00015 -0.00007 0.00016
K3 0.00081 0.00059 0.00004
Br1 0.00047 0.00031 -0.00024
Br2 0.00042 0.00024 0.00095
Br3 -0.00012 -0.00003 -0.00014
Br4 0.00084 0.00055 -0.00020
Br5 0.00045 -0.00023 0.00056
Br6 -0.00046 0.00010 -0.00064
Br7 0.00028 -0.00051 -0.00046
Br8 -0.00008 -0.00073 -0.00016
Br9 0.00023 -0.00046 0.00025
Br10 0.00889 -0.00824 0.00129
Br11 -0.00417 -0.00396 -0.00104
Br12 0.00283 -0.00348 0.00113
Br13 0.00089 -0.00045 -0.00028
Br14 -0.00026 -0.00137 0.00034
Br15 0.00103 0.00036 0.00037
Br16 -0.00210 -0.00188 0.00182
Br17 -0.00101 -0.00053 -0.00055
Br18 0.00096 0.00085 0.00060
Br19 0.00030 0.00006 0.00037
Br20 0.00057 -0.00018 -0.00019
Br21 -0.00013 0.00148 0.00177
Br22 -0.00269 0.02351 -0.01473
Br23 -0.00049 -0.00042 0.00018
Br24 -0.00049 0.00129 -0.00012
Br25 0.00018 0.00079 -0.00020
Br26 -0.00006 0.00025 -0.00023
Br27 0.00027 0.00030 -0.00073
Br28 -0.00061 0.00027 -0.00002
Np1 0.00046 -0.00094 0.00026
Np2 -0.00722 -0.00747 0.00595
Np3 -0.00024 -0.00001 0.00004
Np4 -0.00074 0.00060 0.00249
Np5 -0.00004 0.00003 0.00078

Br22 moved by -0.00547 -0.00101 0.01393; energy -104.983727
K1 0.00120 -0.00133 -0.00100
K2 -0.00034 -0.00003 -0.00045
K3 0.00052 0.00048 0.00051
Br1 0.00003 0.00058 -0.00023
Br2 0.00041 0.00001 0.00169
Br3 -0.00014 0.00001 -0.00007
Br4 -0.00127 0.00046 -0.00046
Br5 0.00034 -0.00007 0.00049
Br6 -0.00040 -0.00007 -0.00079
Br7 0.00090 -0.00078 0.00043
Br8 -0.00139 -0.00036 -0.00114
Br9 0.00088 -0.00034 0.00051
Br10 -0.00257 0.00189 -0.00127
Br11 -0.00081 -0.00208 -0.00440
Br12 0.00397 -0.00339 0.00077
Br13 0.00068 -0.00028 -0.00022
Br14 -0.00001 -0.00091 -0.00010
Br15 -0.00458 0.00211 0.00079
Br16 -0.00562 -0.00398 0.00490
Br17 -0.00102 -0.00053 -0.00060
Br18 0.00085 0.00066 0.00050
Br19 0.00132 -0.00079 0.00121
Br20 0.00130 -0.00056 0.00072
Br21 0.00048 0.00164 0.00647
Br22 0.02492 0.02309 -0.02989
Br23 -0.00057 -0.00043 0.00010
Br24 -0.00045 0.00110 0.00016
Br25 0.00011 0.00088 0.00073
Br26 0.00003 0.00037 -0.00017
Br27 -0.00004 0.00045 -0.00049
Br28 -0.00005 0.00023 -0.00016
Np1 0.00212 -0.00180 -0.00071
Np2 -0.01963 -0.01571 0.02249
Np3 -0.00006 0.00023 -0.00015
Np4 -0.00069 -0.00043 -0.00120
Np5 -0.00044 -0.00022 0.00099

Br22 moved by 0.00547 0.00101 -0.01393; energy -104.983730
K1 0.00089 -0.00048 0.00144
K2 0.00069 -0.00086 0.00021
K3 -0.00010 0.00061 -0.00067
Br1 -0.00040 -0.00054 0.00111
Br2 0.00041 -0.00001 0.00038
Br3 -0.00032 -0.00002 -0.00015
Br4 0.00047 -0.00018 0.00005
Br5 0.00031 -0.00032 0.00057
Br6 -0.00027 0.00037 -0.00083
Br7 -0.00108 -0.00027 -0.00225
Br8 0.00205 0.00102 -0.00095
Br9 0.00040 -0.00098 0.00047
Br10 0.00160 -0.00080 0.00015
Br11 0.00088 0.00190 0.00408
Br12 -0.00507 0.00424 -0.00095
Br13 0.00077 -0.00070 -0.00004
Br14 0.00007 0.00032 0.00000
Br15 0.00613 -0.00316 0.00051
Br16 0.00625 0.00440 -0.00565
Br17 -0.00096 -0.00019 -0.00066
Br18 0.00118 0.00102 0.00065
Br19 -0.00198 -0.00204 -0.00068
Br20 -0.00111 0.00026 -0.00080
Br21 -0.00180 -0.00140 -0.00642
Br22 -0.02502 -0.02413 0.03059
Br23 0.00003 -0.00025 0.00029
Br24 -0.00034 0.00144 0.00022
Br25 0.00026 0.00061 -0.00025
Br26 0.00000 0.00037 -0.00012
Br27 0.00076 0.00003 -0.00070
Br28 -0.00060 -0.00015 -0.00025
Np1 -0.00152 0.00187 -0.00071
Np2 0.01898 0.01521 -0.01976
Np3 -0.00096 -0.00057 0.00012
Np4 0.00001 0.00231 -0.00110
Np5 -0.00064 0.00119 0.00205

Br23 moved by 0.01497 0.00015 0.00100; energy -104.982971
K1 -0.00091 -0.00020 -0.00053
K2 0.00245 -0.00166 0.00121
K3 0.00210 -0.00157 -0.00121
Br1 -0.00049 -0.00022 0.00092
Br2 0.00062 0.00036 0.00083
Br3 -0.00078 0.00028 -0.00066
Br4 -0.00082 -0.00024 -0.00069
Br5 0.00487 0.00324 0.00608
Br6 0.00018 0.00047 -0.00687
Br7 0.00088 -0.00193 -0.00327
Br8 0.00044 0.00049 -0.00172
Br9 -0.00101 -0.00031 0.00065
Br10 -0.00048 0.00060 -0.00029
Br11 0.00267 0.00210 0.00443
Br12 0.00037 -0.00038 0.00012
Br13 0.00000 -0.00050 -0.00045
Br14 -0.00055 0.00294 -0.00400
Br15 0.00043 -0.00027 0.00076
Br16 0.00004 -0.00030 0.00031
Br17 0.00358 -0.00839 0.00006
Br18 0.01208 0.00095 -0.00298
Br19 -0.00060 -0.00114 0.00007
Br20 0.00116 -0.00007 0.00006
Br21 -0.00040 0.00032 0.00064
Br22 0.00076 0.00034 -0.00040
Br23 -0.14142 -0.02338 0.01015
Br24 0.00002 0.00189 0.00539
Br25 0.00014 0.00097 -0.00021
Br26 0.00511 0.01046 -0.00227
Br27 -0.00005 0.00055 -0.00081
Br28 -0.00052 0.00003 -0.00053
Np1 0.00149 0.00026 -0.00074
Np2 -0.00199 -0.00146 -0.00060
Np3 0.10990 0.01856 -0.00920
Np4 -0.00023 -0.00277 -0.00055
Np5 0.00095 0.00008 0.00628

Br23 moved by -0.01497 -0.00015 -0.00100; energy -104.983013
K1 0.00300 -0.00159 0.00097
K2 -0.00208 0.00070 -0.00138
K3 -0.00169 0.00262 0.00102
Br1 0.00014 0.00027 -0.00005
Br2 0.00020 -0.00035 0.00125
Br3 0.00030 -0.00027 0.00043
Br4 0.00003 0.00054 0.00031
Br5 -0.00420 -0.00362 -0.00496
Br6 -0.00089 -0.00020 0.00522
Br7 -0.00108 0.00090 0.00138
Br8 0.00023 0.00019 -0.00032
Br9 0.00228 -0.00100 0.00032
Br10 -0.00057 0.00058 -0.00116
Br11 -0.00258 -0.00231 -0.00488
Br12 -0.00142 0.00113 -0.00027
Br13 0.00147 -0.00048 0.00018
Br14 0.00059 -0.00351 0.00389
Br15 0.00104 -0.00076 0.00056
Br16 0.00052 0.00068 -0.00100
Br17 -0.00553 0.00752 -0.00131
Br18 -0.00991 0.00072 0.00409
Br19 -0.00009 -0.00172 0.00046
Br20 -0.00092 -0.00022 -0.00019
Br21 -0.00091 -0.00002 -0.00040
Br22 0.00040 -0.00026 0.00008
Br23 0.13393 0.02168 -0.00891
Br24 -0.00082 0.00065 -0.00493
Br25 0.00024 0.00052 0.00069
Br26 -0.00511 -0.00988 0.00202
Br27 0.00076 -0.00008 -0.00037
Br28 -0.00014 0.00005 0.00013
Np1 -0.00088 -0.00024 -0.00069
Np2 0.00021 -0.00026 0.00436
Np3 -0.10398 -0.01750 0.00828
Np4 -0.00052 0.00468 -0.00163
Np5 -0.00205 0.00096 -0.00321

Br23 moved by -0.00408 0.01440 0.00102; energy -104.983826
K1 0.00158 -0.00069 0.00049
K2 -0.00046 0.00009 0.00007
K3 -0.00076 0.00192 0.00025
Br1 -0.00006 0.00014 0.00034
Br2 0.00046 0.00016 0.00100
Br3 0.00146 -0.00081 0.00049
Br4 -0.00034 0.00041 0.00003
Br5 0.00387 0.00602 0.00429
Br6 -0.00144 -0.00132 0.00125
Br7 -0.00038 -0.00044 -0.00051
Br8 0.00009 0.00047 -0.00072
Br9 0.00056 -0.00055 0.00047
Br10 -0.00047 0.00060 -0.00065
Br11 0.00057 -0.00016 0.00023
Br12 -0.00069 0.00047 -0.00018
Br13 0.00074 -0.00043 -0.00002
Br14 0.00219 0.00050 -0.00141
Br15 0.00075 -0.00047 0.00071
Br16 0.00031 0.00019 -0.00041
Br17 -0.00971 0.00244 -0.00065
Br18 0.00019 0.00084 0.00088
Br19 -0.00030 -0.00141 0.00043
Br20 0.00025 0.00013 -0.00008
Br21 -0.00075 0.00017 -0.00005
Br22 0.00055 0.00005 -0.00018
Br23 0.01709 -0.02114 -0.00786
Br24 -0.00018 0.00083 -0.00013
Br25 0.00020 0.00081 0.00018
Br26 0.00526 0.00602 -0.00169
Br27 0.00028 0.00033 -0.00061
Br28 -0.00025 -0.00003 -0.00027
Np1 0.00026 -0.00072 -0.00073
Np2 -0.00070 -0.00076 0.00226
Np3 -0.01904 0.00457 0.00171
Np4 -0.00040 0.00029 -0.00105
Np5 -0.00073 0.00160 0.00209

Br23 moved by 0.00408 -0.01440 -0.00102; energy -104.983834
K1 0.00051 -0.00112 -0.00005
K2 0.00083 -0.00104 -0.00026
K3 0.00118 -0.00097 -0.00049
Br1 -0.00029 -0.00008 0.00053
Br2 0.00036 -0.00015 0.00107
Br3 -0.00188 0.00083 -0.00067
Br4 -0.00044 -0.00011 -0.00042
Br5 -0.00315 -0.00634 -0.00316
Br6 0.00077 0.00162 -0.00285
Br7 0.00016 -0.00058 -0.00138
Br8 0.00061 0.00018 -0.00132
Br9 0.00070 -0.00076 0.00050
Br10 -0.00058 0.00059 -0.00080
Br11 -0.00046 -0.00001 -0.00062
Br12 -0.00035 0.00028 0.00003
Br13 0.00073 -0.00055 -0.00025
Br14 -0.00209 -0.00107 0.00130
Br15 0.00071 -0.00055 0.00061
Br16 0.00025 0.00019 -0.00027
Br17 0.00794 -0.00325 -0.00061
Br18 0.00175 0.00084 0.00029
Br19 -0.00039 -0.00144 0.00010
Br20 0.00000 -0.00042 -0.00005
Br21 -0.00056 0.00013 0.00030
Br22 0.00061 0.00003 -0.00014
Br23 -0.01733 0.02054 0.00810
Br24 -0.00061 0.00171 0.00047
Br25 0.00018 0.00067 0.00029
Br26 -0.00538 -0.00540 0.00144
Br27 0.00043 0.00014 -0.00057
Br28 -0.00041 0.00010 -0.00013
Np1 0.00035 0.00074 -0.00070
Np2 -0.00107 -0.00096 0.00152
Np3 0.01760 -0.00480 -0.00169
Np4 -0.00034 0.00167 -0.00113
Np5 -0.00037 -0.00057 0.00096

Br23 moved by -0.00547 -0.00101 0.01393; energy -104.983703
K1 0.00182 -0.00128 0.00059
K2 -0.00054 0.00043 -0.00085
K3 -0.00087 0.00163 0.00118
Br1 -0.00007 0.00012 0.00026
Br2 0.00037 -0.00019 0.00139
Br3 0.00061 -0.00066 0.00019
Br4 -0.00022 0.00035 0.00008
Br5 0.00276 0.00377 0.00131
Br6 -0.00461 -0.00122 0.00604
Br7 -0.00166 0.00075 0.00285
Br8 0.00023 0.00030 -0.00046
Br9 0.00118 -0.00080 0.00038
Br10 -0.00052 0.00052 -0.00102
Br11 0.00116 0.00044 0.00087
Br12 -0.00081 0.00070 0.00000
Br13 0.00117 -0.00052 -0.00015
Br14 -0.00115 -0.00269 0.00227
Br15 0.00079 -0.00055 0.00065
Br16 0.00027 0.00028 -0.00041
Br17 -0.00162 0.00269 -0.00250
Br18 -0.00374 0.00075 0.00223
Br19 -0.00024 -0.00162 0.00034
Br20 -0.00024 -0.00013 -0.00009
Br21 -0.00058 0.00013 0.00020
Br22 0.00057 -0.00003 -0.00014
Br23 0.06117 0.00588 -0.02118
Br24 0.00037 0.00192 -0.00339
Br25 0.00020 0.00056 0.00060
Br26 -0.00406 -0.00637 0.00046
Br27 0.00062 -0.00009 -0.00045
Br28 -0.00055 -0.00007 0.00006
Np1 -0.00034 0.00019 -0.00118
Np2 -0.00053 -0.00087 0.00231
Np3 -0.04914 -0.00923 0.01157
Np4 -0.00059 0.00305 -0.00139
Np5 -0.00124 0.00198 -0.00266

Br23 moved by 0.00547 0.00101 -0.01393; energy -104.983694
K1 0.00027 -0.00053 -0.00014
K2 0.00091 -0.00136 0.00066
K3 0.00128 -0.00058 -0.00134
Br1 -0.00028 -0.00007 0.00062
Br2 0.00045 0.00020 0.00069
Br3 -0.00106 0.00066 -0.00040
Br4 -0.00056 -0.00005 -0.00046
Br5 -0.00210 -0.00416 -0.00029
Br6 0.00410 0.00151 -0.00783
Br7 0.00137 -0.00174 -0.00460
Br8 0.00047 0.00035 -0.00157
Br9 0.00008 -0.00052 0.00059
Br10 -0.00054 0.00066 -0.00044
Br11 -0.00107 -0.00062 -0.00126
Br12 -0.00022 0.00004 -0.00014
Br13 0.00029 -0.00046 -0.00011
Br14 0.00124 0.00213 -0.00235
Br15 0.00067 -0.00047 0.00067
Br16 0.00029 0.00010 -0.00027
Br17 -0.00041 -0.00339 0.00125
Br18 0.00571 0.00094 -0.00108
Br19 -0.00046 -0.00122 0.00018
Br20 0.00049 -0.00016 -0.00004
Br21 -0.00073 0.00017 0.00004
Br22 0.00059 0.00012 -0.00019
Br23 -0.06284 -0.00665 0.02128
Br24 -0.00117 0.00061 0.00379
Br25 0.00017 0.00092 -0.00013
Br26 0.00405 0.00701 -0.00078
Br27 0.00008 0.00057 -0.00073
Br28 -0.00010 0.00015 -0.00047
Np1 0.00096 -0.00017 -0.00026
Np2 -0.00126 -0.00086 0.00144
Np3 0.04930 0.00909 -0.01126
Np4 -0.00015 -0.00110 -0.00080
Np5 0.00017 -0.00100 0.00568

Br24 moved by 0.01497 0.00015 0.00100; energy -104.983658
K1 0.00437 -0.00376 -0.00223
K2 0.00116 -0.00012 0.00069
K3 0.00009 0.00054 -0.00044
Br1 -0.00020 -0.00013 0.00073
Br2 0.00110 0.00136 0.00160
Br3 0.00068 -0.00770 0.00141
Br4 -0.00027 0.00033 0.00004
Br5 0.01696 -0.01109 0.00569
Br6 -0.00023 0.00035 0.00124
Br7 -0.00002 -0.00060 -0.00046
Br8 0.00015 0.00150 -0.00169
Br9 0.00540 -0.00157 0.00006
Br10 -0.00024 0.00039 -0.00016
Br11 0.00020 0.00006 0.00025
Br12 -0.00043 0.00026 -0.00026
Br13 0.00100 -0.00052 -0.00018
Br14 0.00013 -0.00118 0.00077
Br15 0.00105 -0.00078 0.00075
Br16 0.00175 -0.00268 0.00280
Br17 -0.00307 0.00182 0.00045
Br18 -0.00097 0.00132 -0.00316
Br19 0.00123 0.00008 0.00049
Br20 0.00043 -0.00030 -0.00004
Br21 -0.00090 -0.00028 -0.00027
Br22 0.00054 0.00016 -0.00023
Br23 0.00044 0.00000 0.00106
Br24 -0.04588 0.02343 -0.03236
Br25 0.00035 0.00089 -0.00005
Br26 0.00076 -0.00010 -0.00004
Br27 0.00050 0.00024 -0.00053
Br28 -0.00089 0.00003 -0.00010
Np1 -0.00044 -0.00014 -0.00180
Np2 -0.00012 0.00049 0.00089
Np3 0.01844 -0.00198 0.02559
Np4 -0.00280 -0.00079 -0.00088
Np5 -0.00030 0.00055 0.00036

Br24 moved by -0.01497 -0.00015 -0.00100; energy -104.983669
K1 -0.00211 0.00176 0.00255
K2 -0.00085 -0.00085 -0.00092
K3 0.00032 0.00056 0.00028
Br1 -0.00015 0.00018 0.00013
Br2 -0.00028 -0.00134 0.00048
Br3 -0.00123 0.00789 -0.00168
Br4 -0.00051 -0.00003 -0.00042
Br5 -0.01666 0.01119 -0.00475
Br6 -0.00044 -0.00006 -0.00284
Br7 -0.00019 -0.00043 -0.00142
Br8 0.00060 -0.00082 -0.00036
Br9 -0.00416 0.00026 0.00092
Br10 -0.00081 0.00078 -0.00128
Br11 -0.00009 -0.00024 -0.00063
Br12 -0.00062 0.00049 0.00010
Br13 0.00048 -0.00045 -0.00008
Br14 -0.00006 0.00056 -0.00084
Br15 0.00042 -0.00025 0.00056
Br16 -0.00115 0.00298 -0.00341
Br17 0.00113 -0.00249 -0.00164
Br18 0.00297 0.00036 0.00430
Br19 -0.00189 -0.00289 0.00004
Br20 -0.00019 0.00001 -0.00009
Br21 -0.00041 0.00058 0.00051
Br22 0.00062 -0.00007 -0.00010
Br23 -0.00097 -0.00067 -0.00070
Br24 0.04522 -0.02149 0.03358
Br25 0.00002 0.00059 0.00052
Br26 -0.00073 0.00083 -0.00025
Br27 0.00021 0.00023 -0.00064
Br28 0.00024 0.00005 -0.00030
Np1 0.00104 0.00016 0.00037
Np2 -0.00163 -0.00221 0.00287
Np3 -0.01942 0.00173 -0.02627
Np4 0.00207 0.00273 -0.00130
Np5 -0.00081 0.00047 0.00268

Br24 moved by -0.00408 0.01440 0.00102; energy -104.983656
K1 -0.00254 0.00223 0.00328
K2 -0.00135 -0.00157 0.00005
K3 -0.00031 -0.00001 0.00007
Br1 -0.00004 0.00025 -0.00014
Br2 0.00069 0.00114 0.00255
Br3 -0.00593 0.00765 -0.00273
Br4 -0.00033 0.00051 0.00016
Br5 -0.01263 0.01169 -0.00611
Br6 -0.00040 -0.00027 -0.00063
Br7 0.00002 -0.00072 -0.00083
Br8 0.00009 0.00041 -0.00141
Br9 -0.00692 0.00168 0.00131
Br10 -0.00038 0.00038 -0.00110
Br11 0.00004 -0.00002 -0.00033
Br12 -0.00063 0.00111 -0.00092
Br13 0.00073 -0.00066 -0.00012
Br14 0.00020 -0.00176 0.00011
Br15 0.00033 -0.00011 0.00060
Br16 -0.00152 0.00299 -0.00371
Br17 0.00310 0.00688 0.00921
Br18 0.00115 -0.00011 0.00208
Br19 0.00089 -0.00049 -0.00032
Br20 -0.00047 0.00006 -0.00015
Br21 -0.00049 0.00058 0.00050
Br22 0.00070 0.00006 -0.00028
Br23 0.00056 -0.00066 0.00068
Br24 0.03173 -0.04336 0.00644
Br25 0.00016 0.00080 0.00089
Br26 -0.00084 0.00173 -0.00034
Br27 0.00034 -0.00004 -0.00048
Br28 -0.00003 -0.00005 -0.00022
Np1 0.00037 -0.00011 -0.00057
Np2 -0.00161 -0.00261 0.00265
Np3 -0.00753 0.00936 -0.00982
Np4 0.00349 0.00157 -0.00154
Np5 -0.00069 0.00157 0.00113

Br24 moved by 0.00408 -0.01440 -0.00102; energy -104.983619
K1 0.00494 -0.00425 -0.00300
K2 0.00170 0.00063 -0.00028
K3 0.00073 0.00109 -0.00023
Br1 -0.00030 -0.00020 0.00100
Br2 0.00014 -0.00110 -0.00044
Br3 0.00517 -0.00746 0.00240
Br4 -0.00046 -0.00022 -0.00055
Br5 0.01261 -0.01135 0.00700
Br6 -0.00026 0.00057 -0.00093
Br7 -0.00024 -0.00030 -0.00105
Br8 0.00061 0.00023 -0.00065
Br9 0.00807 -0.00298 -0.00032
Br10 -0.00068 0.00080 -0.00035
Br11 0.00007 -0.00015 -0.00005
Br12 -0.00042 -0.00035 0.00078
Br13 0.00075 -0.00032 -0.00015
Br14 -0.00013 0.00114 -0.00017
Br15 0.00114 -0.00091 0.00071
Br16 0.00214 -0.00266 0.00311
Br17 -0.00518 -0.00771 -0.01068
Br18 0.00083 0.00179 -0.00088
Br19 -0.00155 -0.00235 0.00084
Br20 0.00072 -0.00036 0.00002
Br21 -0.00081 -0.00028 -0.00025
Br22 0.00045 0.00003 -0.00005
Br23 -0.00105 -0.00001 -0.00029
Br24 -0.03189 0.04538 -0.00574
Br25 0.00021 0.00067 -0.00041
Br26 0.00086 -0.00099 0.00005
Br27 0.00037 0.00051 -0.00069
Br28 -0.00062 0.00012 -0.00019
Np1 0.00024 0.00014 -0.00084
Np2 -0.00016 0.00088 0.00110
Np3 0.00656 -0.00982 0.00988
Np4 -0.00418 0.00040 -0.00065
Np5 -0.00042 -0.00053 0.00190

Br24 moved by -0.00547 -0.00101 0.01393; energy -104.983574
K1 -0.00338 0.00264 0.00421
K2 0.00113 0.00037 0.00060
K3 -0.00019 -0.00013 -0.00018
Br1 -0.00021 -0.00011 0.00046
Br2 0.00114 0.00126 0.00202
Br3 -0.00327 0.00549 -0.00552
Br4 -0.00025 0.00046 0.00018
Br5 0.00744 -0.01115 0.00583
Br6 0.00022 0.00038 0.00414
Br7 -0.00001 -0.00036 -0.00032
Br8 0.00017 0.00033 -0.00111
Br9 -0.00168 -0.00004 0.00075
Br10 -0.00048 0.00052 -0.00087
Br11 0.00030 0.00040 0.00062
Br12 -0.00090 -0.00089 0.00218
Br13 0.00127 -0.00079 -0.00010
Br14 0.00047 -0.00302 0.00222
Br15 0.00081 -0.00053 0.00080
Br16 0.00121 -0.00123 0.00116
Br17 0.00095 0.00646 0.00194
Br18 -0.00320 0.00027 0.00675
Br19 -0.00144 -0.00286 0.00099
Br20 0.00004 -0.00003 -0.00011
Br21 -0.00053 0.00019 0.00040
Br22 0.00042 0.00027 -0.00021
Br23 0.00443 0.00079 -0.00178
Br24 -0.01088 0.00012 -0.06809
Br25 0.00026 0.00081 0.00050
Br26 -0.00006 0.00137 -0.00036
Br27 0.00066 -0.00022 -0.00032
Br28 -0.00082 -0.00035 0.00000
Np1 -0.00053 0.00017 -0.00221
Np2 -0.00110 -0.00089 0.00029
Np3 0.00824 -0.00228 0.04722
Np4 0.00028 0.00044 -0.00039
Np5 -0.00053 0.00228 -0.00173

Br24 moved by 0.00547 0.00101 -0.01393; energy -104.983558
K1 0.00561 -0.00459 -0.00381
K2 -0.00078 -0.00128 -0.00083
K3 0.00061 0.00123 0.00002
Br1 -0.00014 0.00016 0.00041
Br2 -0.00032 -0.00124 0.00004
Br3 0.00280 -0.00551 0.00526
Br4 -0.00054 -0.00016 -0.00057
Br5 -0.00676 0.01068 -0.00462
Br6 -0.00089 -0.00008 -0.00579
Br7 -0.00022 -0.00066 -0.00158
Br8 0.00055 0.00030 -0.00093
Br9 0.00299 -0.00129 0.00023
Br10 -0.00058 0.00066 -0.00057
Br11 -0.00019 -0.00058 -0.00101
Br12 -0.00016 0.00158 -0.00225
Br13 0.00019 -0.00018 -0.00017
Br14 -0.00040 0.00245 -0.00233
Br15 0.00066 -0.00049 0.00052
Br16 -0.00063 0.00159 -0.00185
Br17 -0.00295 -0.00726 -0.00319
Br18 0.00533 0.00142 -0.00581
Br19 0.00077 0.00006 -0.00047
Br20 0.00021 -0.00025 -0.00002
Br21 -0.00078 0.00010 -0.00017
Br22 0.00074 -0.00018 -0.00012
Br23 -0.00503 -0.00149 0.00222
Br24 0.01098 0.00262 0.07084
Br25 0.00012 0.00067 -0.00004
Br26 0.00008 -0.00065 0.00007
Br27 0.00004 0.00070 -0.00086
Br28 0.00015 0.00043 -0.00041
Np1 0.00115 -0.00016 0.00079
Np2 -0.00068 -0.00082 0.00348
Np3 -0.01036 0.00209 -0.04957
Np4 -0.00104 0.00150 -0.00178
Np5 -0.00055 -0.00128 0.00482

Br25 moved by 0.01497 0.00015 0.00100; energy -104.983809
K1 0.00099 -0.00072 0.00023
K2 0.00182 0.00053 -0.00077
K3 0.00052 0.00056 -0.00008
Br1 -0.00001 -0.00007 0.00006
Br2 0.00088 0.00624 0.00200
Br3 -0.00043 0.00012 -0.00025
Br4 -0.00066 -0.00115 0.00326
Br5 0.00030 -0.00019 0.00062
Br6 -0.00030 -0.00004 -0.00055
Br7 -0.00045 -0.00027 -0.00141
Br8 0.00087 0.00003 -0.00047
Br9 0.00127 -0.00226 -0.00356
Br10 -0.00053 0.00102 0.00080
Br11 0.00002 -0.00019 -0.00022
Br12 -0.00025 0.00014 0.00006
Br13 -0.00020 0.00001 0.00020
Br14 0.00005 -0.00034 0.00027
Br15 0.00850 0.00114 -0.00468
Br16 0.00128 -0.00062 -0.00042
Br17 -0.00091 -0.00035 -0.00064
Br18 0.00115 0.00087 0.00062
Br19 -0.00065 -0.00083 0.00023
Br20 0.00088 -0.00009 0.00127
Br21 -0.00054 0.00018 0.00035
Br22 0.00048 0.00006 -0.00025
Br23 -0.00035 -0.00036 0.00020
Br24 -0.00026 0.00132 0.00034
Br25 -0.02789 -0.01002 -0.00585
Br26 -0.00117 -0.00084 0.00045
Br27 0.00501 -0.00746 0.00152
Br28 0.00011 0.00010 -0.00019
Np1 0.00592 0.00510 -0.00157
Np2 -0.00183 0.00032 0.00118
Np3 -0.00068 -0.00021 -0.00047
Np4 0.00737 0.00648 0.00660
Np5 -0.00037 0.00189 0.00110

Br25 moved by -0.01497 -0.00015 -0.00100; energy -104.983803
K1 0.00110 -0.00108 0.00021
K2 -0.00138 -0.00136 0.00049
K3 -0.00010 0.00054 -0.00007
Br1 -0.00032 0.00015 0.00077
Br2 -0.00004 -0.00629 0.00007
Br3 -0.00002 -0.00013 0.00003
Br4 -0.00014 0.00143 -0.00363
Br5 0.00035 -0.00021 0.00044
Br6 -0.00037 0.00034 -0.00107
Br7 0.00022 -0.00075 -0.00048
Br8 -0.00015 0.00061 -0.00157
Br9 0.00001 0.00092 0.00446
Br10 -0.00053 0.00017 -0.00223
Br11 0.00009 0.00001 -0.00017
Br12 -0.00078 0.00060 -0.00020
Br13 0.00165 -0.00096 -0.00046
Br14 0.00001 -0.00025 -0.00035
Br15 -0.00723 -0.00223 0.00616
Br16 -0.00076 0.00103 -0.00026
Br17 -0.00107 -0.00037 -0.00063
Br18 0.00088 0.00081 0.00053
Br19 -0.00005 -0.00201 0.00030
Br20 -0.00065 -0.00021 -0.00144
Br21 -0.00076 0.00012 -0.00010
Br22 0.00068 0.00003 -0.00008
Br23 -0.00019 -0.00033 0.00019
Br24 -0.00053 0.00123 0.00003
Br25 0.02807 0.01144 0.00625
Br26 0.00119 0.00155 -0.00071
Br27 -0.00421 0.00775 -0.00266
Br28 -0.00077 -0.00002 -0.00021
Np1 -0.00521 -0.00489 0.00006
Np2 0.00003 -0.00204 0.00260
Np3 -0.00034 -0.00014 0.00045
Np4 -0.00796 -0.00445 -0.00871
Np5 -0.00071 -0.00088 0.00196

Br25 moved by -0.00408 0.01440 0.00102; energy -104.983540
K1 0.00147 -0.00108 0.00038
K2 -0.00103 -0.00129 0.00045
K3 -0.00013 0.00088 0.00006
Br1 0.00197 0.00183 -0.00328
Br2 0.00470 0.00744 0.00454
Br3 -0.00048 0.00017 -0.00006
Br4 -0.00125 -0.00279 -0.00141
Br5 0.00047 -0.00034 0.00050
Br6 -0.00033 0.00066 -0.00121
Br7 -0.00069 0.00071 -0.00035
Br8 0.00091 -0.00003 -0.00053
Br9 -0.00075 -0.00116 0.00200
Br10 -0.00068 0.00067 0.00070
Br11 0.00007 -0.00003 -0.00033
Br12 -0.00029 0.00031 0.00019
Br13 -0.00009 0.00069 -0.00024
Br14 -0.00003 -0.00005 -0.00037
Br15 0.00133 -0.00229 0.00078
Br16 -0.00218 0.00095 0.00021
Br17 -0.00088 -0.00028 -0.00083
Br18 0.00102 0.00091 0.00053
Br19 -0.00041 -0.00153 0.00027
Br20 0.00085 -0.00102 -0.00068
Br21 -0.00043 -0.00011 0.00010
Br22 0.00045 -0.00002 -0.00002
Br23 -0.00007 -0.00022 0.00012
Br24 -0.00032 0.00141 0.00030
Br25 -0.00191 -0.06743 -0.00149
Br26 -0.00035 0.00156 -0.00829
Br27 -0.00665 0.00795 -0.00292
Br28 -0.00054 0.00016 -0.00019
Np1 0.00331 0.03431 -0.01319
Np2 -0.00036 0.00028 0.00103
Np3 -0.00077 -0.00068 0.00004
Np4 0.00360 0.02165 0.02180
Np5 0.00047 -0.00204 0.00137

Br25 moved by 0.00408 -0.01440 -0.00102; energy -104.983514
K1 0.00061 -0.00072 0.00006
K2 0.00139 0.00041 -0.00067
K3 0.00056 0.00023 -0.00023
Br1 -0.00234 -0.00181 0.00420
Br2 -0.00402 -0.00761 -0.00256
Br3 0.00004 -0.00019 -0.00016
Br4 0.00048 0.00310 0.00101
Br5 0.00019 -0.00005 0.00057
Br6 -0.00034 -0.00036 -0.00041
Br7 0.00045 -0.00169 -0.00154
Br8 -0.00019 0.00066 -0.00150
Br9 0.00198 -0.00014 -0.00100
Br10 -0.00037 0.00053 -0.00211
Br11 0.00004 -0.00014 -0.00006
Br12 -0.00075 0.00043 -0.00033
Br13 0.00155 -0.00166 -0.00002
Br14 0.00010 -0.00055 0.00029
Br15 0.00017 0.00128 0.00049
Br16 0.00266 -0.00054 -0.00089
Br17 -0.00110 -0.00045 -0.00043
Br18 0.00100 0.00077 0.00062
Br19 -0.00030 -0.00129 0.00026
Br20 -0.00058 0.00073 0.00056
Br21 -0.00088 0.00041 0.00014
Br22 0.00070 0.00011 -0.00031
Br23 -0.00048 -0.00046 0.00027
Br24 -0.00047 0.00115 0.00008
Br25 0.00277 0.07033 0.00143
Br26 0.00038 -0.00086 0.00790
Br27 0.00758 -0.00767 0.00182
Br28 -0.00012 -0.00008 -0.00021
Np1 -0.00303 -0.03550 0.01285
Np2 -0.00140 -0.00197 0.00273
Np3 -0.00024 0.00034 -0.00007
Np4 -0.00452 -0.01966 -0.02449
Np5 -0.00155 0.00303 0.00169

Br25 moved by -0.00547 -0.00101 0.01393; energy -104.983437
K1 0.00045 -0.00029 0.00015
K2 -0.00099 -0.00101 0.00151
K3 0.00111 0.00039 -0.00173
Br1 -0.00336 -0.00243 0.00538
Br2 0.00069 0.00091 -0.00516
Br3 0.00091 -0.00070 -0.00027
Br4 0.00297 -0.00084 0.00993
Br5 0.00025 -0.00025 0.00098
Br6 -0.00019 -0.00017 -0.00031
Br7 -0.00021 -0.00078 -0.00192
Br8 0.00059 -0.00014 -0.00045
Br9 -0.00660 0.00129 0.00671
Br10 -0.00011 0.00158 0.00494
Br11 0.00005 0.00010 0.00049
Br12 -0.00070 0.00047 -0.00013
Br13 0.00259 -0.00304 -0.00074
Br14 0.00015 -0.00058 0.00063
Br15 -0.01193 -0.00131 0.00593
Br16 0.00025 0.00040 -0.00082
Br17 -0.00099 -0.00049 -0.00029
Br18 0.00116 0.00085 0.00082
Br19 -0.00091 0.00047 0.00106
Br20 0.00379 -0.00124 0.00011
Br21 -0.00068 0.00003 -0.00070
Br22 -0.00056 0.00014 -0.00010
Br23 -0.00070 -0.00054 0.00039
Br24 -0.00074 0.00179 0.00033
Br25 0.01094 0.01448 -0.07819
Br26 0.00073 -0.00605 0.01072
Br27 0.00243 -0.00068 -0.00164
Br28 0.00002 -0.00001 -0.00020
Np1 -0.00053 -0.01076 0.01196
Np2 0.00152 -0.00310 0.00254
Np3 -0.00037 0.00009 -0.00150
Np4 0.00155 0.00956 0.02807
Np5 -0.00262 0.00196 0.00146

Br25 moved by 0.00547 0.00101 -0.01393; energy -104.983429
K1 0.00163 -0.00152 0.00029
K2 0.00144 0.00018 -0.00178
K3 -0.00069 0.00071 0.00158
Br1 0.00300 0.00249 -0.00449
Br2 0.00015 -0.00084 0.00725
Br3 -0.00137 0.00069 0.00004
Br4 -0.00366 0.00106 -0.01003
Br5 0.00041 -0.00014 0.00008
Br6 -0.00048 0.00047 -0.00132
Br7 0.00001 -0.00026 0.00004
Br8 0.00010 0.00079 -0.00161
Br9 0.00802 -0.00268 -0.00589
Br10 -0.00094 -0.00039 -0.00642
Br11 0.00006 -0.00028 -0.00089
Br12 -0.00034 0.00028 -0.00002
Br13 -0.00108 0.00203 0.00046
Br14 -0.00009 -0.00002 -0.00072
Br15 0.01309 0.00021 -0.00450
Br16 0.00034 -0.00003 0.00013
Br17 -0.00099 -0.00023 -0.00097
Br18 0.00086 0.00083 0.00033
Br19 0.00023 -0.00333 -0.00053
Br20 -0.00360 0.00097 -0.00022
Br21 -0.00064 0.00027 0.00093
Br22 0.00172 -0.00005 -0.00024
Br23 0.00015 -0.00015 0.00000
Br24 -0.00005 0.00075 0.00005
Br25 -0.00998 -0.01125 0.08011
Br26 -0.00075 0.00699 -0.01133
Br27 -0.00175 0.00123 0.00043
Br28 -0.00069 0.00008 -0.00021
Np1 0.00107 0.00984 -0.01281
Np2 -0.00330 0.00135 0.00127
Np3 -0.00064 -0.00043 0.00149
Np4 -0.00278 -0.00855 -0.03213
Np5 0.00151 -0.00097 0.00161

Br26 moved by 0.01497 0.00015 0.00100; energy -104.983670
K1 0.01901 -0.00548 0.00125
K2 0.00114 -0.00075 0.00021
K3 0.00404 -0.00054 -0.00369
Br1 -0.00017 0.00004 0.00035
Br2 0.00039 0.00016 0.00021
Br3 -0.00198 0.00067 0.00020
Br4 -0.00024 0.00003 -0.00038
Br5 0.00075 0.00001 0.00033
Br6 -0.00031 0.00024 -0.00098
Br7 -0.00031 -0.00012 -0.00082
Br8 0.00062 0.00020 -0.00086
Br9 0.00682 -0.01129 0.00142
Br10 -0.00088 0.00147 0.00002
Br11 -0.00035 -0.00025 0.00007
Br12 -0.00025 0.00021 0.00012
Br13 0.00061 -0.00051 -0.00018
Br14 0.00008 -0.00019 -0.00020
Br15 0.00043 -0.00042 0.00057
Br16 0.00087 0.00040 -0.00089
Br17 -0.00066 -0.00042 -0.00052
Br18 0.00166 0.00073 0.00059
Br19 -0.00062 -0.00069 0.00085
Br20 0.00508 0.00707 -0.00123
Br21 -0.00046 0.00014 0.00030
Br22 0.00022 0.00004 -0.00029
Br23 0.00489 0.00679 -0.00168
Br24 0.00035 0.00058 0.00035
Br25 -0.00103 -0.00058 0.00115
Br26 -0.04673 -0.00419 0.00278
Br27 0.00029 0.00026 -0.00062
Br28 -0.00019 0.00006 -0.00020
Np1 0.00051 0.00040 -0.00015
Np2 -0.00125 -0.00102 0.00208
Np3 -0.00265 -0.00017 0.00028
Np4 0.01088 0.00670 -0.00207
Np5 -0.00060 0.00044 0.00163

Br26 moved by -0.01497 -0.00015 -0.00100; energy -104.983667
K1 -0.01787 0.00401 -0.00088
K2 -0.00069 -0.00018 -0.00033
K3 -0.00346 0.00161 0.00335
Br1 -0.00018 0.00001 0.00052
Br2 0.00044 -0.00012 0.00181
Br3 0.00150 -0.00068 -0.00042
Br4 -0.00054 0.00026 -0.00002
Br5 -0.00010 -0.00043 0.00074
Br6 -0.00036 0.00006 -0.00065
Br7 0.00005 -0.00091 -0.00106
Br8 0.00010 0.00044 -0.00118
Br9 -0.00546 0.00974 -0.00043
Br10 -0.00017 -0.00025 -0.00145
Br11 0.00046 0.00006 -0.00045
Br12 -0.00078 0.00052 -0.00027
Br13 0.00085 -0.00046 -0.00009
Br14 -0.00003 -0.00040 0.00010
Br15 0.00104 -0.00061 0.00075
Br16 -0.00032 -0.00003 0.00021
Br17 -0.00132 -0.00030 -0.00073
Br18 0.00037 0.00097 0.00057
Br19 -0.00008 -0.00214 -0.00030
Br20 -0.00498 -0.00754 0.00113
Br21 -0.00085 0.00015 -0.00006
Br22 0.00092 0.00004 -0.00004
Br23 -0.00536 -0.00732 0.00204
Br24 -0.00114 0.00195 0.00003
Br25 0.00138 0.00210 -0.00075
Br26 0.04740 0.00439 -0.00281
Br27 0.00042 0.00022 -0.00056
Br28 -0.00047 0.00002 -0.00020
Np1 0.00010 -0.00039 -0.00124
Np2 -0.00051 -0.00069 0.00168
Np3 0.00162 -0.00019 -0.00029
Np4 -0.01152 -0.00447 -0.00016
Np5 -0.00049 0.00055 0.00143

Br26 moved by -0.00408 0.01440 0.00102; energy -104.983246
K1 -0.00730 0.00160 -0.00055
K2 -0.00165 0.00057 -0.00139
K3 -0.00368 0.00265 0.00336
Br1 -0.00011 0.00012 0.00041
Br2 0.00163 0.00322 -0.00406
Br3 0.00140 -0.00058 -0.00053
Br4 -0.00044 -0.00004 -0.00062
Br5 0.00044 -0.00073 0.00142
Br6 -0.00034 0.00039 -0.00141
Br7 -0.00122 0.00170 -0.00012
Br8 0.00164 -0.00049 0.00045
Br9 -0.01180 0.00743 0.00031
Br10 -0.00015 0.00526 0.00391
Br11 -0.00043 -0.00064 -0.00425
Br12 -0.00085 0.00033 -0.00003
Br13 -0.00001 -0.00005 -0.00022
Br14 -0.00001 0.00025 -0.00037
Br15 0.00160 -0.00136 0.00062
Br16 -0.00065 -0.00047 0.00040
Br17 -0.00107 -0.00122 -0.00059
Br18 0.00115 0.00128 0.00054
Br19 -0.00123 0.00101 0.00215
Br20 0.00596 -0.00167 0.00046
Br21 -0.00081 -0.00053 -0.00083
Br22 -0.00002 0.00000 -0.00041
Br23 0.00810 0.00627 -0.00176
Br24 -0.00111 0.00259 0.00106
Br25 -0.00021 0.00185 -0.00598
Br26 0.00909 -0.10569 0.01753
Br27 0.00000 0.00082 -0.00073
Br28 0.00004 0.00025 -0.00023
Np1 0.00105 -0.00024 0.00162
Np2 0.00080 0.00258 0.00365
Np3 -0.00366 -0.00072 -0.00083
Np4 0.00394 0.07536 -0.01427
Np5 -0.00011 -0.00108 0.00130

Br26 moved by 0.00408 -0.01440 -0.00102; energy -104.983215
K1 0.00912 -0.00341 0.00096
K2 0.00204 -0.00147 0.00120
K3 0.00418 -0.00153 -0.00360
Br1 -0.00024 -0.00007 0.00046
Br2 -0.00082 -0.00326 0.00620
Br3 -0.00188 0.00057 0.00032
Br4 -0.00035 0.00034 0.00023
Br5 0.00022 0.00032 -0.00036
Br6 -0.00033 -0.00010 -0.00022
Br7 0.00099 -0.00271 -0.00173
Br8 -0.00093 0.00116 -0.00250
Br9 0.01339 -0.00894 0.00068
Br10 -0.00091 -0.00414 -0.00545
Br11 0.00054 0.00045 0.00388
Br12 -0.00019 0.00041 -0.00012
Br13 0.00147 -0.00093 -0.00005
Br14 0.00007 -0.00084 0.00027
Br15 -0.00013 0.00034 0.00070
Br16 0.00120 0.00083 -0.00107
Br17 -0.00092 0.00048 -0.00066
Br18 0.00088 0.00040 0.00061
Br19 0.00055 -0.00389 -0.00162
Br20 -0.00576 0.00145 -0.00060
Br21 -0.00050 0.00083 0.00108
Br22 0.00118 0.00009 0.00008
Br23 -0.00852 -0.00689 0.00213
Br24 0.00032 -0.00005 -0.00068
Br25 0.00057 -0.00029 0.00646
Br26 -0.00835 0.11104 -0.01874
Br27 0.00070 -0.00033 -0.00045
Br28 -0.00070 -0.00017 -0.00017
Np1 -0.00045 0.00021 -0.00305
Np2 -0.00258 -0.00430 0.00009
Np3 0.00267 0.00041 0.00081
Np4 -0.00549 -0.07798 0.01313
Np5 -0.00098 0.00208 0.00176

Br26 moved by -0.00547 -0.00101 0.01393; energy -104.983750
K1 -0.00445 0.00032 -0.00085
K2 0.00071 -0.00066 0.00086
K3 -0.00435 0.00167 0.00474
Br1 -0.00055 -0.00038 0.00107
Br2 0.00001 -0.00012 0.00188
Br3 0.00022 -0.00024 -0.00026
Br4 -0.00027 0.00068 0.00064
Br5 0.00006 -0.00018 0.00047
Br6 -0.00032 -0.00008 -0.00047
Br7 -0.00005 0.00014 -0.00022
Br8 0.00018 0.00043 -0.00125
Br9 0.00054 0.00254 -0.00157
Br10 0.00033 0.00450 -0.00026
Br11 0.00051 -0.00112 0.00491
Br12 -0.00041 0.00037 0.00003
Br13 0.00102 -0.00086 -0.00012
Br14 0.00005 -0.00044 0.00035
Br15 0.00004 0.00004 0.00084
Br16 -0.00041 -0.00001 0.00033
Br17 -0.00112 -0.00016 -0.00073
Br18 0.00079 0.00085 0.00055
Br19 0.00057 -0.00355 -0.00026
Br20 -0.00329 -0.00275 -0.00108
Br21 -0.00060 0.00034 0.00046
Br22 0.00014 -0.00003 -0.00037
Br23 -0.00478 -0.00557 0.00074
Br24 -0.00052 0.00131 -0.00012
Br25 0.00062 -0.00780 0.01114
Br26 0.02139 0.03036 -0.02775
Br27 0.00078 -0.00009 -0.00059
Br28 -0.00028 0.00001 -0.00017
Np1 0.00074 0.00207 -0.00302
Np2 -0.00079 -0.00191 -0.00021
Np3 0.00098 -0.00009 -0.00002
Np4 -0.00673 -0.02051 0.00927
Np5 -0.00085 0.00106 0.00099

Br26 moved by 0.00547 0.00101 -0.01393; energy -104.983752
K1 0.00657 -0.00212 0.00123
K2 -0.00033 -0.00024 -0.00110
K3 0.00513 -0.00064 -0.00524
Br1 0.00019 0.00043 -0.00019
Br2 0.00082 0.00017 0.00014
Br3 -0.00067 0.00022 0.00004
Br4 -0.00051 -0.00038 -0.00102
Br5 0.00059 -0.00021 0.00059
Br6 -0.00035 0.00038 -0.00115
Br7 -0.00017 -0.00115 -0.00165
Br8 0.00053 0.00021 -0.00080
Br9 0.00064 -0.00381 0.00256
Br10 -0.00139 -0.00336 -0.00119
Br11 -0.00042 0.00100 -0.00547
Br12 -0.00063 0.00037 -0.00018
Br13 0.00045 -0.00012 -0.00015
Br14 0.00001 -0.00015 -0.00043
Br15 0.00142 -0.00106 0.00047
Br16 0.00096 0.00039 -0.00101
Br17 -0.00085 -0.00057 -0.00053
Br18 0.00124 0.00083 0.00060
Br19 -0.00128 0.00072 0.00079
Br20 0.00353 0.00245 0.00092
Br21 -0.00071 -0.00005 -0.00022
Br22 0.00102 0.00011 0.00004
Br23 0.00428 0.00495 -0.00033
Br24 -0.00027 0.00125 0.00050
Br25 -0.00021 0.00905 -0.01038
Br26 -0.02186 -0.02947 0.02792
Br27 -0.00007 0.00057 -0.00059
Br28 -0.00038 0.00007 -0.00023
Np1 -0.00012 -0.00203 0.00162
Np2 -0.00099 0.00021 0.00401
Np3 -0.00200 -0.00025 0.00000
Np4 0.00609 0.02237 -0.01168
Np5 -0.00025 -0.00005 0.00208

Br27 moved by 0.01497 0.00015 0.00100; energy -104.983562
K1 0.00089 -0.00066 0.00012
K2 0.00033 0.00006 -0.00016
K3 0.00015 0.00120 0.00028
Br1 0.00086 0.00333 -0.00461
Br2 0.00247 0.00026 0.00370
Br3 0.00027 -0.00010 -0.00019
Br4 0.00002 -0.00296 -0.00477
Br5 -0.00004 -0.00013 0.00070
Br6 -0.00070 -0.00381 0.00185
Br7 -0.00096 -0.00159 -0.00454
Br8 0.00214 -0.00074 0.00040
Br9 -0.00013 -0.00075 0.00070
Br10 -0.00083 0.00093 -0.00049
Br11 0.00020 -0.00014 -0.00022
Br12 0.00009 -0.00023 0.00006
Br13 -0.00021 0.01005 -0.00292
Br14 0.00001 -0.00138 0.00310
Br15 0.00576 -0.00399 0.00070
Br16 0.00056 0.00006 -0.00023
Br17 -0.00091 -0.00122 -0.00042
Br18 0.00126 0.00071 0.00072
Br19 -0.00113 -0.00095 0.00010
Br20 0.00053 -0.00036 0.00021
Br21 0.00403 0.00466 -0.00047
Br22 0.00115 0.00032 -0.00034
Br23 -0.00069 -0.00055 0.00031
Br24 -0.00027 0.00127 0.00058
Br25 0.00465 -0.00563 0.00366
Br26 -0.00008 -0.00005 0.00024
Br27 -0.06170 0.00762 0.00946
Br28 0.00600 -0.00384 0.00109
Np1 0.02892 -0.00256 -0.00649
Np2 -0.00304 0.00032 0.00110
Np3 -0.00086 0.00155 -0.00216
Np4 0.00027 0.00129 -0.00446
Np5 0.01096 -0.00189 0.00333

Br27 moved by -0.01497 -0.00015 -0.00100; energy -104.983542
K1 0.00120 -0.00115 0.00032
K2 0.00003 -0.00097 -0.00007
K3 0.00027 -0.00010 -0.00044
Br1 -0.00125 -0.00333 0.00558
Br2 -0.00174 -0.00026 -0.00169
Br3 -0.00072 0.00008 -0.00004
Br4 -0.00074 0.00329 0.00444
Br5 0.00070 -0.00027 0.00036
Br6 0.00004 0.00415 -0.00350
Br7 0.00074 0.00056 0.00268
Br8 -0.00143 0.00139 -0.00243
Br9 0.00140 -0.00058 0.00030
Br10 -0.00022 0.00025 -0.00096
Br11 -0.00009 -0.00004 -0.00017
Br12 -0.00114 0.00097 -0.00020
Br13 0.00167 -0.01114 0.00268
Br14 0.00004 0.00081 -0.00320
Br15 -0.00438 0.00303 0.00061
Br16 -0.00001 0.00031 -0.00046
Br17 -0.00107 0.00050 -0.00085
Br18 0.00075 0.00097 0.00043
Br19 0.00043 -0.00188 0.00042
Br20 -0.00029 0.00008 -0.00034
Br21 -0.00524 -0.00424 0.00066
Br22 0.00000 -0.00023 0.00001
Br23 0.00015 -0.00013 0.00008
Br24 -0.00052 0.00128 -0.00021
Br25 -0.00437 0.00726 -0.00327
Br26 0.00010 0.00078 -0.00054
Br27 0.06462 -0.00735 -0.01159
Br28 -0.00650 0.00376 -0.00144
Np1 -0.03056 0.00275 0.00592
Np2 0.00130 -0.00204 0.00269
Np3 -0.00014 -0.00191 0.00216
Np4 -0.00104 0.00065 0.00231
Np5 -0.01205 0.00283 -0.00026

Br27 moved by -0.00408 0.01440 0.00102; energy -104.983271
K1 0.00120 -0.00130 0.00037
K2 0.00003 -0.00146 -0.00001
K3 0.00039 -0.00050 -0.00021
Br1 -0.00088 -0.00318 0.00461
Br2 -0.00114 -0.00066 -0.00049
Br3 -0.00079 0.00023 -0.00006
Br4 -0.00467 0.00455 0.00722
Br5 0.00046 -0.00003 0.00008
Br6 0.00044 0.00747 -0.00600
Br7 0.00085 0.00086 0.00441
Br8 -0.00149 0.00277 -0.00156
Br9 0.00083 0.00007 -0.00118
Br10 -0.00041 0.00034 -0.00109
Br11 0.00019 0.00053 0.00020
Br12 -0.00121 0.00097 -0.00020
Br13 0.01319 0.00458 -0.00312
Br14 -0.00016 -0.00007 -0.00454
Br15 -0.00259 0.00179 0.00061
Br16 0.00022 0.00063 -0.00040
Br17 -0.00110 0.00089 -0.00110
Br18 0.00066 0.00096 0.00035
Br19 0.00068 -0.00221 0.00049
Br20 -0.00045 0.00004 -0.00035
Br21 0.00282 0.00261 -0.00016
Br22 0.00007 -0.00019 -0.00004
Br23 0.00014 -0.00009 -0.00003
Br24 -0.00039 0.00105 -0.00037
Br25 -0.00818 0.00848 -0.00416
Br26 0.00006 0.00107 -0.00054
Br27 0.02456 -0.09803 0.02262
Br28 -0.00654 -0.00022 -0.00026
Np1 0.00137 0.01023 -0.00487
Np2 0.00045 -0.00289 0.00101
Np3 0.00021 -0.00186 0.00373
Np4 0.00102 0.00134 0.00343
Np5 -0.01985 0.06133 -0.01844

Br27 moved by 0.00408 -0.01440 -0.00102; energy -104.983249
K1 0.00089 -0.00051 0.00007
K2 0.00034 0.00057 -0.00022
K3 0.00004 0.00161 0.00005
Br1 0.00054 0.00323 -0.00373
Br2 0.00198 0.00066 0.00257
Br3 0.00034 -0.00025 -0.00016
Br4 0.00382 -0.00423 -0.00747
Br5 0.00020 -0.00037 0.00098
Br6 -0.00112 -0.00729 0.00445
Br7 -0.00109 -0.00190 -0.00636
Br8 0.00223 -0.00216 -0.00048
Br9 0.00042 -0.00140 0.00215
Br10 -0.00065 0.00084 -0.00036
Br11 -0.00008 -0.00071 -0.00059
Br12 0.00018 -0.00023 0.00005
Br13 -0.01192 -0.00559 0.00290
Br14 0.00021 -0.00048 0.00449
Br15 0.00410 -0.00283 0.00070
Br16 0.00033 -0.00026 -0.00028
Br17 -0.00088 -0.00163 -0.00016
Br18 0.00137 0.00072 0.00081
Br19 -0.00139 -0.00061 0.00003
Br20 0.00070 -0.00032 0.00022
Br21 -0.00409 -0.00233 0.00038
Br22 0.00109 0.00028 -0.00029
Br23 -0.00068 -0.00059 0.00043
Br24 -0.00040 0.00149 0.00075
Br25 0.00826 -0.00679 0.00453
Br26 -0.00004 -0.00035 0.00025
Br27 -0.02446 0.10236 -0.02553
Br28 0.00603 0.00030 -0.00013
Np1 -0.00109 -0.01013 0.00351
Np2 -0.00223 0.00120 0.00277
Np3 -0.00122 0.00151 -0.00379
Np4 -0.00176 0.00063 -0.00561
Np5 0.02003 -0.06434 0.02305

Br27 moved by -0.00547 -0.00101 0.01393; energy -104.983669
K1 0.00097 -0.00098 0.00013
K2 0.00016 -0.00030 -0.00028
K3 0.00045 0.00040 -0.00042
Br1 -0.00084 -0.00118 0.00285
Br2 0.00117 0.00009 -0.00056
Br3 -0.00023 -0.00013 0.00002
Br4 -0.00351 0.00479 0.00524
Br5 0.00052 -0.00029 0.00067
Br6 -0.00039 0.00026 -0.00074
Br7 -0.00004 -0.00018 -0.00160
Br8 0.00066 0.00133 0.00018
Br9 0.00088 -0.00217 0.00331
Br10 -0.00033 0.00036 -0.00072
Br11 -0.00012 -0.00021 -0.00040
Br12 -0.00071 0.00044 -0.00015
Br13 -0.00197 -0.00760 -0.00074
Br14 0.00113 -0.00294 0.00207
Br15 -0.00257 0.00173 0.00068
Br16 0.00010 0.00005 -0.00043
Br17 -0.00095 -0.00038 -0.00050
Br18 0.00122 0.00084 0.00053
Br19 -0.00053 -0.00113 -0.00011
Br20 0.00012 -0.00010 -0.00011
Br21 -0.00445 -0.00343 -0.00044
Br22 0.00020 0.00004 -0.00006
Br23 -0.00035 -0.00036 0.00022
Br24 -0.00041 0.00138 0.00037
Br25 0.00107 0.00094 -0.00119
Br26 0.00001 0.00034 -0.00029
Br27 0.03511 0.03313 -0.03343
Br28 -0.00144 0.00192 -0.00140
Np1 -0.02434 -0.00136 0.01142
Np2 0.00058 -0.00086 0.00339
Np3 -0.00069 0.00039 -0.00063
Np4 -0.00154 0.00136 -0.00122
Np5 0.00101 -0.02609 0.01430

Br27 moved by 0.00547 0.00101 -0.01393; energy -104.983691
K1 0.00111 -0.00083 0.00031
K2 0.00020 -0.00061 0.00004
K3 -0.00003 0.00070 0.00027
Br1 0.00048 0.00123 -0.00198
Br2 -0.00035 -0.00008 0.00261
Br3 -0.00021 0.00012 -0.00025
Br4 0.00264 -0.00436 -0.00548
Br5 0.00013 -0.00011 0.00039
Br6 -0.00028 0.00010 -0.00092
Br7 -0.00018 -0.00084 -0.00026
Br8 0.00003 -0.00070 -0.00226
Br9 0.00035 0.00091 -0.00245
Br10 -0.00073 0.00082 -0.00073
Br11 0.00022 0.00004 0.00002
Br12 -0.00034 0.00031 0.00001
Br13 0.00344 0.00657 0.00042
Br14 -0.00104 0.00229 -0.00210
Br15 0.00401 -0.00274 0.00064
Br16 0.00047 0.00032 -0.00025
Br17 -0.00103 -0.00034 -0.00077
Br18 0.00080 0.00084 0.00061
Br19 -0.00016 -0.00172 0.00064
Br20 0.00012 -0.00018 -0.00002
Br21 0.00319 0.00379 0.00072
Br22 0.00095 0.00004 -0.00026
Br23 -0.00019 -0.00032 0.00017
Br24 -0.00038 0.00116 0.00000
Br25 -0.00067 0.00052 0.00167
Br26 0.00001 0.00040 0.00000
Br27 -0.03332 -0.03289 0.03230
Br28 0.00075 -0.00185 0.00102
Np1 0.02378 0.00146 -0.01264
Np2 -0.00235 -0.00087 0.00035
Np3 -0.00031 -0.00074 0.00065
Np4 0.00083 0.00056 -0.00094
Np5 -0.00197 0.02708 -0.01153

Br28 moved by 0.01497 0.00015 0.00100; energy -104.982977
K1 0.00088 -0.00090 0.00016
K2 0.00086 -0.00050 0.00022
K3 -0.00024 0.00014 -0.00007
Br1 0.00074 0.00000 -0.00041
Br2 0.00129 0.00037 0.00171
Br3 0.00026 -0.00027 -0.00029
Br4 -0.00015 0.00002 -0.00042
Br5 0.00073 -0.00074 -0.00025
Br6 -0.00151 0.00484 -0.00534
Br7 0.00098 0.00291 0.00547
Br8 -0.00161 0.00166 -0.00244
Br9 0.00052 -0.00062 0.00063
Br10 -0.00051 0.00014 -0.00043
Br11 0.00045 0.00045 0.00045
Br12 0.00074 -0.00199 0.00043
Br13 0.01202 -0.00230 0.00047
Br14 0.00067 0.00018 -0.00705
Br15 0.00215 -0.00071 0.00091
Br16 0.00102 0.00082 -0.00079
Br17 -0.00130 -0.00023 -0.00123
Br18 -0.00109 0.00037 0.00138
Br19 0.00038 -0.00165 0.00021
Br20 0.00042 -0.00021 0.00007
Br21 -0.00068 0.00077 0.00014
Br22 0.00045 0.00029 0.00009
Br23 -0.00046 -0.00030 -0.00010
Br24 -0.00091 0.00148 -0.00051
Br25 0.00060 0.00061 0.00076
Br26 0.00014 0.00078 -0.00001
Br27 0.00660 -0.00455 0.00027
Br28 -0.13759 -0.03420 0.00497
Np1 -0.00550 0.00261 -0.00012
Np2 -0.00276 -0.00192 0.00073
Np3 0.00287 -0.00074 0.00491
Np4 -0.00128 0.00053 -0.00175
Np5 0.12078 0.03296 -0.00279

Br28 moved by -0.01497 -0.00015 -0.00100; energy -104.982948
K1 0.00120 -0.00091 0.00028
K2 -0.00050 -0.00041 -0.00046
K3 0.00066 0.00096 -0.00009
Br1 -0.00109 0.00006 0.00129
Br2 -0.00044 -0.00034 0.00034
Br3 -0.00073 0.00026 0.00007
Br4 -0.00063 0.00028 0.00004
Br5 -0.00006 0.00033 0.00132
Br6 0.00087 -0.00460 0.00378
Br7 -0.00116 -0.00397 -0.00740
Br8 0.00231 -0.00101 0.00039
Br9 0.00074 -0.00069 0.00035
Br10 -0.00053 0.00103 -0.00101
Br11 -0.00035 -0.00062 -0.00085
Br12 -0.00181 0.00275 -0.00057
Br13 -0.01066 0.00135 -0.00074
Br14 -0.00058 -0.00074 0.00703
Br15 -0.00069 -0.00030 0.00041
Br16 -0.00047 -0.00045 0.00011
Br17 -0.00068 -0.00049 -0.00002
Br18 0.00312 0.00132 -0.00026
Br19 -0.00107 -0.00118 0.00032
Br20 -0.00018 -0.00007 -0.00021
Br21 -0.00064 -0.00049 0.00009
Br22 0.00070 -0.00019 -0.00045
Br23 -0.00008 -0.00038 0.00049
Br24 0.00011 0.00107 0.00089
Br25 -0.00022 0.00088 -0.00030
Br26 -0.00012 -0.00005 -0.00028
Br27 -0.00596 0.00510 -0.00148
Br28 0.14478 0.03686 -0.00588
Np1 0.00608 -0.00263 -0.00131
Np2 0.00103 0.00020 0.00307
Np3 -0.00390 0.00037 -0.00495
Np4 0.00053 0.00139 -0.00042
Np5 -0.12961 -0.03455 0.00635

Br28 moved by -0.00408 0.01440 0.00102; energy -104.983940
K1 0.00103 -0.00098 0.00023
K2 0.00020 -0.00065 -0.00024
K3 0.00024 0.00045 -0.00008
Br1 -0.00027 -0.00009 0.00072
Br2 0.00032 0.00012 0.00087
Br3 -0.00010 -0.00008 -0.00005
Br4 -0.00037 0.00030 0.00000
Br5 0.00012 -0.00007 0.00065
Br6 0.00061 -0.00066 -0.00051
Br7 0.00237 -0.00028 0.00048
Br8 -0.00025 0.00121 -0.00177
Br9 0.00060 -0.00066 0.00044
Br10 -0.00061 0.00060 -0.00104
Br11 0.00003 -0.00015 -0.00029
Br12 -0.00251 0.00412 -0.00015
Br13 0.00160 -0.00056 -0.00018
Br14 -0.00124 -0.00155 0.00098
Br15 0.00040 -0.00008 0.00068
Br16 0.00024 0.00013 -0.00027
Br17 -0.00097 -0.00032 -0.00059
Br18 0.00135 0.00154 -0.00062
Br19 0.00000 -0.00186 0.00048
Br20 0.00008 -0.00014 -0.00007
Br21 -0.00070 0.00058 0.00043
Br22 0.00069 -0.00026 -0.00003
Br23 -0.00025 -0.00043 0.00017
Br24 -0.00023 0.00116 0.00000
Br25 0.00013 0.00092 0.00008
Br26 0.00000 0.00047 -0.00018
Br27 -0.00498 0.00026 -0.00049
Br28 0.00418 -0.00985 -0.00167
Np1 0.00167 0.00012 -0.00156
Np2 -0.00021 -0.00166 0.00172
Np3 -0.00132 0.00043 0.00017
Np4 -0.00032 0.00093 -0.00055
Np5 -0.00154 0.00711 0.00221

Br28 moved by 0.00408 -0.01440 -0.00102; energy -104.983936
K1 0.00105 -0.00083 0.00021
K2 0.00017 -0.00025 0.00001
K3 0.00018 0.00065 -0.00008
Br1 -0.00007 0.00014 0.00015
Br2 0.00050 -0.00010 0.00120
Br3 -0.00035 0.00006 -0.00017
Br4 -0.00041 -0.00001 -0.00038
Br5 0.00054 -0.00033 0.00041
Br6 -0.00129 0.00098 -0.00113
Br7 -0.00261 -0.00072 -0.00235
Br8 0.00095 -0.00057 -0.00028
Br9 0.00065 -0.00066 0.00054
Br10 -0.00045 0.00058 -0.00040
Br11 0.00008 -0.00002 -0.00009
Br12 0.00153 -0.00353 0.00000
Br13 -0.00004 -0.00043 -0.00008
Br14 0.00131 0.00095 -0.00109
Br15 0.00107 -0.00094 0.00063
Br16 0.00032 0.00025 -0.00041
Br17 -0.00101 -0.00040 -0.00067
Br18 0.00067 0.00013 0.00179
Br19 -0.00069 -0.00098 0.00004
Br20 0.00017 -0.00014 -0.00006
Br21 -0.00062 -0.00026 -0.00020
Br22 0.00047 0.00035 -0.00030
Br23 -0.00030 -0.00026 0.00022
Br24 -0.00056 0.00138 0.00037
Br25 0.00024 0.00056 0.00039
Br26 0.00003 0.00026 -0.00011
Br27 0.00558 0.00023 -0.00070
Br28 -0.00553 0.00982 0.00133
Np1 -0.00107 -0.00008 0.00012
Np2 -0.00157 -0.00007 0.00204
Np3 0.00031 -0.00078 -0.00016
Np4 -0.00042 0.00100 -0.00163
Np5 0.00114 -0.00588 0.00082

Br28 moved by -0.00547 -0.00101 0.01393; energy -104.983757
K1 0.00100 -0.00082 0.00009
K2 -0.00002 -0.00050 -0.00038
K3 0.00045 0.00081 -0.00008
Br1 -0.00066 0.00005 0.00061
Br2 0.00003 -0.00010 0.00083
Br3 -0.00075 0.00037 -0.00019
Br4 -0.00052 0.00014 -0.00021
Br5 0.00008 -0.00002 0.00246
Br6 -0.00034 -0.00149 0.00072
Br7 0.00298 -0.00071 -0.00254
Br8 0.00054 0.00052 -0.00103
Br9 0.00067 -0.00069 0.00044
Br10 -0.00060 0.00066 -0.00098
Br11 -0.00015 -0.00036 -0.00058
Br12 -0.00106 0.00135 -0.00039
Br13 -0.00460 0.00038 -0.00001
Br14 -0.00395 -0.00185 0.00533
Br15 0.00024 -0.00044 0.00060
Br16 0.00004 -0.00006 -0.00018
Br17 -0.00089 -0.00067 -0.00036
Br18 0.00156 -0.00015 0.00233
Br19 -0.00042 -0.00162 0.00036
Br20 0.00006 -0.00010 -0.00015
Br21 -0.00061 -0.00021 0.00008
Br22 0.00068 -0.00020 -0.00022
Br23 -0.00052 -0.00053 0.00044
Br24 -0.00013 0.00119 0.00071
Br25 0.00004 0.00079 0.00005
Br26 -0.00004 0.00017 -0.00016
Br27 -0.00043 0.00242 -0.00166
Br28 0.05984 0.01540 -0.01295
Np1 0.00246 -0.00131 -0.00061
Np2 -0.00009 -0.00033 0.00262
Np3 -0.00113 0.00106 -0.00325
Np4 -0.00009 0.00122 -0.00089
Np5 -0.05372 -0.01427 0.00913

Br28 moved by 0.00547 0.00101 -0.01393; energy -104.983759
K1 0.00108 -0.00099 0.00036
K2 0.00038 -0.00040 0.00015
K3 -0.00003 0.00029 -0.00008
Br1 0.00031 0.00000 0.00026
Br2 0.00080 0.00012 0.00124
Br3 0.00031 -0.00039 -0.00003
Br4 -0.00026 0.00016 -0.00018
Br5 0.00059 -0.00038 -0.00151
Br6 -0.00033 0.00181 -0.00236
Br7 -0.00320 -0.00032 0.00066
Br8 0.00017 0.00012 -0.00101
Br9 0.00058 -0.00063 0.00054
Br10 -0.00046 0.00052 -0.00046
Br11 0.00026 0.00018 0.00019
Br12 0.00001 -0.00060 0.00025
Br13 0.00612 -0.00136 -0.00024
Br14 0.00386 0.00124 -0.00530
Br15 0.00123 -0.00058 0.00071
Br16 0.00052 0.00043 -0.00050
Br17 -0.00109 -0.00005 -0.00091
Br18 0.00049 0.00180 -0.00114
Br19 -0.00028 -0.00122 0.00017
Br20 0.00019 -0.00018 0.00002
Br21 -0.00070 0.00052 0.00017
Br22 0.00047 0.00028 -0.00011
Br23 -0.00002 -0.00016 -0.00006
Br24 -0.00066 0.00136 -0.00034
Br25 0.00033 0.00069 0.00042
Br26 0.00006 0.00056 -0.00012
Br27 0.00118 -0.00196 0.00048
Br28 -0.05957 -0.01504 0.01297
Np1 -0.00187 0.00134 -0.00082
Np2 -0.00168 -0.00139 0.00114
Np3 0.00009 -0.00139 0.00328
Np4 -0.00065 0.00071 -0.00129
Np5 0.05176 0.01501 -0.00657

Np1 moved by 0.01497 0.00015 0.00100; energy -104.982965
K1 0.00154 -0.00117 0.00066
K2 0.00044 -0.00031 -0.00012
K3 -0.00392 -0.00091 -0.00274
Br1 0.02172 0.01950 -0.02666
Br2 0.01731 0.01519 0.02159
Br3 -0.00077 0.00002 -0.00034
Br4 0.02913 0.03003 0.03412
Br5 0.00136 -0.00057 0.00048
Br6 -0.00047 0.00168 -0.00238
Br7 0.00096 0.00048 0.00321
Br8 -0.00185 0.00238 -0.00257
Br9 0.00238 -0.00083 0.00136
Br10 0.00032 -0.00074 -0.00036
Br11 -0.00012 0.00242 0.00180
Br12 -0.00400 0.00220 -0.00061
Br13 0.01028 -0.00152 0.00011
Br14 -0.00116 0.00245 -0.00295
Br15 0.01755 -0.00238 -0.00081
Br16 0.00097 0.00283 -0.00232
Br17 -0.00102 -0.00131 -0.00142
Br18 -0.00048 0.00097 0.00057
Br19 0.00086 -0.00137 -0.00073
Br20 -0.00024 0.00060 -0.00075
Br21 -0.00394 -0.00160 -0.00353
Br22 0.00007 -0.00042 0.00151
Br23 0.00093 -0.00004 -0.00004
Br24 -0.00113 0.00124 -0.00111
Br25 0.00551 0.00470 0.00264
Br26 0.00021 0.00133 0.00032
Br27 0.03156 0.01065 -0.01354
Br28 -0.00603 -0.00020 -0.00014
Np1 -0.13950 -0.03943 -0.01921
Np2 0.01736 -0.01363 0.00647
Np3 0.00041 -0.00155 0.00401
Np4 -0.00717 -0.00781 0.00028
Np5 0.01092 -0.02274 0.00318

Np1 moved by -0.01497 -0.00015 -0.00100; energy -104.982961
K1 0.00055 -0.00063 -0.00022
K2 -0.00008 -0.00059 -0.00012
K3 0.00435 0.00202 0.00262
Br1 -0.02203 -0.01974 0.02803
Br2 -0.01648 -0.01540 -0.02010
Br3 0.00031 -0.00003 0.00012
Br4 -0.02971 -0.02885 -0.03353
Br5 -0.00069 0.00017 0.00058
Br6 -0.00020 -0.00136 0.00075
Br7 -0.00117 -0.00150 -0.00506
Br8 0.00254 -0.00172 0.00052
Br9 -0.00110 -0.00049 -0.00037
Br10 -0.00133 0.00191 -0.00109
Br11 0.00024 -0.00261 -0.00219
Br12 0.00297 -0.00145 0.00046
Br13 -0.00863 0.00044 -0.00037
Br14 0.00120 -0.00298 0.00284
Br15 -0.01806 0.00252 0.00231
Br16 -0.00040 -0.00248 0.00165
Br17 -0.00096 0.00060 0.00016
Br18 0.00250 0.00072 0.00057
Br19 -0.00154 -0.00147 0.00127
Br20 0.00047 -0.00088 0.00062
Br21 0.00263 0.00186 0.00377
Br22 0.00104 0.00053 -0.00190
Br23 -0.00147 -0.00064 0.00043
Br24 0.00033 0.00131 0.00148
Br25 -0.00522 -0.00350 -0.00201
Br26 -0.00019 -0.00059 -0.00062
Br27 -0.02850 -0.01029 0.01139
Br28 0.00541 0.00031 -0.00025
Np1 0.13950 0.03854 0.01745
Np2 -0.01929 0.01201 -0.00266
Np3 -0.00142 0.00117 -0.00400
Np4 0.00644 0.00972 -0.00238
Np5 -0.01204 0.02349 -0.00015

Np1 moved by -0.00408 0.01440 0.00102; energy -104.982987
K1 0.00072 0.00003 -0.00004
K2 0.00158 0.00151 -0.00086
K3 -0.00145 0.00329 0.00445
Br1 0.01006 0.02264 -0.02349
Br2 0.00920 0.01372 0.00851
Br3 0.00070 -0.00074 -0.00018
Br4 0.02212 0.03889 0.03623
Br5 -0.00010 0.00018 0.00091
Br6 0.00040 -0.00403 0.00182
Br7 0.00014 -0.00266 -0.00593
Br8 0.00145 -0.00003 -0.00060
Br9 -0.00165 0.00048 0.00184
Br10 0.00126 0.00033 -0.00085
Br11 0.00008 -0.00314 -0.00238
Br12 0.00083 -0.00106 -0.00003
Br13 0.00990 0.01851 0.00259
Br14 0.00152 -0.00228 0.00406
Br15 -0.01283 0.00689 0.00345
Br16 0.00015 -0.00268 0.00084
Br17 -0.00102 -0.00316 -0.00034
Br18 0.00128 0.00047 0.00094
Br19 -0.00053 -0.00147 0.00095
Br20 0.00098 0.00067 -0.00025
Br21 0.00146 0.00113 0.00198
Br22 0.00254 0.00168 -0.00173
Br23 -0.00037 -0.00110 0.00044
Br24 -0.00043 0.00110 0.00047
Br25 0.00360 0.03580 -0.00596
Br26 0.00025 0.00003 0.00173
Br27 -0.01084 0.00637 0.00187
Br28 0.00380 0.00088 -0.00050
Np1 0.00190 -0.14159 -0.01791
Np2 -0.01277 0.01113 0.00099
Np3 -0.00143 0.00480 -0.00321
Np4 -0.00472 -0.01416 -0.01176
Np5 -0.02781 0.00769 0.00190

Np1 moved by 0.00408 -0.01440 -0.00102; energy -104.982996
K1 0.00136 -0.00184 0.00048
K2 -0.00121 -0.00240 0.00063
K3 0.00185 -0.00216 -0.00454
Br1 -0.01074 -0.02227 0.02474
Br2 -0.00842 -0.01348 -0.00639
Br3 -0.00115 0.00072 -0.00005
Br4 -0.02197 -0.03797 -0.03536
Br5 0.00076 -0.00057 0.00015
Br6 -0.00108 0.00433 -0.00346
Br7 -0.00034 0.00163 0.00412
Br8 -0.00080 0.00069 -0.00147
Br9 0.00291 -0.00179 -0.00085
Br10 -0.00222 0.00082 -0.00056
Br11 0.00006 0.00301 0.00201
Br12 -0.00187 0.00183 -0.00013
Br13 -0.00798 -0.02150 -0.00307
Br14 -0.00150 0.00171 -0.00419
Br15 0.01289 -0.00721 -0.00201
Br16 0.00045 0.00307 -0.00152
Br17 -0.00097 0.00246 -0.00093
Br18 0.00073 0.00121 0.00021
Br19 -0.00014 -0.00137 -0.00040
Br20 -0.00074 -0.00095 0.00012
Br21 -0.00277 -0.00084 -0.00175
Br22 -0.00145 -0.00155 0.00133
Br23 -0.00019 0.00042 -0.00006
Br24 -0.00036 0.00144 -0.00010
Br25 -0.00295 -0.03304 0.00550
Br26 -0.00023 0.00071 -0.00204
Br27 0.01175 -0.00595 -0.00308
Br28 -0.00449 -0.00081 0.00011
Np1 -0.00162 0.14053 0.01587
Np2 0.01087 -0.01290 0.00281
Np3 0.00045 -0.00517 0.00324
Np4 0.00398 0.01598 0.00951
Np5 0.02710 -0.00668 0.00107

Np1 moved by -0.00547 -0.00101 0.01393; energy -104.982465
K1 0.00150 -0.00159 0.00093
K2 -0.00182 -0.00189 0.00051
K3 -0.00213 0.00511 0.00428
Br1 -0.03867 -0.05009 0.08487
Br2 0.01492 0.01612 0.02811
Br3 -0.00136 0.00082 0.00027
Br4 0.01518 0.02484 0.03508
Br5 0.00148 -0.00119 -0.00007
Br6 -0.00033 -0.00229 0.00077
Br7 -0.00175 -0.00034 -0.00308
Br8 0.00270 -0.00019 -0.00109
Br9 0.00538 -0.00057 -0.00287
Br10 -0.00324 0.00045 -0.00426
Br11 0.00016 -0.00091 -0.00052
Br12 0.00075 -0.00064 0.00084
Br13 -0.00460 -0.00004 0.00493
Br14 -0.00001 0.00028 0.00237
Br15 -0.00310 -0.00070 0.00516
Br16 -0.00152 -0.00120 0.00173
Br17 -0.00116 -0.00092 -0.00101
Br18 0.00189 0.00081 -0.00004
Br19 -0.00072 -0.00400 -0.00085
Br20 -0.00230 0.00191 -0.00219
Br21 0.00152 0.00169 0.00320
Br22 0.00319 -0.00011 0.00022
Br23 -0.00072 -0.00038 -0.00020
Br24 -0.00104 0.00131 -0.00124
Br25 -0.00343 -0.01679 0.01066
Br26 0.00055 0.00267 -0.00240
Br27 -0.01638 -0.01088 0.01323
Br28 0.00216 -0.00061 0.00008
Np1 0.05082 0.02208 -0.20139
Np2 -0.00717 0.00498 -0.00307
Np3 -0.00095 0.00057 0.00213
Np4 -0.00571 -0.00614 0.03015
Np5 -0.00411 0.01793 -0.00525

Np1 moved by 0.00547 0.00101 -0.01393; energy -104.982507
K1 0.00058 -0.00022 -0.00049
K2 0.00219 0.00100 -0.00073
K3 0.00252 -0.00394 -0.00441
Br1 0.03565 0.04678 -0.07898
Br2 -0.01485 -0.01663 -0.02738
Br3 0.00089 -0.00083 -0.00050
Br4 -0.01534 -0.02395 -0.03498
Br5 -0.00081 0.00078 0.00114
Br6 -0.00034 0.00259 -0.00238
Br7 0.00156 -0.00070 0.00125
Br8 -0.00205 0.00080 -0.00094
Br9 -0.00410 -0.00075 0.00384
Br10 0.00238 0.00065 0.00290
Br11 -0.00004 0.00076 0.00016
Br12 -0.00180 0.00141 -0.00100
Br13 0.00595 -0.00086 -0.00505
Br14 0.00006 -0.00085 -0.00245
Br15 0.00445 -0.00029 -0.00384
Br16 0.00211 0.00158 -0.00243
Br17 -0.00082 0.00019 -0.00026
Br18 0.00014 0.00087 0.00119
Br19 0.00007 0.00120 0.00142
Br20 0.00254 -0.00221 0.00207
Br21 -0.00284 -0.00141 -0.00299
Br22 -0.00215 0.00033 -0.00070
Br23 0.00017 -0.00029 0.00059
Br24 0.00024 0.00124 0.00162
Br25 0.00390 0.01929 -0.01074
Br26 -0.00052 -0.00193 0.00212
Br27 0.01817 0.01134 -0.01475
Br28 -0.00280 0.00070 -0.00047
Np1 -0.04839 -0.01999 0.19678
Np2 0.00528 -0.00676 0.00693
Np3 -0.00004 -0.00091 -0.00216
Np4 0.00495 0.00811 -0.03266
Np5 0.00307 -0.01699 0.00828

Np2 moved by 0.01497 0.00015 0.00100; energy -104.982597
K1 -0.00017 -0.00091 -0.00349
K2 0.00395 -0.00064 0.00526
K3 0.00313 0.00002 0.00492
Br1 -0.00052 0.00237 -0.00229
Br2 -0.00052 -0.00003 0.00388
Br3 0.00060 -0.00083 -0.00007
Br4 -0.00370 -0.00156 -0.00252
Br5 -0.00083 0.00095 0.00053
Br6 -0.00080 -0.00029 -0.00065
Br7 0.00042 -0.00073 0.00026
Br8 -0.00137 -0.00100 -0.00065
Br9 -0.00025 -0.00046 0.00057
Br10 -0.00559 0.00411 -0.00104
Br11 0.01624 0.01652 0.02448
Br12 0.06213 -0.04572 0.00779
Br13 -0.00170 -0.00025 -0.00033
Br14 -0.00011 -0.00048 -0.00031
Br15 0.00859 -0.01056 0.00454
Br16 0.04688 0.03173 -0.02962
Br17 -0.00113 0.00007 -0.00120
Br18 -0.00010 0.00048 0.00104
Br19 0.00106 -0.00013 0.00076
Br20 0.00114 0.00025 0.00134
Br21 0.01963 0.01989 0.03189
Br22 0.01857 0.01242 -0.01143
Br23 -0.00153 -0.00048 0.00011
Br24 0.00033 0.00075 0.00011
Br25 -0.00092 0.00078 0.00242
Br26 -0.00036 0.00218 -0.00021
Br27 -0.00192 0.00085 0.00025
Br28 -0.00231 0.00015 -0.00007
Np1 0.01890 -0.00694 -0.00093
Np2 -0.18700 -0.02066 -0.02839
Np3 0.00239 -0.00021 -0.00049
Np4 0.00075 -0.00222 -0.00770
Np5 0.00608 0.00069 0.00120

Np2 moved by -0.01497 -0.00015 -0.00100; energy -104.982614
K1 0.00226 -0.00090 0.00390
K2 -0.00362 -0.00028 -0.00557
K3 -0.00270 0.00107 -0.00502
Br1 0.00013 -0.00233 0.00318
Br2 0.00132 0.00004 -0.00178
Br3 -0.00106 0.00081 -0.00015
Br4 0.00289 0.00186 0.00213
Br5 0.00147 -0.00134 0.00053
Br6 0.00013 0.00057 -0.00098
Br7 -0.00058 -0.00033 -0.00208
Br8 0.00201 0.00164 -0.00143
Br9 0.00153 -0.00085 0.00041
Br10 0.00469 -0.00308 -0.00016
Br11 -0.01632 -0.01644 -0.02454
Br12 -0.06629 0.04937 -0.00831
Br13 0.00314 -0.00075 0.00007
Br14 0.00017 -0.00012 0.00022
Br15 -0.00608 0.00847 -0.00304
Br16 -0.04503 -0.02991 0.02740
Br17 -0.00085 -0.00079 -0.00007
Br18 0.00214 0.00119 0.00009
Br19 -0.00172 -0.00267 -0.00023
Br20 -0.00092 -0.00052 -0.00145
Br21 -0.02087 -0.01991 -0.03226
Br22 -0.01773 -0.01242 0.01128
Br23 0.00100 -0.00020 0.00027
Br24 -0.00110 0.00177 0.00031
Br25 0.00130 0.00073 -0.00193
Br26 0.00039 -0.00144 -0.00007
Br27 0.00263 -0.00037 -0.00143
Br28 0.00167 -0.00007 -0.00034
Np1 -0.01826 0.00696 -0.00053
Np2 0.18629 0.01602 0.03386
Np3 -0.00343 -0.00012 0.00048
Np4 -0.00146 0.00411 0.00534
Np5 -0.00716 0.00033 0.00184

Np2 moved by -0.00408 0.01440 0.00102; energy -104.982725
K1 0.00046 -0.00200 -0.00018
K2 -0.00006 -0.00410 -0.00341
K3 0.00111 -0.00337 -0.00216
Br1 0.00051 -0.00271 0.00259
Br2 0.00110 -0.00028 -0.00095
Br3 0.00036 -0.00073 0.00013
Br4 0.00240 0.00161 0.00172
Br5 -0.00148 0.00161 -0.00026
Br6 -0.00021 -0.00131 -0.00076
Br7 0.00119 -0.00191 -0.00025
Br8 -0.00135 0.00100 -0.00241
Br9 0.00095 -0.00062 0.00017
Br10 -0.00170 0.00356 -0.00313
Br11 0.00950 0.03067 0.03692
Br12 -0.06094 0.05712 -0.00510
Br13 0.00123 -0.00243 -0.00028
Br14 0.00031 -0.00141 0.00053
Br15 -0.00856 0.01673 -0.00219
Br16 0.01704 0.02058 -0.01384
Br17 -0.00114 0.00162 -0.00095
Br18 0.00296 0.00071 -0.00003
Br19 0.00032 -0.00153 0.00030
Br20 0.00086 0.00040 0.00047
Br21 0.01021 0.02973 0.03422
Br22 0.00909 0.00741 -0.00515
Br23 -0.00069 -0.00037 -0.00006
Br24 0.00063 0.00005 0.00043
Br25 0.00166 0.00224 -0.00201
Br26 0.00001 0.00353 -0.00119
Br27 0.00204 -0.00179 -0.00039
Br28 -0.00086 -0.00112 -0.00014
Np1 -0.01686 0.01028 0.00081
Np2 0.03545 -0.16699 -0.03502
Np3 -0.00244 -0.00019 0.00069
Np4 -0.00219 -0.00201 0.00054
Np5 -0.00097 0.00616 0.00033

Np2 moved by 0.00408 -0.01440 -0.00102; energy -104.982748
K1 0.00164 0.00018 0.00064
K2 0.00039 0.00318 0.00310
K3 -0.00070 0.00448 0.00203
Br1 -0.00086 0.00277 -0.00175
Br2 -0.00030 0.00028 0.00305
Br3 -0.00081 0.00071 -0.00034
Br4 -0.00321 -0.00131 -0.00211
Br5 0.00212 -0.00199 0.00131
Br6 -0.00046 0.00161 -0.00086
Br7 -0.00135 0.00086 -0.00156
Br8 0.00199 -0.00036 0.00034
Br9 0.00032 -0.00069 0.00081
Br10 0.00071 -0.00245 0.00189
Br11 -0.00896 -0.03064 -0.03631
Br12 0.05608 -0.05400 0.00452
Br13 0.00023 0.00145 0.00002
Br14 -0.00024 0.00082 -0.00062
Br15 0.01157 -0.01905 0.00378
Br16 -0.01637 -0.02041 0.01306
Br17 -0.00084 -0.00233 -0.00031
Br18 -0.00091 0.00096 0.00115
Br19 -0.00097 -0.00126 0.00023
Br20 -0.00064 -0.00069 -0.00058
Br21 -0.01206 -0.02949 -0.03474
Br22 -0.00808 -0.00699 0.00461
Br23 0.00017 -0.00031 0.00045
Br24 -0.00141 0.00247 -0.00001
Br25 -0.00130 -0.00075 0.00252
Br26 0.00002 -0.00280 0.00091
Br27 -0.00132 0.00225 -0.00079
Br28 0.00028 0.00121 -0.00026
Np1 0.01758 -0.01034 -0.00221
Np2 -0.03494 0.16412 0.03890
Np3 0.00137 -0.00014 -0.00071
Np4 0.00147 0.00391 -0.00288
Np5 -0.00021 -0.00517 0.00269

Np2 moved by -0.00547 -0.00101 0.01393; energy -104.982586
K1 -0.00081 -0.00183 0.00728
K2 0.00352 -0.00320 0.00086
K3 0.00397 -0.00154 0.00140
Br1 -0.00104 -0.00168 0.00283
Br2 0.00061 0.00007 0.00084
Br3 -0.00067 0.00058 -0.00040
Br4 -0.00001 0.00078 0.00100
Br5 0.00132 -0.00179 0.00000
Br6 -0.00048 -0.00053 -0.00051
Br7 -0.00168 0.00076 -0.00258
Br8 0.00321 0.00071 -0.00037
Br9 -0.00083 -0.00091 -0.00028
Br10 0.00516 -0.00514 0.00243
Br11 0.01325 0.03251 0.05325
Br12 -0.01434 0.01117 0.00677
Br13 0.00045 -0.00066 -0.00021
Br14 0.00002 0.00009 0.00063
Br15 0.00118 0.00030 0.00317
Br16 -0.04904 -0.03711 0.04426
Br17 -0.00144 0.00092 -0.00177
Br18 0.00286 0.00121 -0.00006
Br19 -0.00209 -0.00297 -0.00016
Br20 0.00214 -0.00113 -0.00085
Br21 0.01442 0.02748 0.04909
Br22 -0.02223 -0.01504 0.02037
Br23 -0.00211 -0.00054 -0.00025
Br24 -0.00155 0.00221 -0.00169
Br25 -0.00018 -0.00042 -0.00015
Br26 0.00045 0.00147 -0.00196
Br27 0.00030 -0.00104 0.00022
Br28 -0.00067 -0.00042 0.00002
Np1 -0.00111 0.00266 -0.00402
Np2 0.05137 -0.01045 -0.18828
Np3 0.00018 -0.00135 0.00401
Np4 -0.00284 0.00211 0.00541
Np5 -0.00131 0.00284 -0.00034

Np2 moved by 0.00547 0.00101 -0.01393; energy -104.982513
K1 0.00290 0.00004 -0.00688
K2 -0.00319 0.00233 -0.00107
K3 -0.00354 0.00263 -0.00157
Br1 0.00067 0.00171 -0.00194
Br2 0.00021 -0.00006 0.00121
Br3 0.00022 -0.00059 0.00018
Br4 -0.00079 -0.00050 -0.00140
Br5 -0.00068 0.00140 0.00106
Br6 -0.00020 0.00083 -0.00110
Br7 0.00150 -0.00181 0.00074
Br8 -0.00254 -0.00008 -0.00170
Br9 0.00210 -0.00041 0.00126
Br10 -0.00603 0.00612 -0.00347
Br11 -0.01217 -0.03130 -0.05206
Br12 0.01365 -0.01059 -0.00707
Br13 0.00099 -0.00034 -0.00005
Br14 0.00005 -0.00068 -0.00071
Br15 0.00018 -0.00116 -0.00193
Br16 0.05258 0.03992 -0.04699
Br17 -0.00052 -0.00166 0.00052
Br18 -0.00083 0.00046 0.00121
Br19 0.00141 0.00018 0.00068
Br20 -0.00206 0.00088 0.00074
Br21 -0.01674 -0.02850 -0.05045
Br22 0.02210 0.01412 -0.01975
Br23 0.00157 -0.00014 0.00064
Br24 0.00079 0.00030 0.00211
Br25 0.00055 0.00192 0.00060
Br26 -0.00044 -0.00072 0.00167
Br27 0.00043 0.00154 -0.00142
Br28 0.00000 0.00051 -0.00042
Np1 0.00165 -0.00256 0.00264
Np2 -0.05514 0.00739 0.19308
Np3 -0.00121 0.00103 -0.00407
Np4 0.00226 -0.00027 -0.00772
Np5 0.00027 -0.00185 0.00339

Np3 moved by 0.01497 0.00015 0.00100; energy -104.982173
K1 0.00785 -0.00824 0.00588
K2 -0.00234 0.00265 -0.00394
K3 -0.00009 0.00579 0.00194
Br1 -0.00060 0.00014 0.00055
Br2 0.00015 -0.00007 0.00048
Br3 0.00552 -0.00463 0.00083
Br4 -0.00019 0.00010 0.00000
Br5 -0.00422 0.00780 -0.00155
Br6 0.00730 0.00490 0.00370
Br7 -0.00244 0.00159 -0.00222
Br8 0.00343 -0.00353 0.00119
Br9 0.00178 -0.00133 0.00023
Br10 -0.00118 0.00114 -0.00219
Br11 -0.00181 -0.00090 -0.00231
Br12 -0.00198 0.00223 0.00007
Br13 -0.00015 0.00028 -0.00015
Br14 0.00637 -0.00742 0.00125
Br15 0.00026 -0.00029 0.00046
Br16 0.00036 0.00058 -0.00120
Br17 0.01259 -0.00508 -0.00037
Br18 0.09625 0.00672 -0.03123
Br19 -0.00013 -0.00015 0.00026
Br20 -0.00017 0.00027 -0.00021
Br21 -0.00062 0.00055 0.00025
Br22 0.00035 -0.00032 0.00019
Br23 0.10326 0.01112 -0.00867
Br24 0.01893 -0.00265 0.02117
Br25 -0.00001 0.00041 0.00017
Br26 -0.00209 -0.00358 0.00033
Br27 -0.00013 0.00112 -0.00096
Br28 0.00336 0.00021 0.00038
Np1 0.00150 -0.00080 -0.00064
Np2 0.00186 -0.00218 0.00387
Np3 -0.24638 -0.00966 0.00577
Np4 -0.00115 0.00660 0.00007
Np5 -0.00548 -0.00326 0.00654

Np3 moved by -0.01497 -0.00015 -0.00100; energy -104.982183
K1 -0.00571 0.00632 -0.00536
K2 0.00274 -0.00358 0.00372
K3 0.00055 -0.00475 -0.00212
Br1 0.00023 -0.00012 0.00034
Br2 0.00067 0.00008 0.00159
Br3 -0.00602 0.00467 -0.00104
Br4 -0.00060 0.00018 -0.00041
Br5 0.00489 -0.00830 0.00263
Br6 -0.00789 -0.00455 -0.00524
Br7 0.00223 -0.00264 0.00028
Br8 -0.00269 0.00414 -0.00321
Br9 -0.00057 0.00001 0.00075
Br10 0.00013 0.00004 0.00077
Br11 0.00193 0.00077 0.00199
Br12 0.00093 -0.00147 -0.00019
Br13 0.00159 -0.00125 -0.00012
Br14 -0.00624 0.00667 -0.00137
Br15 0.00120 -0.00073 0.00085
Br16 0.00020 -0.00021 0.00052
Br17 -0.01469 0.00469 -0.00095
Br18 -0.08828 -0.00462 0.03009
Br19 -0.00059 -0.00274 0.00016
Br20 0.00043 -0.00054 0.00008
Br21 -0.00068 -0.00025 0.00001
Br22 0.00080 0.00044 -0.00054
Br23 -0.11082 -0.01305 0.00995
Br24 -0.01968 0.00517 -0.02027
Br25 0.00038 0.00107 0.00029
Br26 0.00214 0.00439 -0.00064
Br27 0.00082 -0.00063 -0.00023
Br28 -0.00398 -0.00013 -0.00078
Np1 -0.00084 0.00084 -0.00079
Np2 -0.00365 0.00040 -0.00016
Np3 0.24627 0.01022 -0.00510
Np4 0.00041 -0.00468 -0.00223
Np5 0.00438 0.00425 -0.00333

Np3 moved by -0.00408 0.01440 0.00102; energy -104.982869
K1 -0.00686 0.00027 -0.00400
K2 0.00417 -0.00060 -0.00417
K3 0.00528 0.00213 0.00225
Br1 0.00005 -0.00068 0.00091
Br2 0.00037 -0.00053 0.00113
Br3 -0.00649 0.00491 -0.00248
Br4 -0.00081 -0.00254 -0.00253
Br5 0.00330 0.00307 0.01052
Br6 0.00016 0.01839 0.00762
Br7 -0.00009 0.00119 0.00045
Br8 -0.00022 0.00071 -0.00100
Br9 0.00049 -0.00262 0.00088
Br10 -0.00075 0.00033 -0.00112
Br11 -0.00003 0.00018 0.00007
Br12 0.00009 0.00004 0.00032
Br13 0.00285 -0.00042 0.00086
Br14 -0.00742 0.04025 0.00097
Br15 0.00099 -0.00101 0.00052
Br16 0.00010 0.00047 -0.00024
Br17 -0.01203 0.06813 -0.00484
Br18 -0.02287 0.00672 0.00750
Br19 0.00006 -0.00136 0.00020
Br20 0.00081 -0.00121 0.00011
Br21 -0.00015 -0.00025 0.00155
Br22 0.00017 -0.00016 -0.00007
Br23 -0.01248 0.00599 0.00147
Br24 -0.00555 0.01094 -0.00269
Br25 0.00017 0.00029 0.00031
Br26 0.00062 0.00081 -0.00023
Br27 0.00191 -0.00102 0.00052
Br28 -0.00151 0.00050 0.00058
Np1 -0.00109 0.00457 0.00011
Np2 -0.00167 -0.00039 0.00049
Np3 0.05866 -0.14299 0.00207
Np4 0.00079 0.00174 -0.00066
Np5 -0.00102 -0.01574 -0.01743

Np3 moved by 0.00408 -0.01440 -0.00102; energy -104.982860
K1 0.00905 -0.00204 0.00447
K2 -0.00384 -0.00027 0.00397
K3 -0.00493 -0.00104 -0.00244
Br1 -0.00039 0.00074 -0.00004
Br2 0.00045 0.00054 0.00095
Br3 0.00595 -0.00481 0.00228
Br4 0.00004 0.00287 0.00219
Br5 -0.00284 -0.00293 -0.00876
Br6 -0.00088 -0.01802 -0.00937
Br7 -0.00014 -0.00219 -0.00233
Br8 0.00094 -0.00006 -0.00105
Br9 0.00079 0.00132 0.00009
Br10 -0.00030 0.00084 -0.00032
Br11 0.00013 -0.00038 -0.00048
Br12 -0.00112 0.00069 -0.00047
Br13 -0.00138 -0.00055 -0.00112
Br14 0.00707 -0.03861 -0.00215
Br15 0.00048 -0.00002 0.00080
Br16 0.00046 -0.00009 -0.00046
Br17 0.01053 -0.07384 0.00420
Br18 0.02471 -0.00485 -0.00627
Br19 -0.00077 -0.00150 0.00032
Br20 -0.00059 0.00093 -0.00025
Br21 -0.00116 0.00054 -0.00134
Br22 0.00098 0.00025 -0.00026
Br23 0.01257 -0.00671 -0.00116
Br24 0.00463 -0.00835 0.00279
Br25 0.00021 0.00119 0.00016
Br26 -0.00060 -0.00010 -0.00006
Br27 -0.00120 0.00150 -0.00170
Br28 0.00084 -0.00042 -0.00097
Np1 0.00168 -0.00457 -0.00157
Np2 -0.00011 -0.00128 0.00332
Np3 -0.05971 0.14452 -0.00187
Np4 -0.00152 0.00020 -0.00152
Np5 -0.00006 0.01661 0.02040

Np3 moved by -0.00547 -0.00101 0.01393; energy -104.982654
K1 0.00322 0.00035 -0.00418
K2 -0.00247 -0.00520 0.00448
K3 0.00124 0.00066 -0.00349
Br1 -0.00049 0.00039 0.00082
Br2 -0.00045 -0.00004 -0.00115
Br3 -0.00150 -0.00271 -0.00071
Br4 -0.00076 0.00002 -0.00028
Br5 -0.00983 0.01507 0.01272
Br6 -0.00029 0.01530 0.02122
Br7 0.00031 -0.00215 -0.00603
Br8 0.00129 -0.00055 0.00038
Br9 0.00628 -0.00160 -0.00007
Br10 -0.00076 0.00112 0.00047
Br11 0.00035 -0.00046 -0.00016
Br12 0.00137 -0.00057 -0.00135
Br13 -0.00332 0.00146 -0.00099
Br14 0.00053 -0.01188 0.00769
Br15 0.00038 -0.00029 0.00045
Br16 0.00028 0.00134 -0.00226
Br17 -0.00503 -0.00732 0.00876
Br18 -0.06023 -0.00560 0.02948
Br19 -0.00131 -0.00009 -0.00117
Br20 -0.00069 -0.00034 -0.00010
Br21 -0.00108 0.00003 -0.00120
Br22 0.00088 0.00021 -0.00039
Br23 -0.05000 -0.00689 0.01175
Br24 0.01425 -0.00587 0.05134
Br25 -0.00007 0.00098 -0.00141
Br26 0.00106 0.00111 -0.00028
Br27 -0.00159 0.00325 -0.00174
Br28 0.00315 0.00157 -0.00184
Np1 0.00359 -0.00241 0.00268
Np2 -0.00262 -0.00019 0.00512
Np3 0.10419 0.02979 -0.15305
Np4 -0.00119 -0.00172 -0.00131
Np5 0.00127 -0.01665 0.02575

Np3 moved by 0.00547 0.00101 -0.01393; energy -104.982647
K1 -0.00117 -0.00216 0.00459
K2 0.00281 0.00424 -0.00470
K3 -0.00081 0.00045 0.00335
Br1 0.00014 -0.00034 0.00005
Br2 0.00126 0.00003 0.00322
Br3 0.00095 0.00272 0.00046
Br4 -0.00003 0.00028 -0.00011
Br5 0.01027 -0.01486 -0.01096
Br6 -0.00068 -0.01565 -0.02463
Br7 -0.00051 0.00112 0.00415
Br8 -0.00058 0.00120 -0.00243
Br9 -0.00496 0.00025 0.00105
Br10 -0.00028 0.00005 -0.00189
Br11 -0.00024 0.00028 -0.00024
Br12 -0.00244 0.00134 0.00120
Br13 0.00480 -0.00245 0.00072
Br14 -0.00056 0.01160 -0.00797
Br15 0.00109 -0.00074 0.00086
Br16 0.00028 -0.00095 0.00157
Br17 0.00304 0.00684 -0.01009
Br18 0.06484 0.00746 -0.02864
Br19 0.00060 -0.00279 0.00165
Br20 0.00093 0.00005 -0.00002
Br21 -0.00023 0.00027 0.00144
Br22 0.00028 -0.00011 0.00004
Br23 0.04820 0.00602 -0.01156
Br24 -0.01395 0.00827 -0.04850
Br25 0.00045 0.00051 0.00188
Br26 -0.00103 -0.00040 -0.00001
Br27 0.00230 -0.00279 0.00056
Br28 -0.00381 -0.00150 0.00143
Np1 -0.00297 0.00244 -0.00409
Np2 0.00084 -0.00156 -0.00132
Np3 -0.10687 -0.03058 0.15263
Np4 0.00042 0.00368 -0.00089
Np5 -0.00243 0.01787 -0.02285

Np4 moved by 0.01497 0.00015 0.00100; energy -104.982351
K1 0.00142 -0.00822 0.00118
K2 0.00192 0.00376 0.00256
K3 -0.00005 0.00412 -0.00461
Br1 -0.00114 -0.00074 0.00288
Br2 0.01040 0.01017 0.00423
Br3 0.00944 -0.00620 -0.00118
Br4 -0.00037 0.00073 0.00047
Br5 -0.00129 -0.00031 0.00165
Br6 -0.00028 -0.00005 -0.00078
Br7 0.00016 -0.00064 -0.00111
Br8 0.00213 -0.00285 -0.00042
Br9 0.07119 0.00130 -0.00410
Br10 0.00483 0.00213 0.00387
Br11 0.00061 0.00028 0.00102
Br12 -0.00140 0.00106 -0.00049
Br13 0.00246 -0.00051 0.00048
Br14 0.00009 -0.00045 -0.00036
Br15 0.00277 -0.00033 0.00066
Br16 -0.00054 0.00081 0.00119
Br17 -0.00285 -0.00131 -0.00053
Br18 0.00075 0.00119 0.00089
Br19 0.00265 -0.00383 -0.00175
Br20 0.11095 -0.01578 0.00850
Br21 -0.00232 0.00060 -0.00004
Br22 0.00159 0.00051 -0.00019
Br23 -0.00011 -0.00032 0.00002
Br24 -0.00287 0.00454 0.00021
Br25 0.00776 0.00834 0.00837
Br26 0.01115 0.00812 -0.00149
Br27 0.00084 0.00222 -0.00156
Br28 -0.00128 -0.00013 -0.00027
Np1 -0.00601 -0.00668 -0.00731
Np2 -0.00012 -0.00230 -0.00007
Np3 -0.00109 0.00099 -0.00109
Np4 -0.22113 0.00126 -0.01407
Np5 -0.00026 -0.00138 0.00321

Np4 moved by -0.01497 -0.00015 -0.00100; energy -104.982350
K1 0.00068 0.00652 -0.00076
K2 -0.00156 -0.00458 -0.00274
K3 0.00045 -0.00297 0.00438
Br1 0.00076 0.00077 -0.00195
Br2 -0.00960 -0.01019 -0.00204
Br3 -0.01002 0.00634 0.00093
Br4 -0.00041 -0.00044 -0.00082
Br5 0.00207 -0.00015 -0.00054
Br6 -0.00039 0.00034 -0.00083
Br7 -0.00035 -0.00039 -0.00072
Br8 -0.00145 0.00348 -0.00163
Br9 -0.06452 -0.00241 0.00451
Br10 -0.00585 -0.00094 -0.00489
Br11 -0.00049 -0.00046 -0.00142
Br12 0.00037 -0.00031 0.00032
Br13 -0.00098 -0.00048 -0.00074
Br14 -0.00002 -0.00015 0.00030
Br15 -0.00134 -0.00067 0.00065
Br16 0.00112 -0.00045 -0.00192
Br17 0.00088 0.00052 -0.00071
Br18 0.00126 0.00048 0.00026
Br19 -0.00340 0.00107 0.00230
Br20 -0.11860 0.01694 -0.00937
Br21 0.00103 -0.00036 0.00014
Br22 -0.00044 -0.00034 -0.00025
Br23 -0.00041 -0.00036 0.00037
Br24 0.00207 -0.00199 0.00017
Br25 -0.00747 -0.00689 -0.00786
Br26 -0.01127 -0.00787 0.00128
Br27 -0.00011 -0.00171 0.00034
Br28 0.00062 0.00022 -0.00014
Np1 0.00659 0.00679 0.00571
Np2 -0.00170 0.00059 0.00404
Np3 0.00008 -0.00129 0.00102
Np4 0.22322 -0.00088 0.01278
Np5 -0.00084 0.00234 -0.00019

Np4 moved by -0.00408 0.01440 0.00102; energy -104.982746
K1 -0.00488 0.00517 -0.00081
K2 0.00393 -0.00013 0.00171
K3 0.00390 -0.00142 -0.00289
Br1 0.00076 0.00121 -0.00105
Br2 0.00996 0.02162 -0.00207
Br3 -0.00085 0.00061 -0.00041
Br4 -0.00055 0.00174 -0.00048
Br5 0.00090 -0.00034 0.00088
Br6 -0.00050 -0.00074 0.00039
Br7 0.00369 -0.00402 0.00247
Br8 -0.00676 0.00845 -0.01024
Br9 -0.01607 0.00672 0.00229
Br10 0.00042 0.00521 0.00727
Br11 0.00085 0.00065 0.00261
Br12 0.00047 -0.00008 -0.00038
Br13 0.00206 -0.00061 0.00031
Br14 0.00008 -0.00087 0.00086
Br15 0.00001 0.00164 0.00059
Br16 0.00218 0.00072 -0.00226
Br17 -0.00063 -0.00063 -0.00048
Br18 -0.00030 -0.00042 0.00051
Br19 -0.00502 0.01745 0.01591
Br20 -0.05084 0.01503 -0.00348
Br21 -0.00031 0.00051 0.00020
Br22 0.00178 0.00045 -0.00103
Br23 -0.00390 -0.00210 0.00084
Br24 -0.00131 0.00056 -0.00092
Br25 0.00283 0.02168 0.01390
Br26 0.00277 0.07866 -0.01373
Br27 0.00021 0.00042 0.00011
Br28 -0.00055 -0.00004 -0.00010
Np1 -0.00556 -0.01570 -0.00769
Np2 -0.00473 -0.00436 0.00262
Np3 0.00521 0.00193 -0.00020
Np4 0.06224 -0.16029 -0.00427
Np5 -0.00147 0.00142 -0.00102

Np4 moved by 0.00408 -0.01440 -0.00102; energy -104.982729
K1 0.00686 -0.00693 0.00123
K2 -0.00353 -0.00079 -0.00192
K3 -0.00345 0.00249 0.00271
Br1 -0.00113 -0.00118 0.00195
Br2 -0.00960 -0.02221 0.00483
Br3 0.00038 -0.00061 0.00020
Br4 -0.00023 -0.00146 0.00011
Br5 -0.00025 -0.00004 0.00017
Br6 -0.00017 0.00104 -0.00202
Br7 -0.00392 0.00298 -0.00443
Br8 0.00758 -0.00793 0.00830
Br9 0.01716 -0.00782 -0.00134
Br10 -0.00148 -0.00397 -0.00839
Br11 -0.00073 -0.00082 -0.00295
Br12 -0.00150 0.00084 0.00023
Br13 -0.00058 -0.00038 -0.00059
Br14 -0.00001 0.00027 -0.00095
Br15 0.00144 -0.00266 0.00071
Br16 -0.00158 -0.00033 0.00154
Br17 -0.00134 -0.00007 -0.00078
Br18 0.00234 0.00211 0.00065
Br19 0.00472 -0.02201 -0.01648
Br20 0.05006 -0.01557 0.00319
Br21 -0.00098 -0.00022 0.00003
Br22 -0.00062 -0.00030 0.00062
Br23 0.00332 0.00139 -0.00044
Br24 0.00055 0.00199 0.00130
Br25 -0.00234 -0.02017 -0.01300
Br26 -0.00201 -0.07329 0.01245
Br27 0.00051 0.00005 -0.00131
Br28 -0.00012 0.00012 -0.00030
Np1 0.00617 0.01583 0.00622
Np2 0.00287 0.00254 0.00119
Np3 -0.00622 -0.00228 0.00017
Np4 -0.06258 0.15988 0.00293
Np5 0.00037 -0.00037 0.00414

Np4 moved by -0.00547 -0.00101 0.01393; energy -104.982875
K1 0.00231 0.00115 -0.00076
K2 0.00136 -0.00016 -0.00274
K3 -0.00339 -0.00234 0.00425
Br1 0.00334 0.00323 -0.00582
Br2 -0.01131 -0.02084 0.00944
Br3 -0.00419 0.00265 0.00116
Br4 -0.00325 -0.00206 -0.00549
Br5 0.00061 -0.00005 -0.00051
Br6 -0.00069 0.00062 -0.00168
Br7 0.00262 -0.00153 0.00424
Br8 -0.00261 0.00111 -0.00477
Br9 -0.03072 -0.00252 0.00801
Br10 -0.00071 0.00115 0.03758
Br11 0.00037 0.00007 -0.00142
Br12 0.00005 0.00039 -0.00090
Br13 -0.00267 0.00170 -0.00101
Br14 -0.00023 -0.00036 -0.00167
Br15 0.00642 -0.00381 -0.00170
Br16 0.00225 0.00041 -0.00141
Br17 -0.00039 -0.00016 -0.00070
Br18 0.00011 0.00050 0.00043
Br19 -0.00642 0.01750 0.00791
Br20 -0.02739 0.00332 0.00359
Br21 -0.00066 -0.00003 0.00031
Br22 0.00586 -0.00221 0.00184
Br23 0.00044 -0.00003 0.00013
Br24 0.00078 -0.00039 0.00101
Br25 0.00215 0.01896 0.03180
Br26 -0.00583 -0.02236 0.01057
Br27 -0.00305 0.00317 -0.00142
Br28 -0.00059 0.00047 -0.00020
Np1 0.00245 -0.00943 0.03355
Np2 -0.00752 -0.00054 0.00683
Np3 0.00042 -0.00004 0.00068
Np4 0.07657 0.01638 -0.13207
Np5 0.00347 -0.00379 0.00092

Np4 moved by 0.00547 0.00101 -0.01393; energy -104.982906
K1 -0.00021 -0.00299 0.00120
K2 -0.00100 -0.00074 0.00248
K3 0.00386 0.00350 -0.00442
Br1 -0.00370 -0.00317 0.00670
Br2 0.01166 0.01968 -0.00647
Br3 0.00369 -0.00263 -0.00137
Br4 0.00249 0.00236 0.00512
Br5 0.00005 -0.00034 0.00156
Br6 0.00002 -0.00032 0.00005
Br7 -0.00285 0.00052 -0.00612
Br8 0.00332 -0.00046 0.00273
Br9 0.03275 0.00129 -0.00688
Br10 -0.00054 -0.00017 -0.04167
Br11 -0.00026 -0.00024 0.00104
Br12 -0.00110 0.00038 0.00076
Br13 0.00410 -0.00266 0.00074
Br14 0.00029 -0.00022 0.00157
Br15 -0.00494 0.00278 0.00301
Br16 -0.00167 -0.00004 0.00074
Br17 -0.00159 -0.00054 -0.00057
Br18 0.00191 0.00118 0.00071
Br19 0.00570 -0.02082 -0.00724
Br20 0.02755 -0.00363 -0.00393
Br21 -0.00064 0.00032 -0.00007
Br22 -0.00478 0.00243 -0.00237
Br23 -0.00097 -0.00064 0.00025
Br24 -0.00155 0.00292 -0.00062
Br25 -0.00135 -0.01654 -0.02933
Br26 0.00584 0.02326 -0.01063
Br27 0.00372 -0.00267 0.00022
Br28 -0.00007 -0.00039 -0.00020
Np1 -0.00181 0.00935 -0.03478
Np2 0.00566 -0.00123 -0.00301
Np3 -0.00144 -0.00032 -0.00067
Np4 -0.07764 -0.01385 0.12931
Np5 -0.00453 0.00477 0.00215

Np5 moved by 0.01497 0.00015 0.00100; energy -104.982218
K1 0.00155 -0.00133 0.00083
K2 -0.00042 -0.00133 -0.00063
K3 0.00025 -0.00001 -0.00037
Br1 -0.00360 0.00154 0.00349
Br2 -0.00067 0.00191 -0.00322
Br3 -0.00155 0.00072 -0.00009
Br4 0.00089 0.00272 0.00242
Br5 0.00087 0.00004 0.00040
Br6 0.00433 -0.00063 0.00119
Br7 0.00690 -0.00141 0.00061
Br8 -0.00272 0.00329 -0.00338
Br9 0.00132 -0.00067 0.00008
Br10 0.00041 0.00050 -0.00125
Br11 -0.00097 -0.00177 -0.00149
Br12 -0.00382 0.00314 -0.00108
Br13 0.07772 0.01825 0.00251
Br14 0.00633 0.00069 0.00245
Br15 -0.00291 0.00119 0.00054
Br16 -0.00132 -0.00135 0.00016
Br17 -0.00081 0.00073 -0.00036
Br18 0.00320 0.00188 -0.00124
Br19 0.00166 -0.00354 0.00180
Br20 -0.00067 0.00024 -0.00065
Br21 -0.00038 -0.00005 -0.00005
Br22 -0.00008 -0.00057 -0.00045
Br23 0.00155 0.00006 -0.00010
Br24 -0.00020 0.00118 0.00007
Br25 0.00046 0.00197 -0.00177
Br26 -0.00002 0.00079 -0.00048
Br27 0.01186 -0.01845 0.00482
Br28 0.12887 0.03587 -0.00512
Np1 0.01201 -0.02482 -0.00210
Np2 0.00557 0.00041 0.00359
Np3 -0.00528 -0.00356 0.00133
Np4 -0.00023 -0.00040 0.00303
Np5 -0.24013 -0.01709 -0.00554

Np5 moved by -0.01497 -0.00015 -0.00100; energy -104.982243
K1 0.00053 -0.00048 -0.00039
K2 0.00077 0.00044 0.00038
K3 0.00019 0.00113 0.00022
Br1 0.00326 -0.00156 -0.00264
Br2 0.00148 -0.00196 0.00534
Br3 0.00110 -0.00074 -0.00013
Br4 -0.00171 -0.00247 -0.00284
Br5 -0.00023 -0.00042 0.00070
Br6 -0.00503 0.00111 -0.00280
Br7 -0.00711 0.00065 -0.00218
Br8 0.00352 -0.00273 0.00146
Br9 -0.00007 -0.00065 0.00090
Br10 -0.00143 0.00066 -0.00015
Br11 0.00109 0.00163 0.00110
Br12 0.00272 -0.00231 0.00093
Br13 -0.08203 -0.01982 -0.00288
Br14 -0.00624 -0.00140 -0.00284
Br15 0.00438 -0.00224 0.00077
Br16 0.00189 0.00174 -0.00083
Br17 -0.00116 -0.00147 -0.00087
Br18 -0.00111 -0.00016 0.00232
Br19 -0.00240 0.00076 -0.00131
Br20 0.00092 -0.00053 0.00052
Br21 -0.00093 0.00034 0.00030
Br22 0.00124 0.00072 0.00004
Br23 -0.00211 -0.00075 0.00049
Br24 -0.00058 0.00136 0.00034
Br25 -0.00010 -0.00050 0.00225
Br26 0.00004 -0.00008 0.00019
Br27 -0.01100 0.01884 -0.00593
Br28 -0.12152 -0.03314 0.00420
Np1 -0.01140 0.02522 0.00066
Np2 -0.00738 -0.00219 0.00023
Np3 0.00413 0.00326 -0.00158
Np4 -0.00047 0.00236 -0.00528
Np5 0.23672 0.01546 0.00929

Np5 moved by -0.00408 0.01440 0.00102; energy -104.982714
K1 0.00086 -0.00028 -0.00013
K2 -0.00070 0.00222 0.00006
K3 0.00122 0.00364 -0.00067
Br1 0.00148 0.00137 -0.00261
Br2 0.00182 -0.00071 0.00380
Br3 -0.00065 0.00038 -0.00022
Br4 0.00018 -0.00385 -0.00401
Br5 0.00155 -0.00069 0.00118
Br6 -0.00156 0.05188 -0.00994
Br7 -0.01109 0.02786 0.02783
Br8 0.01344 -0.00927 0.00914
Br9 0.00100 -0.00120 0.00175
Br10 -0.00110 0.00156 -0.00067
Br11 -0.00037 -0.00013 -0.00074
Br12 0.00211 -0.00141 0.00015
Br13 -0.01483 0.00443 0.00036
Br14 -0.00434 0.02044 0.01632
Br15 0.00411 -0.00294 0.00033
Br16 -0.00033 -0.00020 0.00009
Br17 -0.00047 -0.00152 0.00148
Br18 0.00189 0.00169 0.00199
Br19 -0.00636 0.00322 -0.00219
Br20 0.00040 -0.00051 0.00032
Br21 -0.00210 -0.00204 -0.00169
Br22 0.00104 0.00087 -0.00073
Br23 -0.00088 0.00057 0.00146
Br24 -0.00062 0.00216 0.00176
Br25 0.00132 -0.00194 0.00260
Br26 -0.00003 -0.00139 0.00033
Br27 -0.00460 0.06982 -0.02518
Br28 -0.00269 0.00627 0.00034
Np1 -0.02575 0.00701 0.00824
Np2 -0.00272 0.00415 0.00406
Np3 -0.00107 -0.01637 -0.01796
Np4 -0.00174 0.00197 -0.00720
Np5 0.05157 -0.16695 -0.00967

Np5 moved by 0.00408 -0.01440 -0.00102; energy -104.982698
K1 0.00122 -0.00153 0.00057
K2 0.00107 -0.00312 -0.00031
K3 -0.00080 -0.00255 0.00052
Br1 -0.00183 -0.00129 0.00348
Br2 -0.00099 0.00074 -0.00173
Br3 0.00021 -0.00040 0.00001
Br4 -0.00093 0.00415 0.00362
Br5 -0.00090 0.00029 -0.00012
Br6 0.00076 -0.05443 0.00985
Br7 0.01087 -0.02932 -0.03102
Br8 -0.01270 0.00987 -0.01117
Br9 0.00026 -0.00012 -0.00076
Br10 0.00007 -0.00043 -0.00075
Br11 0.00048 -0.00005 0.00035
Br12 -0.00320 0.00219 -0.00030
Br13 0.01665 -0.00541 -0.00062
Br14 0.00443 -0.02115 -0.01607
Br15 -0.00265 0.00192 0.00099
Br16 0.00090 0.00058 -0.00077
Br17 -0.00151 0.00078 -0.00274
Br18 0.00012 -0.00001 -0.00087
Br19 0.00563 -0.00598 0.00267
Br20 -0.00015 0.00023 -0.00045
Br21 0.00077 0.00232 0.00193
Br22 0.00011 -0.00077 0.00037
Br23 0.00033 -0.00126 -0.00109
Br24 -0.00017 0.00039 -0.00139
Br25 -0.00094 0.00343 -0.00212
Br26 0.00006 0.00213 -0.00062
Br27 0.00416 -0.06510 0.02244
Br28 0.00141 -0.00634 -0.00072
Np1 0.02609 -0.00703 -0.00964
Np2 0.00096 -0.00589 -0.00026
Np3 0.00007 0.01615 0.01805
Np4 0.00098 -0.00006 0.00500
Np5 -0.05088 0.16717 0.01365

Np5 moved by -0.00547 -0.00101 0.01393; energy -104.982739
K1 0.00234 -0.00102 0.00142
K2 -0.00182 0.00077 0.00171
K3 -0.00128 -0.00132 0.00048
Br1 0.00115 -0.00064 0.00090
Br2 0.00041 -0.00120 0.00296
Br3 -0.00018 0.00011 -0.00092
Br4 -0.00065 0.00109 0.00140
Br5 0.00048 -0.00061 -0.00160
Br6 -0.00119 -0.02439 0.01156
Br7 -0.01350 0.03166 0.04221
Br8 0.01404 -0.01071 0.01035
Br9 0.00168 -0.00036 0.00017
Br10 -0.00120 0.00185 -0.00122
Br11 0.00108 0.00123 0.00166
Br12 0.00050 -0.00013 0.00033
Br13 -0.02438 -0.00806 0.00222
Br14 -0.00686 0.02538 0.04950
Br15 0.00174 -0.00062 0.00087
Br16 -0.00010 0.00048 0.00008
Br17 -0.00137 0.00298 -0.00233
Br18 -0.00414 0.00154 -0.00016
Br19 -0.00580 0.00261 -0.00158
Br20 -0.00065 -0.00001 -0.00001
Br21 -0.00039 0.00076 0.00053
Br22 0.00081 0.00101 -0.00053
Br23 0.00376 0.00151 -0.00209
Br24 -0.00132 0.00089 -0.00361
Br25 -0.00040 0.00020 0.00058
Br26 0.00016 0.00017 -0.00057
Br27 -0.00270 -0.01832 0.01124
Br28 -0.05252 -0.01457 0.00792
Np1 -0.00042 0.01052 -0.00693
Np2 -0.00341 -0.00278 -0.00097
Np3 0.00466 -0.01762 0.02568
Np4 0.00134 -0.00067 -0.00239
Np5 0.09013 0.01839 -0.14891

Np5 moved by 0.00547 0.00101 -0.01393; energy -104.982696
K1 -0.00025 -0.00080 -0.00098
K2 0.00220 -0.00170 -0.00194
K3 0.00170 0.00241 -0.00065
Br1 -0.00151 0.00067 0.00001
Br2 0.00040 0.00122 -0.00092
Br3 -0.00030 -0.00012 0.00071
Br4 -0.00012 -0.00077 -0.00176
Br5 0.00021 0.00019 0.00265
Br6 0.00061 0.02413 -0.01314
Br7 0.01346 -0.03462 -0.04676
Br8 -0.01330 0.01129 -0.01237
Br9 -0.00041 -0.00096 0.00080
Br10 0.00017 -0.00075 -0.00018
Br11 -0.00097 -0.00140 -0.00204
Br12 -0.00156 0.00089 -0.00048
Br13 0.02557 0.00712 -0.00269
Br14 0.00691 -0.02469 -0.04634
Br15 -0.00030 -0.00039 0.00044
Br16 0.00068 -0.00010 -0.00077
Br17 -0.00062 -0.00367 0.00106
Br18 0.00612 0.00016 0.00130
Br19 0.00507 -0.00534 0.00204
Br20 0.00089 -0.00027 -0.00012
Br21 -0.00091 -0.00044 -0.00028
Br22 0.00034 -0.00090 0.00018
Br23 -0.00430 -0.00217 0.00248
Br24 0.00052 0.00166 0.00399
Br25 0.00076 0.00130 -0.00014
Br26 -0.00013 0.00057 0.00028
Br27 0.00325 0.01882 -0.01225
Br28 0.05270 0.01489 -0.00787
Np1 0.00114 -0.01055 0.00539
Np2 0.00163 0.00103 0.00474
Np3 -0.00558 0.01707 -0.02547
Np4 -0.00208 0.00259 0.00025
Np5 -0.09198 -0.01625 0.15081
```

The force constants are Φ(iα, jβ) = −ΔF(jβ)/Δu(iα), with the forces at rest taken off. In the first cell the force on K1 changes by -0.03773 eV/Å along its shift, so its spring that way is 0.03773/0.015 = 2.515 eV/Å² from this one sense. The two senses are averaged, and symmetry supplies the other atoms.

An exact Φ is symmetric, and each row sums to zero over the atoms, since moving the whole crystal costs nothing. The raw one is asymmetric by 0.00023 eV/Å² in root mean square and 0.0052 at most, and its sums miss zero by up to 0.0032. Both faults were taken out. That repair, weighted by the masses and applied to a mode's eigenvector, measures the mode's noise, which is taken as no less than the root-mean-square asymmetry divided by the mode's mean mass, weighted by the squared displacements. For the lowest mode its size is 9.37e-06 eV/Å²/amu, which is worth 521.47 × √9.37e-06 = 1.6 cm⁻¹. A mode whose frequency is under its own noise can't be told from zero.

Each site's own block of Φ gives the springs that hold it when all other atoms stand still, and the frequencies at which it would rattle alone:

| Site | Atoms | Principal springs (eV/Å²) | Lone frequencies (cm⁻¹) |
| --- | --- | --- | --- |
| K1 | 1 | 0.81 1.18 3.29 | 75 91 151 |
| K2 | 1 | 0.77 1.09 1.54 | 73 87 103 |
| K3 | 1 | 0.84 1.76 2.17 | 76 111 123 |
| Br1 | 1 | 0.72 1.73 9.40 | 50 77 179 |
| Br2 | 1 | 1.33 4.31 6.36 | 67 121 147 |
| Br3 | 1 | 0.72 1.16 10.44 | 50 63 188 |
| Br4 | 1 | 0.91 1.93 9.06 | 56 81 176 |
| Br5 | 1 | 1.72 3.83 10.72 | 76 114 191 |
| Br6 | 1 | 1.20 4.28 6.04 | 64 121 143 |
| Br7 | 1 | 0.70 2.41 6.31 | 49 91 147 |
| Br8 | 1 | 1.30 1.65 7.13 | 66 75 156 |
| Br9 | 1 | 1.26 2.17 6.98 | 66 86 154 |
| Br10 | 1 | 0.97 2.84 5.11 | 58 98 132 |
| Br11 | 1 | 1.02 1.62 8.38 | 59 74 169 |
| Br12 | 1 | 0.47 1.83 8.15 | 40 79 167 |
| Br13 | 1 | 1.49 3.53 7.74 | 71 110 162 |
| Br14 | 1 | 1.01 4.41 6.33 | 59 123 147 |
| Br15 | 1 | 1.05 2.15 5.74 | 60 86 140 |
| Br16 | 1 | 0.90 1.44 8.11 | 55 70 166 |
| Br17 | 1 | 1.69 2.47 6.71 | 76 92 151 |
| Br18 | 1 | 1.30 2.03 8.57 | 66 83 171 |
| Br19 | 1 | 2.14 4.41 8.13 | 85 123 166 |
| Br20 | 1 | 0.96 1.98 9.78 | 57 82 182 |
| Br21 | 1 | 1.03 1.57 8.54 | 59 73 170 |
| Br22 | 1 | 0.57 2.13 3.94 | 44 85 116 |
| Br23 | 1 | 0.96 1.81 9.57 | 57 79 180 |
| Br24 | 1 | 1.03 3.43 6.83 | 59 108 152 |
| Br25 | 1 | 1.71 5.02 5.79 | 76 131 140 |
| Br26 | 1 | 1.41 3.16 8.09 | 69 104 166 |
| Br27 | 1 | 0.93 4.52 7.70 | 56 124 162 |
| Br28 | 1 | 0.68 0.78 10.10 | 48 51 185 |
| Np1 | 1 | 7.32 12.38 14.47 | 92 119 129 |
| Np2 | 1 | 10.57 11.88 15.84 | 110 117 135 |
| Np3 | 1 | 9.17 11.26 16.81 | 103 114 139 |
| Np4 | 1 | 9.38 11.15 14.85 | 104 113 131 |
| Np5 | 1 | 10.66 11.66 16.16 | 111 116 136 |

### The modes

Where an element has no stable isotope, one isotope's mass is used: Np-237. Dividing Φ by the square roots of the two masses gives the dynamical matrix, whose eigenvalues are the squared frequencies. Three are the crystal's rigid translations, which leaves 105 optical modes. The matrix was first split by the point group's representations, so that each mode has a label however close two frequencies lie. By symmetry the optical modes are 105A, allowed in both Raman and infrared spectra.

For the highest mode the eigenvalue is 0.2482 eV/Å²/amu, and 521.47 × √0.2482 = 259.8 cm⁻¹. These are transverse frequencies, without the field of a long polar wave. The number of atoms that take part is the inverse of the sum of the squares of their shares of the kinetic energy.

| Mode | cm⁻¹ | THz | Symmetry | Allowed in | Atoms taking part | Kinetic energy and motion |
| --- | --- | --- | --- | --- | --- | --- |
| 1 | 10.7 | 0.32 | A | Raman and infrared | 7.8 | Br 80%, Np 18% |
| 2 | 16.0 | 0.48 | A | Raman and infrared | 14.3 | Br 75%, Np 21% |
| 3 | 19.6 | 0.59 | A | Raman and infrared | 10.6 | Br 81% |
| 4 | 21.9 | 0.66 | A | Raman and infrared | 22.7 | Br 83% |
| 5 | 25.3 | 0.76 | A | Raman and infrared | 13.8 | Br 81%, Np 16% |
| 6 | 25.7 | 0.77 | A | Raman and infrared | 20.6 | Br 63%, Np 32% |
| 7 | 27.4 | 0.82 | A | Raman and infrared | 17.1 | Br 79%, Np 17% |
| 8 | 28.9 | 0.87 | A | Raman and infrared | 23.1 | Br 69%, Np 20% |
| 9 | 30.0 | 0.90 | A | Raman and infrared | 16.6 | Br 86% |
| 10 | 32.1 | 0.96 | A | Raman and infrared | 18.7 | Br 88% |
| 11 | 32.9 | 0.99 | A | Raman and infrared | 18.4 | Br 83% |
| 12 | 33.8 | 1.01 | A | Raman and infrared | 20.5 | Br 75%, Np 23% |
| 13 | 34.9 | 1.05 | A | Raman and infrared | 20.0 | Br 81%, Np 16% |
| 14 | 36.8 | 1.10 | A | Raman and infrared | 19.5 | Br 81% |
| 15 | 37.5 | 1.12 | A | Raman and infrared | 24.2 | Br 81%, Np 16% |
| 16 | 38.9 | 1.17 | A | Raman and infrared | 16.7 | Br 87% |
| 17 | 41.4 | 1.24 | A | Raman and infrared | 16.2 | Br 87% |
| 18 | 44.1 | 1.32 | A | Raman and infrared | 21.0 | Br 83% |
| 19 | 44.9 | 1.34 | A | Raman and infrared | 19.6 | Br 74%, Np 24% |
| 20 | 45.0 | 1.35 | A | Raman and infrared | 15.4 | Br 87% |
| 21 | 47.6 | 1.43 | A | Raman and infrared | 14.1 | Br 80% |
| 22 | 48.3 | 1.45 | A | Raman and infrared | 13.6 | Br 78%, Np 17% |
| 23 | 48.5 | 1.45 | A | Raman and infrared | 20.7 | Br 75%, Np 20% |
| 24 | 49.7 | 1.49 | A | Raman and infrared | 24.4 | Br 76% |
| 25 | 52.4 | 1.57 | A | Raman and infrared | 14.1 | Br 85% |
| 26 | 52.7 | 1.58 | A | Raman and infrared | 7.9 | Br 92% |
| 27 | 54.2 | 1.63 | A | Raman and infrared | 19.4 | Br 86% |
| 28 | 54.4 | 1.63 | A | Raman and infrared | 27.8 | Br 69%, Np 24% |
| 29 | 55.0 | 1.65 | A | Raman and infrared | 19.4 | Br 86% |
| 30 | 55.3 | 1.66 | A | Raman and infrared | 12.6 | Br 88% |
| 31 | 58.3 | 1.75 | A | Raman and infrared | 15.6 | Br 80% |
| 32 | 59.1 | 1.77 | A | Raman and infrared | 19.2 | Br 68%, Np 22% |
| 33 | 59.7 | 1.79 | A | Raman and infrared | 18.4 | Br 87% |
| 34 | 61.2 | 1.84 | A | Raman and infrared | 14.7 | Br 78%, Np 16% |
| 35 | 63.0 | 1.89 | A | Raman and infrared | 19.4 | Br 77%, Np 19% |
| 36 | 65.3 | 1.96 | A | Raman and infrared | 18.4 | Br 74% |
| 37 | 66.7 | 2.00 | A | Raman and infrared | 15.7 | Br 79% |
| 38 | 68.5 | 2.05 | A | Raman and infrared | 18.4 | Br 79% |
| 39 | 69.5 | 2.08 | A | Raman and infrared | 18.7 | Br 81% |
| 40 | 69.7 | 2.09 | A | Raman and infrared | 14.0 | Br 84% |
| 41 | 70.9 | 2.13 | A | Raman and infrared | 15.6 | Br 76%, Np 16% |
| 42 | 71.4 | 2.14 | A | Raman and infrared | 14.6 | Br 81% |
| 43 | 73.1 | 2.19 | A | Raman and infrared | 17.5 | Br 86% |
| 44 | 74.6 | 2.24 | A | Raman and infrared | 20.3 | Br 75%, Np 16% |
| 45 | 75.8 | 2.27 | A | Raman and infrared | 11.2 | Br 85% |
| 46 | 77.9 | 2.34 | A | Raman and infrared | 11.6 | Br 78%, Np 16% |
| 47 | 78.7 | 2.36 | A | Raman and infrared | 12.5 | Br 55%, K 28%, Np 17% |
| 48 | 79.9 | 2.39 | A | Raman and infrared | 11.9 | Br 58%, K 26%, Np 16% |
| 49 | 80.5 | 2.41 | A | Raman and infrared | 18.3 | Br 67%, Np 17%, K 16% |
| 50 | 82.4 | 2.47 | A | Raman and infrared | 9.7 | Br 66%, K 29% |
| 51 | 83.4 | 2.50 | A | Raman and infrared | 19.0 | Br 68%, Np 19% |
| 52 | 84.0 | 2.52 | A | Raman and infrared | 14.9 | Br 73% |
| 53 | 84.8 | 2.54 | A | Raman and infrared | 12.2 | Br 79% |
| 54 | 87.3 | 2.62 | A | Raman and infrared | 13.1 | Br 80% |
| 55 | 88.0 | 2.64 | A | Raman and infrared | 16.8 | Br 88% |
| 56 | 89.4 | 2.68 | A | Raman and infrared | 7.4 | Br 89% |
| 57 | 90.5 | 2.71 | A | Raman and infrared | 10.2 | Br 81%, Np 16% |
| 58 | 92.1 | 2.76 | A | Raman and infrared | 11.8 | Br 79% |
| 59 | 93.8 | 2.81 | A | Raman and infrared | 17.2 | Br 72%, Np 16% |
| 60 | 96.7 | 2.90 | A | Raman and infrared | 11.5 | Br 85% |
| 61 | 97.8 | 2.93 | A | Raman and infrared | 16.5 | Br 65%, K 23% |
| 62 | 98.4 | 2.95 | A | Raman and infrared | 7.9 | Br 52%, K 41% |
| 63 | 102.0 | 3.06 | A | Raman and infrared | 8.2 | Br 68%, K 27% |
| 64 | 105.7 | 3.17 | A | Raman and infrared | 9.8 | Br 86% |
| 65 | 109.0 | 3.27 | A | Raman and infrared | 3.6 | Br 94% |
| 66 | 110.1 | 3.30 | A | Raman and infrared | 5.2 | K 60%, Br 38% |
| 67 | 112.1 | 3.36 | A | Raman and infrared | 8.8 | Br 53%, K 45% |
| 68 | 114.4 | 3.43 | A | Raman and infrared | 6.7 | Br 91% |
| 69 | 115.7 | 3.47 | A | Raman and infrared | 8.9 | Br 83% |
| 70 | 118.0 | 3.54 | A | Raman and infrared | 7.8 | Br 90% |
| 71 | 120.6 | 3.61 | A | Raman and infrared | 9.5 | Br 87% |
| 72 | 122.7 | 3.68 | A | Raman and infrared | 10.4 | Br 66%, K 32% |
| 73 | 126.4 | 3.79 | A | Raman and infrared | 4.6 | Br 87% |
| 74 | 127.8 | 3.83 | A | Raman and infrared | 7.9 | Br 90% |
| 75 | 131.5 | 3.94 | A | Raman and infrared | 9.8 | Br 87% |
| 76 | 133.0 | 3.99 | A | Raman and infrared | 5.5 | Br 58%, K 39% |
| 77 | 134.6 | 4.03 | A | Raman and infrared | 7.5 | Br 64%, K 29% |
| 78 | 137.2 | 4.11 | A | Raman and infrared | 5.0 | Br 93% |
| 79 | 138.7 | 4.16 | A | Raman and infrared | 8.9 | Br 86% |
| 80 | 141.6 | 4.24 | A | Raman and infrared | 9.4 | Br 93% |
| 81 | 145.5 | 4.36 | A | Raman and infrared | 10.3 | Br 92% |
| 82 | 147.5 | 4.42 | A | Raman and infrared | 8.4 | Br 95% |
| 83 | 154.5 | 4.63 | A | Raman and infrared | 5.2 | Br 74%, Np 24% |
| 84 | 156.1 | 4.68 | A | Raman and infrared | 7.7 | Br 94% |
| 85 | 159.1 | 4.77 | A | Raman and infrared | 3.0 | K 56%, Br 40% |
| 86 | 161.7 | 4.85 | A | Raman and infrared | 8.7 | Br 77%, Np 21% |
| 87 | 165.1 | 4.95 | A | Raman and infrared | 6.4 | Br 84% |
| 88 | 167.5 | 5.02 | A | Raman and infrared | 9.9 | Br 75%, Np 18% |
| 89 | 169.4 | 5.08 | A | Raman and infrared | 15.8 | Br 78%, Np 16% |
| 90 | 173.5 | 5.20 | A | Raman and infrared | 6.9 | Br 83% |
| 91 | 175.6 | 5.26 | A | Raman and infrared | 11.8 | Br 76%, Np 22% |
| 92 | 177.5 | 5.32 | A | Raman and infrared | 12.3 | Br 71%, Np 27% |
| 93 | 187.6 | 5.62 | A | Raman and infrared | 7.9 | Br 79%, Np 21% |
| 94 | 188.1 | 5.64 | A | Raman and infrared | 9.5 | Br 82%, Np 18% |
| 95 | 189.5 | 5.68 | A | Raman and infrared | 8.3 | Br 79%, Np 20% |
| 96 | 191.4 | 5.74 | A | Raman and infrared | 9.2 | Br 83%, Np 16% |
| 97 | 195.9 | 5.87 | A | Raman and infrared | 8.1 | Br 82%, Np 18% |
| 98 | 198.0 | 5.94 | A | Raman and infrared | 8.2 | Br 75%, Np 24% |
| 99 | 204.6 | 6.13 | A | Raman and infrared | 4.7 | Br 62%, Np 37% |
| 100 | 209.3 | 6.27 | A | Raman and infrared | 2.2 | Br 72%, Np 27% |
| 101 | 210.9 | 6.32 | A | Raman and infrared | 5.4 | Br 73%, Np 27% |
| 102 | 213.0 | 6.38 | A | Raman and infrared | 5.1 | Br 67%, Np 32% |
| 103 | 218.3 | 6.54 | A | Raman and infrared | 3.0 | Br 66%, Np 34% |
| 104 | 221.9 | 6.65 | A | Raman and infrared | 2.7 | Br 95%; stretches Br–Br |
| 105 | 259.8 | 7.79 | A | Raman and infrared | 2.1 | Br 99%; stretches Br–Br |

The eigenvectors of the lowest and highest modes follow, weighted by mass and of unit length, with one partner of any degenerate set:

| Atom | 11 cm⁻¹ (A) | 16 cm⁻¹ (A) | 20 cm⁻¹ (A) | 222 cm⁻¹ (A) | 260 cm⁻¹ (A) |
| --- | --- | --- | --- | --- | --- |
| K1 | 0.062 0.086 -0.003 | 0.092 0.137 -0.008 | 0.024 -0.052 -0.127 | 0.007 -0.024 0.006 | 0.022 -0.017 -0.005 |
| K2 | 0.054 -0.001 -0.017 | 0.073 -0.006 0.002 | 0.000 0.009 0.036 | -0.023 0.027 0.008 | -0.009 -0.003 0.003 |
| K3 | -0.008 0.110 0.029 | 0.069 -0.029 0.029 | 0.007 -0.156 0.047 | -0.008 0.012 0.001 | -0.001 0.002 -0.005 |
| Br1 | -0.292 -0.355 -0.224 | 0.205 0.158 0.183 | 0.011 0.038 0.090 | -0.013 -0.008 0.016 | 0.003 0.005 -0.011 |
| Br2 | -0.080 0.011 0.011 | -0.011 0.066 0.021 | -0.024 -0.048 0.023 | -0.013 -0.009 -0.013 | 0.001 0.001 -0.001 |
| Br3 | 0.064 0.086 -0.147 | 0.101 0.132 -0.127 | 0.019 -0.095 0.096 | -0.013 0.009 -0.005 | 0.535 -0.395 0.160 |
| Br4 | -0.132 -0.357 0.257 | 0.127 0.126 -0.097 | 0.024 -0.012 -0.025 | -0.010 -0.022 -0.024 | -0.003 -0.002 -0.003 |
| Br5 | 0.049 0.080 -0.107 | 0.109 0.149 -0.109 | 0.066 -0.065 0.002 | 0.013 -0.013 0.000 | -0.553 0.406 -0.184 |
| Br6 | 0.102 -0.019 -0.054 | -0.045 -0.060 0.012 | -0.019 -0.039 -0.058 | 0.002 0.011 0.029 | 0.001 0.000 0.004 |
| Br7 | 0.031 -0.003 -0.091 | -0.202 -0.290 -0.010 | -0.059 0.075 -0.083 | -0.006 0.085 0.141 | -0.002 -0.002 -0.004 |
| Br8 | -0.005 0.043 -0.030 | -0.032 -0.064 -0.013 | -0.104 0.025 -0.105 | 0.367 -0.346 0.387 | 0.005 -0.008 0.006 |
| Br9 | 0.004 0.039 -0.014 | 0.017 0.023 0.067 | -0.055 -0.121 0.111 | -0.016 -0.005 0.003 | 0.014 0.010 -0.004 |
| Br10 | -0.043 0.095 0.092 | -0.013 -0.023 0.054 | -0.130 0.067 0.035 | 0.044 -0.014 0.092 | 0.000 0.002 0.002 |
| Br11 | -0.083 0.037 0.041 | 0.029 -0.071 0.050 | 0.312 0.057 -0.038 | -0.011 -0.016 -0.027 | 0.000 0.000 0.000 |
| Br12 | -0.004 0.011 -0.025 | -0.043 -0.111 0.064 | 0.302 0.329 -0.082 | 0.029 -0.025 0.007 | -0.003 0.005 -0.003 |
| Br13 | 0.049 -0.088 -0.091 | -0.145 -0.021 -0.003 | -0.056 -0.011 0.019 | -0.042 0.007 -0.002 | -0.007 0.000 0.000 |
| Br14 | 0.044 0.000 -0.090 | -0.040 -0.017 -0.142 | -0.010 -0.042 -0.016 | -0.003 0.023 0.049 | 0.001 -0.011 0.001 |
| Br15 | -0.002 0.040 0.095 | 0.021 -0.031 0.066 | -0.059 -0.070 0.007 | 0.008 -0.006 -0.005 | -0.002 0.002 0.000 |
| Br16 | -0.043 -0.013 0.010 | -0.118 -0.036 -0.002 | 0.128 -0.061 -0.124 | -0.015 -0.010 0.010 | 0.007 0.016 -0.018 |
| Br17 | 0.097 0.040 -0.028 | 0.114 0.055 0.012 | -0.005 -0.062 -0.020 | 0.004 0.012 0.001 | 0.008 -0.005 0.011 |
| Br18 | 0.073 0.089 -0.028 | 0.013 0.119 -0.065 | 0.012 -0.055 -0.109 | 0.069 0.020 -0.013 | 0.010 -0.002 0.001 |
| Br19 | -0.044 0.079 0.043 | 0.033 0.053 0.023 | -0.155 0.017 -0.063 | -0.380 0.339 -0.433 | -0.002 0.004 -0.004 |
| Br20 | 0.019 0.122 0.102 | 0.024 0.169 0.065 | -0.069 -0.006 0.141 | 0.077 -0.013 0.005 | 0.030 -0.004 0.002 |
| Br21 | -0.014 -0.060 0.069 | -0.008 -0.142 0.108 | -0.091 0.018 0.149 | -0.005 -0.010 -0.006 | 0.003 0.008 0.008 |
| Br22 | -0.060 0.047 0.053 | -0.012 -0.047 0.097 | 0.004 0.365 0.171 | -0.033 0.000 -0.004 | 0.001 0.000 -0.001 |
| Br23 | 0.065 0.025 -0.073 | 0.052 0.024 0.073 | 0.039 -0.057 0.042 | 0.125 0.028 -0.014 | 0.028 0.001 0.000 |
| Br24 | 0.007 0.057 -0.035 | 0.034 0.100 -0.026 | 0.117 -0.034 -0.095 | 0.010 0.002 0.011 | 0.057 -0.029 0.107 |
| Br25 | 0.038 -0.045 0.137 | -0.006 0.059 0.029 | -0.062 -0.015 0.038 | -0.003 -0.014 -0.018 | 0.002 0.003 -0.003 |
| Br26 | 0.055 0.074 0.155 | 0.074 0.030 -0.003 | 0.011 -0.036 0.013 | -0.016 -0.103 0.023 | 0.001 -0.004 0.001 |
| Br27 | -0.047 -0.020 0.015 | -0.059 -0.089 -0.104 | -0.063 -0.031 -0.022 | -0.017 0.058 -0.019 | -0.004 0.004 -0.001 |
| Br28 | 0.028 0.022 -0.110 | -0.130 -0.180 -0.241 | -0.075 0.054 -0.056 | 0.059 0.024 0.004 | 0.001 -0.001 0.002 |
| Np1 | -0.135 -0.232 0.053 | 0.064 0.083 0.047 | -0.060 -0.039 0.042 | 0.016 0.018 0.017 | 0.002 -0.004 0.010 |
| Np2 | -0.041 -0.009 0.066 | -0.038 -0.129 0.111 | 0.201 0.187 0.009 | 0.006 0.038 0.006 | -0.008 -0.014 0.004 |
| Np3 | 0.118 0.055 -0.105 | 0.058 0.081 -0.052 | 0.042 -0.101 -0.098 | -0.113 -0.031 -0.002 | -0.047 0.019 -0.053 |
| Np4 | 0.016 0.116 0.164 | 0.009 0.094 0.083 | -0.113 -0.038 0.090 | -0.031 0.077 -0.036 | -0.033 0.001 -0.003 |
| Np5 | 0.071 -0.031 -0.143 | -0.239 -0.218 -0.186 | -0.089 -0.037 -0.049 | 0.011 -0.110 -0.102 | 0.004 0.002 0.006 |

### Convergence and error bars

To test the settings, a mode was frozen in, by 0.03 Å for the atom that moves most, in both senses. The table has its normal coordinate Q in Å √amu, and the returned forces projected on it, in eV/(Å √amu). The frequency is 521.47 times the root of (F₋ − F₊)/2Q.

| Mode | k-mesh | Cutoff (eV) | Q | F₊ | F₋ | cm⁻¹ |
| --- | --- | --- | --- | --- | --- | --- |
| 11 cm⁻¹ (A) | 4×3×3 | 396 | 0.52443 | -0.000204 | 0.000243 | 10.76 |
| 11 cm⁻¹ (A) | 5×5×5 | 396 | 0.52443 | -0.000204 | 0.000243 | 10.76 |
| 11 cm⁻¹ (A) | 4×3×3 | 514 | 0.52443 | -0.000206 | 0.000242 | 10.77 |
| 260 cm⁻¹ (A) | 4×3×3 | 396 | 0.37758 | -0.082768 | 0.106762 | 261.25 |
| 260 cm⁻¹ (A) | 5×5×5 | 396 | 0.37758 | -0.082768 | 0.106762 | 261.25 |
| 260 cm⁻¹ (A) | 4×3×3 | 514 | 0.37758 | -0.082699 | 0.106761 | 261.20 |

So the mode at 11 cm⁻¹ (A) moves by 0.00 for the finer mesh, 0.01 for the higher cutoff, 0.03 for freezing the mode in place of single atoms and 0.12 for the noise in the force constants, which add in quadrature to ±0.2 cm⁻¹.

So the mode at 260 cm⁻¹ (A) moves by 0.00 for the finer mesh, 0.05 for the higher cutoff, 1.43 for freezing the mode in place of single atoms and 0.00 for the noise in the force constants, which add in quadrature to ±1.5 cm⁻¹.

The error bars are numerical, and rounded up. They leave out the functional's own error, which is usually the larger, and all effects of temperature.

### Against the learned potential

The search kept no frequencies for this cell, so they can't be compared.


```
Our DFT code, r²SCAN+rVV10+U with spin, the search for a lower electronic state: 36 atoms (P1 at rest), 2×2×2 k-points, 396 eV, 78 s on one NVIDIA H100 GPU
Our DFT code, r²SCAN+rVV10+U with spin, a relaxation of the cell and the atoms: 36 atoms (P1 at rest), 4×3×3 k-points, 396 eV, 71 s on one NVIDIA H100 GPU
Our DFT code, r²SCAN+rVV10+U with spin, the forces and stress at rest: 36 atoms (P1 at rest), 4×3×3 k-points, 396 eV, 8 s on one NVIDIA H100 GPU
Our DFT code, r²SCAN+rVV10+U with spin, the forces of a displaced cell: 36 atoms (P1 at rest), 4×3×3 k-points, 396 eV, 8 s (median of 216 runs) on one NVIDIA H100 GPU
Our DFT code, r²SCAN+rVV10+U with spin, the forces of a frozen mode: 36 atoms (P1 at rest), 4×3×3 k-points, 396 eV, 8 s (median of 4 runs) on one NVIDIA H100 GPU
Our DFT code, r²SCAN+rVV10+U with spin, the forces of a frozen mode: 36 atoms (P1 at rest), 5×5×5 k-points, 396 eV, 16 s (median of 4 runs) on one NVIDIA H100 GPU
Our DFT code, r²SCAN+rVV10+U with spin, the forces of a frozen mode: 36 atoms (P1 at rest), 4×3×3 k-points, 514 eV, 10 s (median of 4 runs) on one NVIDIA H100 GPU
```

### Limits

Only Γ was calculated, so these modes say nothing of distortions that enlarge the cell. They are harmonic, at 0 K.

## Permittivity and Born charges: polymorph S8 of K3Np5Br28

### The electrons' response

A steady field polarises the electrons while the nuclei stay where they are. Density-functional perturbation theory gives that response, local fields included, here in HSE06 in our DFT code, starting from a mesh of 3×3×3 k-points. The cell is the one that was relaxed for the vibrations, in r²SCAN+rVV10 with a Hubbard U of 3.42 eV on Np, and the axes are its Cartesian ones. The gap in this run is 1.19 eV. Our DFT code warns that this mesh is coarse for a field, which can put ε∞ off by several percent.

It returned the following, as our script lays it out, with the sites numbered from 0 in the order K1, K2, K3, Br1, Br2, Br3, Br4, Br5, Br6, Br7, Br8, Br9, Br10, Br11, Br12, Br13, Br14, Br15, Br16, Br17, Br18, Br19, Br20, Br21, Br22, Br23, Br24, Br25, Br26, Br27, Br28, Np1, Np2, Np3, Np4, Np5.

```
ε∞ (high frequency):
     3.87330   -0.56929    0.36929
    -0.56929    3.79369   -0.56786
     0.36929   -0.56786    4.02461
Born effective charges (e):
site 0 (K):
     1.36939   -0.55393   -0.03382
    -0.40808    1.39752   -0.01372
     0.11430   -0.17094    1.13638
site 1 (K):
     1.32030   -0.09172    0.13468
     0.08188    1.41947   -0.13763
     0.15539   -0.20321    1.33516
site 2 (K):
     1.11103    0.04371   -0.05885
     0.23665    1.22569    0.06296
    -0.09897    0.04487    1.21198
site 3 (Br):
    -0.87458   -0.22079    0.73348
    -0.15949   -0.73232    0.52036
     0.64878    0.60167   -1.42828
site 4 (Br):
    -0.44600   -0.22030   -0.01512
    -0.12036   -0.69041    0.30651
    -0.20453    0.32081   -2.30501
site 5 (Br):
     0.40092   -0.23077   -0.21920
    -0.06335   -0.21024    0.15915
    -0.13209    0.06070   -0.09029
site 6 (Br):
    -1.06681   -0.49290   -0.58000
    -0.11853   -0.88835   -0.63297
    -0.60927   -0.86112   -1.28060
site 7 (Br):
     0.75122   -0.83527    0.55012
    -0.90673    0.85553   -0.64424
     0.26326   -0.37971   -0.48552
site 8 (Br):
    -0.23345    0.02916   -0.20738
    -0.07392   -1.35626    0.64755
    -0.12071    0.51453   -1.83557
site 9 (Br):
    -1.18868    0.59942   -1.06410
     1.24520   -1.18673    0.80066
    -1.01699   -0.13356   -2.97091
site 10 (Br):
     1.44397   -0.99408    1.15459
    -1.69319    0.61497   -1.30305
     2.00512   -1.24126    1.31078
site 11 (Br):
    -2.68158    0.11798    0.26222
     0.55946   -0.71827    0.00970
     0.26469   -0.04681   -0.65864
site 12 (Br):
    -0.00781   -0.09423   -0.37398
    -0.15514   -0.24146    0.12952
    -0.03533   -0.17861   -1.34461
site 13 (Br):
    -0.58124   -0.03800   -0.35377
    -0.32358   -0.94265   -0.66281
    -0.24878   -0.35639   -1.33495
site 14 (Br):
    -1.75142    1.11470   -0.44381
     0.86066   -1.18075    0.40493
    -0.25141    0.34423   -0.79164
site 15 (Br):
    -1.53286    0.38248   -0.06724
     0.52408   -0.93094    0.01412
    -0.05656   -0.04193   -0.25782
site 16 (Br):
    -0.20679    0.11280   -0.26994
     0.18651   -0.91165    0.57213
    -0.19883    0.38572   -1.97031
site 17 (Br):
    -2.26430    1.34583   -0.04603
     1.12801   -1.14026    0.05238
     0.33835   -0.16343   -0.53016
site 18 (Br):
    -0.95570   -0.25202    0.37480
    -0.73388   -1.09497    0.80569
     0.82917    0.69860   -1.36656
site 19 (Br):
    -0.65191    0.21160   -0.07061
     0.03203   -1.93140    0.15961
    -0.13945    0.23820   -0.69420
site 20 (Br):
    -1.86150   -0.02939    0.29748
    -0.00222   -0.47873    0.03566
     0.15113    0.06961   -0.54522
site 21 (Br):
    -0.66079    0.35895   -0.18427
     0.83216   -0.37075   -0.03391
    -0.74589   -0.06934   -0.52821
site 22 (Br):
    -1.76830    0.38411   -0.21823
     0.23502   -0.48546    0.11437
     0.02435    0.05238   -0.43232
site 23 (Br):
    -0.83095   -0.21556   -0.62821
    -0.20858   -0.76947   -0.36829
    -0.53359   -0.55619   -1.68184
site 24 (Br):
     0.16830    0.04160    0.12552
    -0.62331   -0.56074    0.51597
     0.96335    0.62261   -0.81418
site 25 (Br):
    -1.71792   -0.27794    0.17867
    -0.48600   -0.60486    0.04158
     0.17607    0.05886   -0.50697
site 26 (Br):
    -1.19018    0.92864   -0.17684
     0.57227   -1.30425   -0.22071
    -0.41052    0.07375   -1.44939
site 27 (Br):
    -0.36459   -0.13325    0.04647
    -0.15219   -0.88185    0.34983
    -0.04469    0.34869   -2.00288
site 28 (Br):
    -0.73796   -0.01900    0.04739
    -0.03692   -1.83937    0.24756
     0.04691    0.28877   -0.70311
site 29 (Br):
    -1.20954    0.58035    0.15134
     0.75200   -1.18881    0.22943
     0.12150    0.14884   -0.41218
site 30 (Br):
    -1.99442   -0.47163    0.04280
    -0.18003   -0.37160    0.07628
     0.04270   -0.03045   -0.41586
site 31 (Np):
     4.26520   -0.23682   -0.28894
    -0.78480    3.59820   -0.15979
    -0.03837   -0.15997    5.15913
site 32 (Np):
     3.72546   -0.96080    0.87880
     0.64464    4.08906   -0.45388
    -0.91201   -0.32784    4.57417
site 33 (Np):
     3.93003   -0.23357   -0.54563
     0.10871    3.50809    0.02637
     0.25896   -0.40721    4.39530
site 34 (Np):
     4.37737    0.15297   -0.04022
    -0.29838    3.33190   -0.44026
    -0.47572   -0.06608    4.82943
site 35 (Np):
     3.91608    0.19767    0.90781
    -0.47059    2.97212   -1.21105
    -0.13032    0.52120    4.88489
```

The principal values of the electronic permittivity ε∞ are 3.205, 3.582 and 4.905, with a mean of 3.897. Their square roots, 1.790, 1.893 and 2.215, are the refractive indices well below the gap and above the vibrations.

The log of the vibrations tells of how the relaxation changed the structure, the spins and the U.

The response to an electric field is in the hybrid HSE06, without a U, on the same structure and in the same spin order.

### Born charges

A Born charge Z*(αβ) is the dipole along α that appears for each Å that the atom moves along β, which is also the force along β in a field along α. The charges have to sum to zero over the cell. The printed tensors come to the following in e, for one atom of each site:

| Site | Atoms | Mean | Principal values of the symmetric part |
| --- | --- | --- | --- |
| K1 | 1 | 1.301 | 0.90 1.13 1.88 |
| K2 | 1 | 1.358 | 1.13 1.36 1.59 |
| K3 | 1 | 1.183 | 0.98 1.25 1.32 |
| Br1 | 1 | -1.012 | -2.13 -0.60 -0.30 |
| Br2 | 1 | -1.147 | -2.37 -0.75 -0.33 |
| Br3 | 1 | 0.033 | -0.28 -0.12 0.50 |
| Br4 | 1 | -1.079 | -2.23 -0.72 -0.28 |
| Br5 | 1 | 0.374 | -0.67 -0.06 1.86 |
| Br6 | 1 | -1.142 | -2.23 -0.98 -0.21 |
| Br7 | 1 | -1.782 | -3.66 -1.53 -0.16 |
| Br8 | 1 | 1.123 | -0.40 -0.20 3.98 |
| Br9 | 1 | -1.353 | -2.77 -0.67 -0.61 |
| Br10 | 1 | -0.531 | -1.38 -0.29 0.07 |
| Br11 | 1 | -0.953 | -1.79 -0.60 -0.48 |
| Br12 | 1 | -1.241 | -2.63 -0.68 -0.41 |
| Br13 | 1 | -0.907 | -1.78 -0.69 -0.25 |
| Br14 | 1 | -1.030 | -2.19 -0.73 -0.16 |
| Br15 | 1 | -1.312 | -3.07 -0.53 -0.34 |
| Br16 | 1 | -1.139 | -2.41 -0.54 -0.47 |
| Br17 | 1 | -1.093 | -1.98 -0.74 -0.57 |
| Br18 | 1 | -0.962 | -1.90 -0.54 -0.44 |
| Br19 | 1 | -0.520 | -1.29 -0.52 0.25 |
| Br20 | 1 | -0.895 | -1.85 -0.48 -0.36 |
| Br21 | 1 | -1.094 | -2.16 -0.59 -0.53 |
| Br22 | 1 | -0.402 | -1.49 -0.13 0.41 |
| Br23 | 1 | -0.943 | -1.86 -0.49 -0.48 |
| Br24 | 1 | -1.315 | -2.04 -1.48 -0.42 |
| Br25 | 1 | -1.083 | -2.10 -0.82 -0.32 |
| Br26 | 1 | -1.093 | -1.90 -0.75 -0.63 |
| Br27 | 1 | -0.937 | -1.87 -0.71 -0.23 |
| Br28 | 1 | -0.927 | -2.06 -0.42 -0.31 |
| Np1 | 1 | 4.341 | 3.30 4.53 5.19 |
| Np2 | 1 | 4.130 | 3.63 3.96 4.80 |
| Np3 | 1 | 3.944 | 3.45 3.92 4.47 |
| Np4 | 1 | 4.180 | 3.28 4.29 4.97 |
| Np5 | 1 | 3.924 | 2.91 3.78 5.09 |

The mean Born charges are +1.28 on K (nominally +1), -0.87 on Br (nominally -1) and +4.10 on Np (nominally +5). A Born charge differs from the ion's own charge because electrons shift along the bonds as their lengths change. The nominal charges are only those assumed for the formula, and needn't be the ions' own.

### The lattice's part

In a slow field the ions move too, along the modes that were calculated for the vibrations at Γ. A mode with the mass-weighted eigenvector e has the dipole p(α) = Σ Z*(αβ) e(β)/√m, summed over the atoms, and adds 4π(e²/4πε₀) p(α) p(β)/(V ω²) to the permittivity, where e²/4πε₀ = 14.400 eV Å.

For the mode that adds most, at 11 cm⁻¹ (A), |p|² is 0.00138 e²/amu, ω² is 0.00042 eV/Å²/amu and V is 1278.47 Å³. So it adds 4π × 14.400 × 0.00138/(1278.47 × 0.00042) = 0.460 to the trace, or 0.153 to the mean. All the real modes that carry a dipole follow.

| cm⁻¹ | Symmetry | Dipole p (e/√amu) | Δε xx | yy | zz | yz | xz | xy | Mean |
| --- | --- | --- | --- | --- | --- | --- | --- | --- | --- |
| 10.7 | A | 0.0217 0.0296 -0.0056 | 0.158 | 0.292 | 0.010 | -0.055 | -0.040 | 0.214 | 0.153 |
| 16.0 | A | 0.0055 0.0264 -0.0090 | 0.005 | 0.104 | 0.012 | -0.036 | -0.007 | 0.022 | 0.040 |
| 19.6 | A | -0.0023 -0.0385 -0.0065 | 0.001 | 0.148 | 0.004 | 0.025 | 0.001 | 0.009 | 0.051 |
| 21.9 | A | -0.0101 -0.0119 -0.0114 | 0.008 | 0.011 | 0.010 | 0.011 | 0.009 | 0.010 | 0.010 |
| 25.3 | A | -0.0198 0.0094 -0.0138 | 0.023 | 0.005 | 0.012 | -0.008 | 0.016 | -0.011 | 0.013 |
| 25.7 | A | -0.0399 0.0003 -0.0047 | 0.093 | 0.000 | 0.001 | 0.000 | 0.011 | -0.001 | 0.032 |
| 27.4 | A | -0.0193 0.0065 0.0183 | 0.019 | 0.002 | 0.017 | 0.006 | -0.018 | -0.006 | 0.013 |
| 28.9 | A | -0.0296 0.0619 -0.0005 | 0.040 | 0.177 | 0.000 | -0.002 | 0.001 | -0.084 | 0.072 |
| 30.0 | A | 0.0180 -0.0038 -0.0004 | 0.014 | 0.001 | 0.000 | 0.000 | 0.000 | -0.003 | 0.005 |
| 32.1 | A | 0.0055 0.0001 -0.0386 | 0.001 | 0.000 | 0.056 | 0.000 | -0.008 | 0.000 | 0.019 |
| 32.9 | A | -0.0263 0.0583 -0.0268 | 0.025 | 0.121 | 0.026 | -0.056 | 0.025 | -0.055 | 0.057 |
| 33.8 | A | 0.0091 0.0010 -0.0430 | 0.003 | 0.000 | 0.062 | -0.001 | -0.013 | 0.000 | 0.022 |
| 34.9 | A | -0.0398 0.0468 -0.0042 | 0.050 | 0.069 | 0.001 | -0.006 | 0.005 | -0.059 | 0.040 |
| 36.8 | A | -0.0425 -0.0030 0.0404 | 0.051 | 0.000 | 0.046 | -0.003 | -0.049 | 0.004 | 0.033 |
| 37.5 | A | -0.0072 -0.0109 0.0082 | 0.001 | 0.003 | 0.002 | -0.002 | -0.002 | 0.002 | 0.002 |
| 38.9 | A | -0.0017 0.0573 -0.0395 | 0.000 | 0.084 | 0.040 | -0.058 | 0.002 | -0.002 | 0.041 |
| 41.4 | A | -0.0019 0.0239 0.0395 | 0.000 | 0.013 | 0.035 | 0.021 | -0.002 | -0.001 | 0.016 |
| 44.1 | A | -0.0308 0.0615 -0.0192 | 0.019 | 0.075 | 0.007 | -0.023 | 0.012 | -0.037 | 0.034 |
| 44.9 | A | -0.0351 -0.0002 0.0091 | 0.024 | 0.000 | 0.002 | 0.000 | -0.006 | 0.000 | 0.008 |
| 45.0 | A | 0.0015 -0.0480 0.0149 | 0.000 | 0.044 | 0.004 | -0.014 | 0.000 | -0.001 | 0.016 |
| 47.6 | A | -0.0168 0.0563 0.0564 | 0.005 | 0.054 | 0.054 | 0.054 | -0.016 | -0.016 | 0.038 |
| 48.3 | A | 0.0108 0.0369 0.0046 | 0.002 | 0.022 | 0.000 | 0.003 | 0.001 | 0.007 | 0.008 |
| 48.5 | A | -0.0115 0.0269 0.0027 | 0.002 | 0.012 | 0.000 | 0.001 | -0.001 | -0.005 | 0.005 |
| 49.7 | A | 0.0449 -0.0504 -0.0050 | 0.031 | 0.040 | 0.000 | 0.004 | -0.003 | -0.035 | 0.024 |
| 52.4 | A | -0.0245 -0.0356 0.0330 | 0.008 | 0.018 | 0.015 | -0.016 | -0.011 | 0.012 | 0.014 |
| 52.7 | A | -0.0039 0.0194 -0.0624 | 0.000 | 0.005 | 0.054 | -0.017 | 0.003 | -0.001 | 0.020 |
| 54.2 | A | -0.0285 0.0322 0.0610 | 0.011 | 0.014 | 0.049 | 0.026 | -0.023 | -0.012 | 0.024 |
| 54.4 | A | 0.0096 0.0702 0.0041 | 0.001 | 0.064 | 0.000 | 0.004 | 0.001 | 0.009 | 0.022 |
| 55.0 | A | 0.0108 -0.1283 0.0247 | 0.001 | 0.210 | 0.008 | -0.040 | 0.003 | -0.018 | 0.073 |
| 55.3 | A | 0.0054 0.0092 -0.0389 | 0.000 | 0.001 | 0.019 | -0.005 | -0.003 | 0.001 | 0.007 |
| 58.3 | A | 0.0061 -0.0744 0.0530 | 0.000 | 0.063 | 0.032 | -0.045 | 0.004 | -0.005 | 0.032 |
| 59.1 | A | 0.0076 -0.0254 0.0381 | 0.001 | 0.007 | 0.016 | -0.011 | 0.003 | -0.002 | 0.008 |
| 59.7 | A | -0.0207 -0.0528 0.0396 | 0.005 | 0.030 | 0.017 | -0.023 | -0.009 | 0.012 | 0.017 |
| 61.2 | A | -0.0316 -0.0395 0.0619 | 0.010 | 0.016 | 0.039 | -0.025 | -0.020 | 0.013 | 0.022 |
| 63.0 | A | 0.0657 -0.0153 0.0322 | 0.042 | 0.002 | 0.010 | -0.005 | 0.020 | -0.010 | 0.018 |
| 65.3 | A | -0.0188 -0.0208 0.0656 | 0.003 | 0.004 | 0.039 | -0.012 | -0.011 | 0.004 | 0.015 |
| 66.7 | A | -0.0389 0.0436 -0.1455 | 0.013 | 0.016 | 0.183 | -0.055 | 0.049 | -0.015 | 0.071 |
| 68.5 | A | -0.0627 -0.0536 0.0441 | 0.032 | 0.024 | 0.016 | -0.019 | -0.023 | 0.028 | 0.024 |
| 69.5 | A | -0.0702 0.0269 0.0678 | 0.039 | 0.006 | 0.037 | 0.014 | -0.038 | -0.015 | 0.027 |
| 69.7 | A | -0.0401 -0.0271 0.0526 | 0.013 | 0.006 | 0.022 | -0.011 | -0.017 | 0.009 | 0.013 |
| 70.9 | A | -0.0869 0.1313 -0.0977 | 0.058 | 0.132 | 0.073 | -0.098 | 0.065 | -0.087 | 0.088 |
| 71.4 | A | -0.0706 -0.0086 -0.0114 | 0.038 | 0.001 | 0.001 | 0.001 | 0.006 | 0.005 | 0.013 |
| 73.1 | A | -0.0862 -0.0065 -0.0198 | 0.054 | 0.000 | 0.003 | 0.001 | 0.012 | 0.004 | 0.019 |
| 74.6 | A | 0.0452 0.0788 -0.0476 | 0.014 | 0.043 | 0.016 | -0.026 | -0.015 | 0.025 | 0.024 |
| 75.8 | A | -0.0053 -0.0463 0.1422 | 0.000 | 0.014 | 0.136 | -0.044 | -0.005 | 0.002 | 0.050 |
| 77.9 | A | 0.0602 0.0539 -0.0391 | 0.023 | 0.018 | 0.010 | -0.013 | -0.015 | 0.021 | 0.017 |
| 78.7 | A | 0.0134 -0.1734 0.0169 | 0.001 | 0.187 | 0.002 | -0.018 | 0.001 | -0.014 | 0.063 |
| 79.9 | A | 0.0113 -0.0276 0.0809 | 0.001 | 0.005 | 0.039 | -0.013 | 0.006 | -0.002 | 0.015 |
| 80.5 | A | -0.0448 0.0665 0.0081 | 0.012 | 0.026 | 0.000 | 0.003 | -0.002 | -0.018 | 0.013 |
| 82.4 | A | -0.0067 0.1489 -0.0473 | 0.000 | 0.126 | 0.013 | -0.040 | 0.002 | -0.006 | 0.046 |
| 83.4 | A | 0.0363 -0.0144 -0.0139 | 0.007 | 0.001 | 0.001 | 0.001 | -0.003 | -0.003 | 0.003 |
| 84.0 | A | 0.0288 -0.0487 0.0885 | 0.005 | 0.013 | 0.043 | -0.024 | 0.014 | -0.008 | 0.020 |
| 84.8 | A | 0.0126 0.0568 -0.0313 | 0.001 | 0.017 | 0.005 | -0.010 | -0.002 | 0.004 | 0.008 |
| 87.3 | A | 0.1066 -0.0769 0.0784 | 0.057 | 0.030 | 0.031 | -0.030 | 0.042 | -0.041 | 0.039 |
| 88.0 | A | 0.1140 -0.1477 0.1448 | 0.065 | 0.108 | 0.104 | -0.106 | 0.082 | -0.084 | 0.092 |
| 89.4 | A | 0.0340 -0.0254 -0.1546 | 0.006 | 0.003 | 0.115 | 0.019 | -0.025 | -0.004 | 0.041 |
| 90.5 | A | -0.0150 0.0057 -0.0589 | 0.001 | 0.000 | 0.016 | -0.002 | 0.004 | 0.000 | 0.006 |
| 92.1 | A | -0.0746 -0.0017 0.0132 | 0.025 | 0.000 | 0.001 | 0.000 | -0.004 | 0.001 | 0.009 |
| 93.8 | A | -0.0498 -0.0347 0.1738 | 0.011 | 0.005 | 0.132 | -0.026 | -0.038 | 0.008 | 0.049 |
| 96.7 | A | 0.1429 -0.1432 0.0082 | 0.084 | 0.084 | 0.000 | -0.005 | 0.005 | -0.084 | 0.056 |
| 97.8 | A | 0.1034 -0.1388 0.0995 | 0.043 | 0.077 | 0.040 | -0.056 | 0.041 | -0.058 | 0.053 |
| 98.4 | A | -0.1701 -0.0207 -0.0261 | 0.115 | 0.002 | 0.003 | 0.002 | 0.018 | 0.014 | 0.040 |
| 102.0 | A | -0.0474 -0.1232 0.0028 | 0.008 | 0.056 | 0.000 | -0.001 | 0.000 | 0.022 | 0.021 |
| 105.7 | A | -0.1355 0.1485 -0.1674 | 0.063 | 0.076 | 0.097 | -0.086 | 0.078 | -0.069 | 0.079 |
| 109.0 | A | -0.0205 0.0559 -0.1984 | 0.001 | 0.010 | 0.128 | -0.036 | 0.013 | -0.004 | 0.046 |
| 110.1 | A | 0.0743 0.0749 0.3441 | 0.018 | 0.018 | 0.376 | 0.082 | 0.081 | 0.018 | 0.137 |
| 112.1 | A | -0.0337 0.1247 -0.1211 | 0.003 | 0.048 | 0.045 | -0.046 | 0.013 | -0.013 | 0.032 |
| 114.4 | A | 0.0984 -0.0880 0.0837 | 0.028 | 0.023 | 0.021 | -0.022 | 0.024 | -0.025 | 0.024 |
| 115.7 | A | -0.1262 -0.0097 0.2255 | 0.046 | 0.000 | 0.146 | -0.006 | -0.082 | 0.004 | 0.064 |
| 118.0 | A | -0.0613 0.1109 -0.0413 | 0.010 | 0.034 | 0.005 | -0.013 | 0.007 | -0.019 | 0.016 |
| 120.6 | A | -0.0210 -0.0122 0.1296 | 0.001 | 0.000 | 0.044 | -0.004 | -0.007 | 0.001 | 0.015 |
| 122.7 | A | -0.0326 -0.0567 0.0805 | 0.003 | 0.008 | 0.017 | -0.012 | -0.007 | 0.005 | 0.009 |
| 126.4 | A | 0.0973 -0.0189 -0.0013 | 0.023 | 0.001 | 0.000 | 0.000 | 0.000 | -0.004 | 0.008 |
| 127.8 | A | 0.0142 0.0168 -0.1322 | 0.000 | 0.001 | 0.041 | -0.005 | -0.004 | 0.001 | 0.014 |
| 131.5 | A | 0.0968 -0.0010 -0.1985 | 0.021 | 0.000 | 0.088 | 0.000 | -0.043 | 0.000 | 0.036 |
| 133.0 | A | 0.0753 -0.1750 0.1198 | 0.012 | 0.067 | 0.031 | -0.046 | 0.020 | -0.029 | 0.037 |
| 134.6 | A | -0.2931 0.2232 -0.0874 | 0.183 | 0.106 | 0.016 | -0.041 | 0.054 | -0.139 | 0.102 |
| 137.2 | A | 0.1566 -0.1078 -0.0525 | 0.050 | 0.024 | 0.006 | 0.012 | -0.017 | -0.034 | 0.026 |
| 138.7 | A | 0.1416 -0.1435 -0.0536 | 0.040 | 0.041 | 0.006 | 0.015 | -0.015 | -0.041 | 0.029 |
| 141.6 | A | 0.2006 -0.1118 0.0408 | 0.077 | 0.024 | 0.003 | -0.009 | 0.016 | -0.043 | 0.035 |
| 145.5 | A | -0.0532 0.0679 0.1721 | 0.005 | 0.008 | 0.054 | 0.021 | -0.017 | -0.007 | 0.022 |
| 147.5 | A | -0.0381 0.0890 0.0214 | 0.003 | 0.014 | 0.001 | 0.003 | -0.001 | -0.006 | 0.006 |
| 154.5 | A | -0.1262 0.0978 -0.3848 | 0.026 | 0.015 | 0.239 | -0.061 | 0.078 | -0.020 | 0.093 |
| 156.1 | A | -0.0493 0.1106 0.0512 | 0.004 | 0.019 | 0.004 | 0.009 | -0.004 | -0.009 | 0.009 |
| 159.1 | A | 0.3473 -0.1970 0.0420 | 0.183 | 0.059 | 0.003 | -0.013 | 0.022 | -0.104 | 0.082 |
| 161.7 | A | -0.0310 -0.1325 0.1951 | 0.001 | 0.026 | 0.056 | -0.038 | -0.009 | 0.006 | 0.028 |
| 165.1 | A | -0.0951 0.0574 -0.3733 | 0.013 | 0.005 | 0.197 | -0.030 | 0.050 | -0.008 | 0.071 |
| 167.5 | A | 0.0415 -0.0262 -0.1870 | 0.002 | 0.001 | 0.048 | 0.007 | -0.011 | -0.001 | 0.017 |
| 169.4 | A | -0.0673 0.1782 -0.2312 | 0.006 | 0.043 | 0.072 | -0.055 | 0.021 | -0.016 | 0.040 |
| 173.5 | A | 0.1492 -0.3382 0.0874 | 0.028 | 0.146 | 0.010 | -0.038 | 0.017 | -0.065 | 0.062 |
| 175.6 | A | 0.0247 0.0799 0.0960 | 0.001 | 0.008 | 0.012 | 0.010 | 0.003 | 0.002 | 0.007 |
| 177.5 | A | 0.1045 0.1164 0.1104 | 0.013 | 0.017 | 0.015 | 0.016 | 0.014 | 0.015 | 0.015 |
| 187.6 | A | -0.2854 0.0454 0.2730 | 0.089 | 0.002 | 0.081 | 0.014 | -0.085 | -0.014 | 0.058 |
| 188.1 | A | 0.0890 0.0946 0.0262 | 0.009 | 0.010 | 0.001 | 0.003 | 0.003 | 0.009 | 0.006 |
| 189.5 | A | 0.2169 0.1868 -0.0066 | 0.050 | 0.037 | 0.000 | -0.001 | -0.002 | 0.043 | 0.029 |
| 191.4 | A | -0.1477 0.0057 0.0539 | 0.023 | 0.000 | 0.003 | 0.000 | -0.008 | -0.001 | 0.009 |
| 195.9 | A | -0.1987 0.0371 -0.1440 | 0.040 | 0.001 | 0.021 | -0.005 | 0.029 | -0.007 | 0.021 |
| 198.0 | A | -0.1994 -0.3658 0.0526 | 0.039 | 0.131 | 0.003 | -0.019 | -0.010 | 0.072 | 0.058 |
| 204.6 | A | 0.1345 0.1890 0.1826 | 0.017 | 0.033 | 0.031 | 0.032 | 0.023 | 0.023 | 0.027 |
| 209.3 | A | 0.3509 -0.0417 0.0267 | 0.108 | 0.002 | 0.001 | -0.001 | 0.008 | -0.013 | 0.037 |
| 210.9 | A | -0.0908 -0.0018 -0.3385 | 0.007 | 0.000 | 0.099 | 0.001 | 0.027 | 0.000 | 0.035 |
| 213.0 | A | -0.2034 0.0625 0.1518 | 0.035 | 0.003 | 0.020 | 0.008 | -0.026 | -0.011 | 0.019 |
| 218.3 | A | -0.3877 -0.0204 -0.0040 | 0.121 | 0.000 | 0.000 | 0.000 | 0.001 | 0.006 | 0.041 |
| 221.9 | A | 0.0925 -0.1633 0.1342 | 0.007 | 0.021 | 0.014 | -0.017 | 0.010 | -0.012 | 0.014 |
| 259.8 | A | -0.1083 0.1062 -0.0547 | 0.007 | 0.006 | 0.002 | -0.003 | 0.003 | -0.007 | 0.005 |

With ε∞, the static permittivity is:

```
 6.675  -1.433   0.671
-1.433   7.593  -1.807
 0.671  -1.807   7.818
```

Its principal values are 5.42, 6.51 and 10.15, with a mean of 7.36, of which the lattice gives 47%. It is the value at fixed cell shape, harmonic and at 0 K.

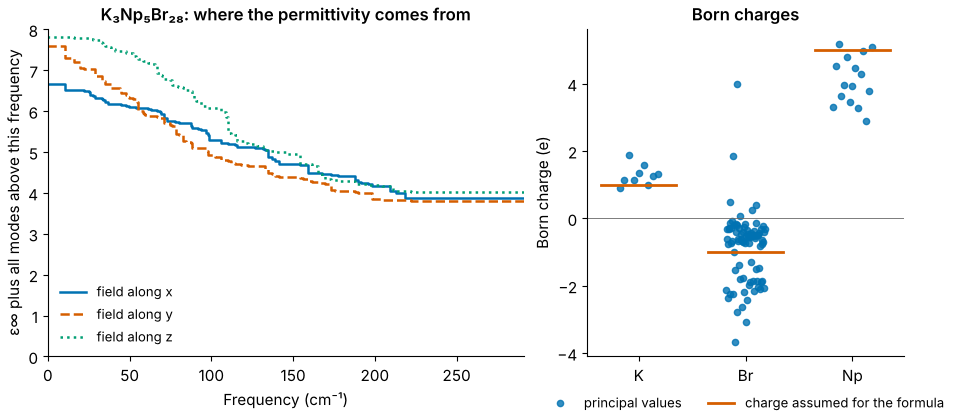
Left: the diagonal entries of the permittivity of polymorph S8 of K3Np5Br28, as ε∞ plus what each real polar mode adds, summed from the highest mode down, so that they reach the static values at zero frequency. Right: the three principal values of the Born charge of each site, by element.

### Longitudinal modes

A long longitudinal wave of polarisation carries its own field, which stiffens it. For a wave along the unit vector q, the dynamical matrix gains 4π(e²/4πε₀) (q·p)(q·p)′/(V q·ε∞·q) between any two polar modes. The table has the polar modes' frequencies in cm⁻¹, in order, without that field and for waves along each axis. A row needn't be one mode throughout, since the field mixes them.

| No field | q along x | q along y | q along z |
| --- | --- | --- | --- |
| 10.7 | 10.9 | 10.9 | 10.7 |
| 16.0 | 16.0 | 16.1 | 16.1 |
| 19.6 | 19.6 | 19.8 | 19.6 |
| 21.9 | 21.9 | 21.9 | 21.9 |
| 25.3 | 25.3 | 25.3 | 25.3 |
| 25.7 | 25.9 | 25.7 | 25.7 |
| 27.4 | 27.5 | 27.4 | 27.5 |
| 28.9 | 29.0 | 29.2 | 28.9 |
| 30.0 | 30.1 | 30.0 | 30.0 |
| 32.1 | 32.1 | 32.1 | 32.2 |
| 32.9 | 32.9 | 33.1 | 32.9 |
| 33.8 | 33.8 | 33.8 | 33.9 |
| 34.9 | 35.0 | 35.1 | 34.9 |
| 36.8 | 37.0 | 36.8 | 36.9 |
| 37.5 | 37.5 | 37.5 | 37.5 |
| 38.9 | 38.9 | 39.1 | 39.0 |
| 41.4 | 41.4 | 41.4 | 41.4 |
| 44.1 | 44.2 | 44.3 | 44.2 |
| 44.9 | 44.9 | 44.9 | 44.9 |
| 45.0 | 45.0 | 45.2 | 45.0 |
| 47.6 | 47.6 | 47.8 | 47.8 |
| 48.3 | 48.3 | 48.4 | 48.3 |
| 48.5 | 48.5 | 48.6 | 48.5 |
| 49.7 | 49.9 | 49.9 | 49.7 |
| 52.4 | 52.4 | 52.4 | 52.4 |
| 52.7 | 52.7 | 52.7 | 52.9 |
| 54.2 | 54.3 | 54.3 | 54.4 |
| 54.4 | 54.4 | 54.5 | 54.4 |
| 55.0 | 55.0 | 55.3 | 55.0 |
| 55.3 | 55.3 | 55.9 | 55.4 |
| 58.3 | 58.3 | 58.6 | 58.4 |
| 59.1 | 59.1 | 59.1 | 59.1 |
| 59.7 | 59.7 | 59.9 | 59.8 |
| 61.2 | 61.3 | 61.3 | 61.4 |
| 63.0 | 63.2 | 63.0 | 63.1 |
| 65.3 | 65.3 | 65.3 | 65.4 |
| 66.7 | 66.8 | 66.8 | 67.4 |
| 68.5 | 68.6 | 68.6 | 68.6 |
| 69.5 | 69.6 | 69.6 | 69.6 |
| 69.7 | 69.8 | 69.7 | 69.9 |
| 70.9 | 71.1 | 71.4 | 71.3 |
| 71.4 | 71.7 | 71.6 | 71.4 |
| 73.1 | 73.5 | 73.1 | 73.1 |
| 74.6 | 74.7 | 74.8 | 74.6 |
| 75.8 | 75.8 | 75.8 | 76.4 |
| 77.9 | 78.0 | 77.9 | 78.0 |
| 78.7 | 78.7 | 79.5 | 78.7 |
| 79.9 | 79.9 | 79.9 | 80.1 |
| 80.5 | 80.5 | 80.7 | 80.5 |
| 82.4 | 82.4 | 83.3 | 82.5 |
| 83.4 | 83.4 | 83.4 | 83.4 |
| 84.0 | 84.1 | 84.2 | 84.2 |
| 84.8 | 84.8 | 85.0 | 84.8 |
| 87.3 | 87.5 | 87.5 | 87.4 |
| 88.0 | 88.5 | 89.2 | 88.4 |
| 89.4 | 89.5 | 89.6 | 90.1 |
| 90.5 | 90.5 | 90.5 | 90.7 |
| 92.1 | 92.3 | 92.1 | 92.1 |
| 93.8 | 93.9 | 93.8 | 94.7 |
| 96.7 | 97.0 | 97.1 | 96.7 |
| 97.8 | 98.0 | 98.4 | 98.1 |
| 98.4 | 99.9 | 98.9 | 98.4 |
| 102.0 | 102.1 | 102.6 | 102.0 |
| 105.7 | 106.3 | 106.6 | 106.0 |
| 109.0 | 109.0 | 109.1 | 109.2 |
| 110.1 | 110.2 | 110.3 | 111.8 |
| 112.1 | 112.1 | 112.8 | 113.3 |
| 114.4 | 114.6 | 114.8 | 114.6 |
| 115.7 | 116.3 | 115.7 | 117.8 |
| 118.0 | 118.1 | 118.5 | 118.6 |
| 120.6 | 120.6 | 120.6 | 121.5 |
| 122.7 | 122.7 | 122.8 | 123.2 |
| 126.4 | 126.6 | 126.4 | 126.4 |
| 127.8 | 127.8 | 127.8 | 128.3 |
| 131.5 | 131.6 | 131.5 | 132.3 |
| 133.0 | 133.1 | 133.4 | 133.8 |
| 134.6 | 135.9 | 135.9 | 135.1 |
| 137.2 | 137.8 | 137.6 | 137.3 |
| 138.7 | 139.5 | 139.7 | 138.8 |
| 141.6 | 143.3 | 142.2 | 141.6 |
| 145.5 | 145.7 | 145.7 | 146.2 |
| 147.5 | 147.5 | 147.8 | 147.5 |
| 154.5 | 154.8 | 154.7 | 156.1 |
| 156.1 | 156.2 | 156.4 | 157.2 |
| 159.1 | 161.6 | 160.0 | 159.1 |
| 161.7 | 162.4 | 162.3 | 162.2 |
| 165.1 | 165.5 | 165.1 | 166.8 |
| 167.5 | 167.5 | 167.5 | 168.5 |
| 169.4 | 169.6 | 170.0 | 172.9 |
| 173.5 | 174.1 | 175.3 | 174.5 |
| 175.6 | 175.6 | 176.6 | 176.4 |
| 177.5 | 177.8 | 179.0 | 178.9 |
| 187.6 | 188.0 | 187.7 | 188.1 |
| 188.1 | 188.6 | 188.3 | 189.5 |
| 189.5 | 190.6 | 190.6 | 190.4 |
| 191.4 | 192.4 | 191.4 | 191.7 |
| 195.9 | 196.6 | 195.9 | 196.7 |
| 198.0 | 199.4 | 201.8 | 198.2 |
| 204.6 | 204.9 | 207.3 | 205.4 |
| 209.3 | 210.7 | 209.4 | 209.3 |
| 210.9 | 211.5 | 210.9 | 212.5 |
| 213.0 | 214.3 | 213.2 | 217.0 |
| 218.3 | 221.7 | 218.3 | 218.3 |
| 221.9 | 227.2 | 223.0 | 223.2 |
| 259.8 | 260.2 | 260.1 | 259.9 |

The Lyddane–Sachs–Teller relation checks the bookkeeping: the product of the squared frequencies with the field, over that without it, has to equal ε(0)/ε∞ along q. Along x the product is 1.723, and 6.675/3.873 = 1.723. Along y the product is 2.002, and 7.593/3.794 = 2.002. Along z the product is 1.943, and 7.818/4.025 = 1.943.

Over all directions the highest polar vibration reaches 260 cm⁻¹, against 260 without the field.

### Error bars

The response was calculated again on the same structure on a mesh of 2×2×2, to see how much rests on the k-points. That run returned:

```
ε∞ (high frequency):
     3.83917   -0.54962    0.36010
    -0.54962    3.77302   -0.55718
     0.36010   -0.55718    4.00575
Born effective charges (e):
site 0 (K):
     1.36737   -0.55089   -0.03271
    -0.40690    1.39574   -0.01454
     0.11414   -0.17040    1.13644
site 1 (K):
     1.31910   -0.08760    0.13597
     0.08294    1.41705   -0.13813
     0.15473   -0.20201    1.33560
site 2 (K):
     1.11276    0.04660   -0.05892
     0.23506    1.22426    0.06341
    -0.09842    0.04589    1.21205
site 3 (Br):
    -0.87647   -0.21934    0.73607
    -0.15795   -0.73288    0.51884
     0.64737    0.60129   -1.42703
site 4 (Br):
    -0.44603   -0.21762   -0.01925
    -0.12046   -0.69213    0.30897
    -0.20432    0.32145   -2.30448
site 5 (Br):
     0.40030   -0.22965   -0.21951
    -0.06395   -0.20948    0.15910
    -0.13050    0.05948   -0.08966
site 6 (Br):
    -1.06348   -0.48885   -0.57628
    -0.11895   -0.88976   -0.63389
    -0.60855   -0.86083   -1.27998
site 7 (Br):
     0.75369   -0.83669    0.54939
    -0.90721    0.85568   -0.64391
     0.26234   -0.37862   -0.48395
site 8 (Br):
    -0.23385    0.02735   -0.20461
    -0.07394   -1.35559    0.64526
    -0.12085    0.51489   -1.83278
site 9 (Br):
    -1.19534    0.60808   -1.05892
     1.24766   -1.19369    0.79613
    -1.01777   -0.13100   -2.97320
site 10 (Br):
     1.45798   -1.00497    1.16649
    -1.70285    0.62400   -1.31214
     2.00795   -1.24396    1.31500
site 11 (Br):
    -2.68678    0.12326    0.26048
     0.56211   -0.72252    0.01101
     0.26394   -0.04672   -0.65953
site 12 (Br):
    -0.01902   -0.06484   -0.40333
    -0.14795   -0.25958    0.14967
    -0.03588   -0.16982   -1.35654
site 13 (Br):
    -0.58172   -0.03960   -0.35424
    -0.32328   -0.94226   -0.66233
    -0.24900   -0.35683   -1.33490
site 14 (Br):
    -1.75082    1.11071   -0.44019
     0.86340   -1.18064    0.40131
    -0.25010    0.34368   -0.79217
site 15 (Br):
    -1.53777    0.38578   -0.06766
     0.52640   -0.93253    0.01443
    -0.05951   -0.04097   -0.25766
site 16 (Br):
    -0.20713    0.11383   -0.26693
     0.18658   -0.91231    0.57024
    -0.19870    0.38622   -1.96911
site 17 (Br):
    -2.26393    1.34581   -0.04516
     1.12904   -1.14092    0.05235
     0.33822   -0.16320   -0.52999
site 18 (Br):
    -0.95804   -0.25705    0.38045
    -0.73185   -1.09188    0.80200
     0.82847    0.69771   -1.36579
site 19 (Br):
    -0.65233    0.20840   -0.07081
     0.03221   -1.93003    0.15978
    -0.13906    0.23745   -0.69376
site 20 (Br):
    -1.85954   -0.02875    0.29743
    -0.00364   -0.47908    0.03576
     0.15182    0.06958   -0.54499
site 21 (Br):
    -0.67569    0.35346   -0.18171
     0.84343   -0.36942   -0.03374
    -0.75034   -0.07215   -0.52675
site 22 (Br):
    -1.76600    0.38362   -0.21936
     0.23297   -0.48531    0.11516
     0.02409    0.05190   -0.43288
site 23 (Br):
    -0.82994   -0.21613   -0.62922
    -0.20911   -0.76966   -0.36806
    -0.53346   -0.55644   -1.68128
site 24 (Br):
     0.17546    0.02745    0.14032
    -0.63012   -0.55383    0.50793
     0.96514    0.61822   -0.81005
site 25 (Br):
    -1.71929   -0.27888    0.17838
    -0.48533   -0.60450    0.04165
     0.17586    0.05880   -0.50663
site 26 (Br):
    -1.19168    0.92814   -0.18378
     0.57360   -1.30419   -0.21658
    -0.41089    0.07441   -1.44944
site 27 (Br):
    -0.36576   -0.13421    0.04304
    -0.15172   -0.88147    0.35254
    -0.04567    0.34826   -2.00335
site 28 (Br):
    -0.73691   -0.02472    0.04684
    -0.03811   -1.83613    0.24815
     0.04682    0.28778   -0.70331
site 29 (Br):
    -1.21439    0.58448    0.15060
     0.75401   -1.19103    0.22997
     0.11961    0.15032   -0.41248
site 30 (Br):
    -1.99214   -0.46886    0.04476
    -0.18441   -0.37287    0.07562
     0.04251   -0.02954   -0.41530
site 31 (Np):
     4.26963   -0.24436   -0.29463
    -0.78707    3.60161   -0.15923
    -0.03579   -0.16018    5.15587
site 32 (Np):
     3.73495   -0.95327    0.87384
     0.63521    4.08836   -0.45139
    -0.91055   -0.32659    4.57433
site 33 (Np):
     3.93108   -0.23159   -0.54089
     0.10901    3.50802    0.02386
     0.25657   -0.40761    4.39235
site 34 (Np):
     4.37675    0.14671   -0.02795
    -0.29642    3.33711   -0.44953
    -0.47477   -0.06654    4.83371
site 35 (Np):
     3.92498    0.18418    0.89202
    -0.47242    2.98185   -1.19966
    -0.12544    0.51608    4.88165
```

Its mean ε∞ is 3.8726, and its Born charges differ from those above by at most 0.030 e. Our DFT code warns that this run's mesh is coarse for a field.

The mean of ε∞ is 3.90 ± 0.03. Worked out again, it changes by 0.025 with the field's response from the other k-mesh.

The mean static permittivity is 7.36 ± 0.04. Worked out again, it changes by 0.024 with every frequency raised by 0.27%, as the tests moved the first frozen mode, with its noise added in quadrature; by 0.022 with the field's response from the other k-mesh. In quadrature those give 0.032.

By our DFT code's own warning the response is unsettled on its k-mesh, so the true error from the mesh may be several times these bars.

The error bars are numerical, and rounded up. They leave out the functional's own error, which is usually the larger, and all effects of temperature.


```
Our DFT code, HSE06 with spin, ε∞ and the Born charges: 36 atoms (P1 at rest), 2×2×2 k-points, 396 eV, 34 s on one NVIDIA H100 GPU
Our DFT code, HSE06 with spin, ε∞ and the Born charges on the finer mesh: 36 atoms (P1 at rest), 3×3×3 k-points, 396 eV, 117 s on one NVIDIA H100 GPU
```

### Limits

The static value is harmonic, at 0 K and fixed cell shape, and leaves out any conduction by ions or electrons.

## Piezoelectricity, polarisation and second harmonics: polymorph S8 of K3Np5Br28

### Strained cells

The point group 1 has no inversion centre, so a strain can polarise the crystal. The relaxed cell was strained in each of the six ways, in both senses, with the atoms held at their fractional places. Each cell gave its polarisation as a Berry phase, its stress and its forces, in r²SCAN+rVV10 with a Hubbard U of 3.42 eV on Np in our DFT code, on a mesh of 4×4×4 k-points. Shears are engineering strains, and a positive stress is a tension. The phases are along the cell's three vectors, in cycles, and only their changes mean anything. For each cell our DFT code gave the axis, the mesh, and the electronic, ionic and total phases, and returned the stress in GPa, as xx, yy, zz, yz, xz and xy, and the forces in eV/Å:

```
strain xx +1%
b1 4×4×4 -0.75760399 152.67747191 151.91986792
b2 4×4×4 -0.28615911 140.29906838 140.01290926
b3 4×4×4 0.12624189 153.81322751 153.93946940
stress 0.7235 0.2617 0.1871 -0.0339 -0.0063 -0.0582
K1 0.00657 -0.00737 -0.00139
K2 0.00487 -0.00625 -0.00013
K3 0.00300 0.00467 0.00086
Br1 0.02287 0.03689 -0.04504
Br2 0.02851 0.02643 0.00655
Br3 0.10661 -0.08500 0.02919
Br4 -0.04241 -0.03504 -0.03328
Br5 -0.09563 0.05485 -0.02785
Br6 0.00840 0.01707 0.00965
Br7 -0.02381 0.02618 0.00582
Br8 -0.03300 0.03549 -0.03314
Br9 -0.14879 -0.00994 0.01195
Br10 -0.01376 0.00211 0.01886
Br11 -0.01304 -0.02866 -0.02870
Br12 0.10842 -0.07632 0.01399
Br13 0.16641 0.04959 0.01333
Br14 0.01009 -0.01717 -0.00640
Br15 0.02996 0.01330 -0.01070
Br16 -0.07287 -0.04246 0.04325
Br17 -0.01670 0.04136 -0.00351
Br18 -0.20869 -0.01246 0.05899
Br19 0.04987 -0.02428 0.04447
Br20 0.22752 -0.03259 0.02025
Br21 0.02359 0.02488 0.03149
Br22 0.04907 0.01923 -0.02056
Br23 0.21880 0.00818 -0.01818
Br24 -0.03503 0.03724 -0.04468
Br25 -0.00982 -0.02569 -0.00099
Br26 -0.02753 -0.02990 -0.00091
Br27 -0.05584 -0.02561 0.03027
Br28 -0.25685 -0.06839 0.01126
Np1 0.00348 -0.01421 0.03947
Np2 -0.01718 0.04451 -0.03595
Np3 -0.00004 -0.04930 0.00370
Np4 -0.06047 0.05770 -0.04278
Np5 0.06344 0.09095 -0.03919

strain xx -1%
b1 4×4×4 -0.75756233 152.67746619 151.91990387
b2 4×4×4 -0.28476769 140.29906806 140.01430037
b3 4×4×4 0.12631269 153.81323423 153.93954691
stress -0.7929 -0.2778 -0.1970 0.0362 0.0103 0.0624
K1 -0.00575 0.00683 0.00215
K2 -0.00441 0.00581 -0.00005
K3 -0.00374 -0.00403 -0.00110
Br1 -0.02247 -0.03770 0.04603
Br2 -0.02822 -0.02637 -0.00422
Br3 -0.11241 0.09126 -0.03197
Br4 0.04205 0.03551 0.03270
Br5 0.10221 -0.06122 0.03055
Br6 -0.00969 -0.01744 -0.01122
Br7 0.02492 -0.02782 -0.00656
Br8 0.03358 -0.03608 0.03209
Br9 0.16841 0.01122 -0.01279
Br10 0.01302 -0.00143 -0.01885
Br11 0.01263 0.02927 0.02817
Br12 -0.11650 0.08335 -0.01522
Br13 -0.18602 -0.05214 -0.01456
Br14 -0.01030 0.01701 0.00634
Br15 -0.03356 -0.01329 0.01357
Br16 0.07539 0.04525 -0.04647
Br17 0.01412 -0.04274 0.00195
Br18 0.23078 0.01557 -0.06459
Br19 -0.05125 0.02296 -0.04576
Br20 -0.25156 0.03710 -0.02339
Br21 -0.02485 -0.02478 -0.03108
Br22 -0.04868 -0.01816 0.02005
Br23 -0.24261 -0.01263 0.02100
Br24 0.03444 -0.03627 0.04640
Br25 0.01102 0.02759 0.00131
Br26 0.03100 0.02987 0.00112
Br27 0.06582 0.02482 -0.03469
Br28 0.28082 0.07648 -0.01297
Np1 -0.00567 0.01061 -0.03889
Np2 0.01823 -0.05164 0.04265
Np3 0.00275 0.05254 0.00043
Np4 0.06443 -0.06229 0.04409
Np5 -0.06798 -0.09695 0.04373

strain yy +1%
b1 4×4×4 -0.75797991 152.67746883 151.91948892
b2 4×4×4 -0.28485969 140.29907419 140.01421450
b3 4×4×4 0.12718008 153.81323037 153.94041045
stress 0.2607 0.5192 0.2446 -0.0415 0.0343 -0.0373
K1 -0.00307 -0.01340 -0.00323
K2 -0.00305 -0.00833 -0.00513
K3 0.00197 0.00987 0.00189
Br1 0.03510 0.05275 -0.06864
Br2 0.03478 0.07297 0.01183
Br3 0.06890 -0.05952 0.02154
Br4 -0.05054 -0.06452 -0.04987
Br5 -0.04785 0.02300 -0.02534
Br6 0.00351 0.13226 -0.00851
Br7 -0.02204 0.04368 0.02397
Br8 -0.02643 0.03760 -0.02854
Br9 -0.02011 -0.00206 -0.00496
Br10 0.00542 0.00267 0.02979
Br11 -0.01289 -0.05548 -0.05530
Br12 0.06754 -0.06674 -0.00153
Br13 0.02983 0.05712 0.00014
Br14 0.01598 -0.10430 -0.01352
Br15 -0.00224 0.01969 0.00072
Br16 -0.04554 -0.04678 0.03377
Br17 -0.01647 0.15623 -0.00465
Br18 -0.01733 -0.00357 0.01951
Br19 0.02613 0.01544 0.05325
Br20 0.03220 0.00195 0.00640
Br21 0.00904 0.05268 0.05958
Br22 0.03773 0.02427 -0.01876
Br23 0.02594 0.00124 0.00848
Br24 -0.03323 0.02276 -0.03242
Br25 -0.01784 -0.10322 -0.00681
Br26 0.00312 -0.16062 0.02046
Br27 -0.01106 -0.12492 0.04589
Br28 -0.03255 -0.02046 -0.00234
Np1 0.02038 0.05257 0.03539
Np2 -0.01954 0.03406 -0.00385
Np3 -0.01524 -0.07845 -0.02447
Np4 0.01850 0.09239 -0.01639
Np5 -0.03905 0.00717 0.00165

strain yy -1%
b1 4×4×4 -0.75697301 152.67746930 151.92049629
b2 4×4×4 -0.28629246 140.29906238 140.01276991
b3 4×4×4 0.12554574 153.81323102 153.93877676
stress -0.2788 -0.5604 -0.2593 0.0479 -0.0356 0.0409
K1 0.00550 0.01422 0.00356
K2 0.00348 0.00824 0.00544
K3 -0.00137 -0.00975 -0.00239
Br1 -0.03649 -0.05405 0.07170
Br2 -0.03595 -0.07655 -0.00738
Br3 -0.07178 0.06083 -0.02247
Br4 0.05250 0.06612 0.05189
Br5 0.04858 -0.02304 0.02779
Br6 -0.00420 -0.14242 0.01207
Br7 0.02238 -0.04475 -0.02624
Br8 0.02844 -0.03788 0.02773
Br9 0.02151 0.00048 0.00600
Br10 -0.00719 -0.00075 -0.03194
Br11 0.01310 0.05584 0.05667
Br12 -0.07137 0.06838 0.00127
Br13 -0.02645 -0.06585 -0.00065
Br14 -0.01771 0.11134 0.00992
Br15 0.00513 -0.02255 0.00074
Br16 0.04705 0.04767 -0.03562
Br17 0.01659 -0.17527 0.00516
Br18 0.01954 0.00555 -0.01952
Br19 -0.02583 -0.02432 -0.05626
Br20 -0.03227 -0.00423 -0.00639
Br21 -0.00998 -0.05286 -0.06110
Br22 -0.03803 -0.02418 0.01879
Br23 -0.02659 -0.00146 -0.00852
Br24 0.03430 -0.02179 0.03347
Br25 0.01947 0.11082 0.00389
Br26 -0.00215 0.17970 -0.02428
Br27 0.00824 0.13831 -0.05147
Br28 0.03192 0.02123 0.00205
Np1 -0.02327 -0.05094 -0.03640
Np2 0.01813 -0.03533 0.00733
Np3 0.01459 0.08798 0.02547
Np4 -0.02181 -0.10095 0.01863
Np5 0.04200 -0.00780 0.00105

strain zz +1%
b1 4×4×4 -0.75678743 152.67746748 151.92068004
b2 4×4×4 -0.28527593 140.29906877 140.01379283
b3 4×4×4 0.12458869 153.81323026 153.93781895
stress 0.1847 0.2437 0.6117 0.0233 0.0197 0.0220
K1 -0.00887 0.01186 0.01743
K2 0.01317 0.00301 0.00785
K3 -0.00737 -0.00844 0.00122
Br1 0.05736 0.06110 -0.12537
Br2 0.05919 0.05790 0.05022
Br3 0.00957 0.00062 0.00425
Br4 -0.04892 -0.05999 -0.09896
Br5 0.00437 -0.02388 -0.04891
Br6 0.00825 0.05843 0.05852
Br7 -0.02964 0.08066 0.09285
Br8 -0.01837 0.01862 -0.01496
Br9 -0.03355 0.00544 0.01097
Br10 0.00465 0.02028 0.09683
Br11 -0.02599 -0.07133 -0.11855
Br12 0.02100 -0.02159 -0.00541
Br13 -0.00593 0.02064 0.00576
Br14 0.00615 -0.06851 -0.08890
Br15 0.00804 -0.00677 0.00886
Br16 -0.06093 -0.04077 0.04681
Br17 -0.00839 0.02323 -0.01094
Br18 -0.03260 -0.00837 0.03216
Br19 0.02168 -0.00659 0.05298
Br20 0.01834 -0.00585 0.00384
Br21 0.04492 0.06679 0.11500
Br22 0.04071 0.01482 -0.03457
Br23 0.02574 0.00554 -0.00789
Br24 -0.03396 -0.00508 -0.13276
Br25 -0.01020 -0.06218 -0.06079
Br26 0.00572 -0.02421 0.01248
Br27 -0.01471 -0.01769 0.02509
Br28 -0.02442 -0.00984 0.00436
Np1 -0.03473 0.02161 0.04154
Np2 0.00565 0.02509 -0.00962
Np3 0.02285 0.02019 0.01540
Np4 0.00797 -0.01642 0.01059
Np5 0.01325 -0.05830 0.04264

strain zz -1%
b1 4×4×4 -0.75813027 152.67747058 151.91934030
b2 4×4×4 -0.28589672 140.29906815 140.01317143
b3 4×4×4 0.12826537 153.81323095 153.94149632
stress -0.1994 -0.2603 -0.6614 -0.0313 -0.0225 -0.0256
K1 0.01137 -0.01414 -0.01996
K2 -0.01439 -0.00468 -0.00902
K3 0.00860 0.01064 -0.00162
Br1 -0.06246 -0.06615 0.13271
Br2 -0.06419 -0.06224 -0.05460
Br3 -0.01010 -0.00089 -0.00441
Br4 0.05111 0.06334 0.10286
Br5 -0.00432 0.02462 0.05330
Br6 -0.01025 -0.06168 -0.07015
Br7 0.03104 -0.08853 -0.10332
Br8 0.02013 -0.01897 0.01244
Br9 0.03554 -0.00705 -0.01022
Br10 -0.00687 -0.02122 -0.11136
Br11 0.02865 0.07735 0.12557
Br12 -0.02109 0.02261 0.00674
Br13 0.00708 -0.02239 -0.00553
Br14 -0.00624 0.07301 0.10061
Br15 -0.00672 0.00593 -0.00901
Br16 0.06353 0.04225 -0.04588
Br17 0.00732 -0.02400 0.01034
Br18 0.03462 0.01044 -0.03134
Br19 -0.02287 0.00455 -0.05433
Br20 -0.01868 0.00538 -0.00375
Br21 -0.05016 -0.07174 -0.12182
Br22 -0.04127 -0.01541 0.03501
Br23 -0.02657 -0.00598 0.00840
Br24 0.03798 0.00727 0.14677
Br25 0.01200 0.06885 0.07036
Br26 -0.00629 0.02568 -0.01321
Br27 0.01569 0.01818 -0.02612
Br28 0.02431 0.01041 -0.00465
Np1 0.04147 -0.01879 -0.04209
Np2 -0.00769 -0.02728 0.01231
Np3 -0.02639 -0.01864 -0.01866
Np4 -0.00906 0.01720 -0.01033
Np5 -0.01482 0.06207 -0.04602

strain yz +2%
b1 4×4×4 -0.75494570 152.67747022 151.92252451
b2 4×4×4 -0.28898012 140.29907303 140.01009291
b3 4×4×4 0.13445298 153.81323235 153.94768533
stress -0.0788 -0.1039 0.0360 0.4087 0.0269 0.0653
K1 -0.00221 -0.00862 0.01630
K2 -0.00672 -0.00323 0.00966
K3 0.02472 0.00410 -0.02258
Br1 -0.02643 -0.12000 0.11277
Br2 0.00494 -0.00780 0.07270
Br3 -0.03184 0.03889 -0.00396
Br4 -0.06260 -0.09512 -0.09460
Br5 0.01643 -0.05407 -0.02529
Br6 0.01361 -0.02868 0.07806
Br7 0.02430 0.04508 0.13197
Br8 0.08842 -0.07262 0.07290
Br9 -0.01966 -0.01449 0.01119
Br10 -0.00747 0.04250 0.03972
Br11 -0.04288 -0.08845 -0.12778
Br12 -0.01482 0.00147 -0.02885
Br13 -0.01032 -0.00400 0.03701
Br14 -0.00545 0.00328 -0.10181
Br15 0.00229 -0.00126 -0.01349
Br16 0.07858 0.06636 -0.05952
Br17 0.00872 -0.01886 0.03745
Br18 0.01588 0.03516 -0.01961
Br19 -0.10919 0.09650 -0.04174
Br20 -0.00616 0.00973 -0.01087
Br21 0.04652 0.10331 0.12023
Br22 -0.04979 -0.01749 0.01852
Br23 0.00246 0.01502 0.01144
Br24 0.01926 -0.05232 -0.01695
Br25 -0.00907 0.00544 -0.08784
Br26 -0.00282 0.04480 -0.03540
Br27 -0.00693 0.09432 -0.02472
Br28 -0.00137 -0.00255 -0.01048
Np1 0.08779 0.10817 0.02518
Np2 -0.04372 -0.03317 0.03396
Np3 -0.00685 -0.00951 0.02920
Np4 0.01337 -0.03673 -0.03579
Np5 0.01900 -0.04516 -0.09699

strain yz -2%
b1 4×4×4 -0.75947620 152.67746742 151.91799122
b2 4×4×4 -0.28261479 140.29906366 140.01644887
b3 4×4×4 0.11832596 153.81322773 153.93155369
stress 0.0613 0.0746 -0.0731 -0.4094 -0.0307 -0.0665
K1 0.00578 0.00357 -0.01364
K2 0.00715 0.00322 -0.00862
K3 -0.02444 -0.00183 0.02177
Br1 0.01652 0.11198 -0.09585
Br2 -0.00800 0.00010 -0.06814
Br3 0.02899 -0.03819 0.00382
Br4 0.06811 0.10305 0.10352
Br5 -0.01564 0.05845 0.03235
Br6 -0.01493 0.01956 -0.08018
Br7 -0.02015 -0.05491 -0.14361
Br8 -0.08167 0.06874 -0.07117
Br9 0.02220 0.01092 -0.00935
Br10 0.00982 -0.04283 -0.03987
Br11 0.04729 0.09607 0.13959
Br12 0.01323 0.00148 0.02870
Br13 0.01241 0.00311 -0.03623
Br14 0.00482 0.00417 0.10427
Br15 -0.00048 -0.00082 0.01400
Br16 -0.07159 -0.06198 0.05496
Br17 -0.01159 0.01630 -0.03867
Br18 -0.01527 -0.03236 0.01786
Br19 0.10333 -0.10088 0.03716
Br20 0.00527 -0.01002 0.00883
Br21 -0.05250 -0.11018 -0.13222
Br22 0.04455 0.01889 -0.01912
Br23 -0.00446 -0.01619 -0.01170
Br24 -0.02085 0.05747 0.01626
Br25 0.01163 0.00606 0.08992
Br26 0.00333 -0.04114 0.03544
Br27 0.00632 -0.08887 0.02289
Br28 0.00154 0.00341 0.00961
Np1 -0.08632 -0.11677 -0.04285
Np2 0.03744 0.02962 -0.02924
Np3 0.01081 -0.00165 -0.02497
Np4 -0.01368 0.04668 0.02200
Np5 -0.01903 0.05588 0.10249

strain xz +2%
b1 4×4×4 -0.75795732 152.67746866 151.91951134
b2 4×4×4 -0.28526061 140.29906737 140.01380676
b3 4×4×4 0.12536686 153.81323273 153.93859960
stress -0.0260 0.0635 0.0325 0.0288 0.3156 -0.0672
K1 -0.00395 -0.00345 -0.02443
K2 0.00583 -0.01229 0.03181
K3 0.00007 0.02694 -0.01634
Br1 -0.06748 -0.03749 0.11542
Br2 0.01807 0.01056 0.09175
Br3 0.05154 -0.03584 0.02343
Br4 -0.05294 -0.05811 -0.07874
Br5 -0.04875 0.01758 -0.01027
Br6 0.03327 0.02280 0.01277
Br7 -0.01617 0.02605 -0.04361
Br8 -0.06548 0.06203 -0.07637
Br9 0.02603 -0.01504 -0.03341
Br10 0.02171 -0.02443 0.03365
Br11 -0.03688 -0.04692 -0.04992
Br12 0.03252 -0.01628 0.01876
Br13 0.00994 -0.01018 -0.01280
Br14 -0.01219 -0.01466 -0.00255
Br15 -0.01637 0.00211 0.01410
Br16 0.09869 0.07287 -0.09354
Br17 0.00219 0.01038 -0.01531
Br18 0.09946 0.02123 -0.05865
Br19 0.10138 -0.08464 0.05853
Br20 0.03137 -0.00948 0.02278
Br21 0.03608 0.05123 0.08382
Br22 -0.03442 -0.04173 0.05447
Br23 -0.04460 0.00725 0.02893
Br24 -0.06857 0.01848 -0.04700
Br25 0.00819 0.00068 -0.02078
Br26 -0.00991 0.00752 0.01735
Br27 0.05551 -0.01047 -0.02868
Br28 0.01933 -0.00031 -0.02896
Np1 0.04331 0.10621 -0.08430
Np2 -0.09820 -0.03887 0.03528
Np3 -0.02654 -0.01181 0.05044
Np4 -0.06295 0.00880 0.00880
Np5 -0.02905 -0.00072 0.02355

strain xz -2%
b1 4×4×4 -0.75708305 152.67746948 151.92038643
b2 4×4×4 -0.28560792 140.29906953 140.01346161
b3 4×4×4 0.12783135 153.81322845 153.94105980
stress 0.0071 -0.0761 -0.0517 -0.0288 -0.3157 0.0679
K1 0.00877 0.00105 0.02492
K2 -0.00742 0.01181 -0.03099
K3 0.00071 -0.02652 0.01472
Br1 0.06520 0.03384 -0.10748
Br2 -0.02058 -0.01210 -0.09325
Br3 -0.05411 0.03771 -0.02152
Br4 0.05561 0.06329 0.08410
Br5 0.04995 -0.01704 0.01161
Br6 -0.03481 -0.02299 -0.01759
Br7 0.02020 -0.03143 0.04694
Br8 0.06822 -0.06722 0.07744
Br9 -0.02377 0.01347 0.03391
Br10 -0.01954 0.02267 -0.02775
Br11 0.03699 0.04949 0.05399
Br12 -0.03344 0.01741 -0.01913
Br13 -0.00828 0.00820 0.01168
Br14 0.01233 0.01415 0.00311
Br15 0.01603 -0.00275 -0.01278
Br16 -0.08954 -0.06565 0.08638
Br17 -0.00183 -0.01098 0.01305
Br18 -0.08862 -0.01815 0.05845
Br19 -0.10906 0.09006 -0.06347
Br20 -0.03297 0.00986 -0.02372
Br21 -0.04009 -0.05633 -0.09059
Br22 0.02977 0.04467 -0.05836
Br23 0.04468 -0.00844 -0.02818
Br24 0.06817 -0.01539 0.05353
Br25 -0.00689 0.00306 0.02169
Br26 0.00676 -0.00674 -0.01613
Br27 -0.05030 0.01095 0.02550
Br28 -0.02063 0.00029 0.02780
Np1 -0.04485 -0.10501 0.07681
Np2 0.09034 0.03342 -0.02247
Np3 0.01584 0.01131 -0.05617
Np4 0.06630 -0.00960 -0.01546
Np5 0.03087 -0.00040 -0.02060

strain xy +2%
b1 4×4×4 -0.76324511 152.67746781 151.91422269
b2 4×4×4 -0.28723453 140.29906724 140.01183271
b3 4×4×4 0.12529317 153.81323219 153.93852536
stress -0.1386 -0.0902 0.0415 0.0687 -0.0694 0.4581
K1 -0.00833 -0.01138 0.00019
K2 -0.01111 -0.00294 -0.01858
K3 0.01664 0.00032 0.02845
Br1 0.05046 0.06087 -0.03313
Br2 0.04354 0.07302 0.02749
Br3 -0.19638 0.16038 -0.04708
Br4 -0.06257 -0.08284 -0.05763
Br5 0.13540 -0.10207 0.01742
Br6 0.02357 0.00891 0.00855
Br7 0.04650 -0.03961 0.03118
Br8 0.06179 -0.05813 0.05750
Br9 -0.02816 -0.02890 -0.00959
Br10 0.01177 0.02607 -0.02365
Br11 -0.04631 -0.01953 -0.05474
Br12 -0.14598 0.12404 -0.01464
Br13 0.07888 0.02217 -0.01134
Br14 -0.03276 0.03921 -0.00393
Br15 0.00514 -0.02254 0.01294
Br16 -0.09398 -0.07728 0.06841
Br17 0.05237 -0.02802 0.00906
Br18 -0.02474 -0.01983 0.01437
Br19 -0.05771 0.04371 -0.08302
Br20 -0.05926 0.03575 -0.01821
Br21 0.02584 0.00739 0.05342
Br22 0.02346 0.06626 -0.04361
Br23 0.02487 0.03729 0.01083
Br24 0.07398 -0.06786 0.01342
Br25 -0.05032 -0.04374 0.00470
Br26 -0.03152 -0.00241 0.00109
Br27 -0.00359 0.00340 -0.02568
Br28 -0.11816 -0.04988 -0.00016
Np1 0.01575 0.00876 0.06224
Np2 0.11849 -0.00133 -0.03225
Np3 -0.06336 -0.03170 0.00048
Np4 0.08184 0.02126 0.03337
Np5 0.14396 -0.04882 0.02212

strain xy -2%
b1 4×4×4 -0.75185154 152.67747050 151.92561896
b2 4×4×4 -0.28347183 140.29906944 140.01559761
b3 4×4×4 0.12727508 153.81322919 153.94050427
stress 0.1029 0.0660 -0.0535 -0.0631 0.0660 -0.4454
K1 0.01095 0.00817 -0.00033
K2 0.01153 0.00263 0.01663
K3 -0.01563 -0.00102 -0.02683
Br1 -0.05233 -0.06390 0.03793
Br2 -0.04413 -0.07543 -0.02459
Br3 0.17825 -0.14801 0.04058
Br4 0.06551 0.08790 0.06089
Br5 -0.12001 0.09546 -0.01199
Br6 -0.02311 -0.00796 -0.00998
Br7 -0.04401 0.03702 -0.02907
Br8 -0.05909 0.05503 -0.05555
Br9 0.02557 0.02907 0.01242
Br10 -0.01057 -0.02575 0.02646
Br11 0.04516 0.02273 0.05539
Br12 0.12766 -0.11031 0.01288
Br13 -0.07674 -0.02548 0.01100
Br14 0.03237 -0.03886 0.00205
Br15 -0.00326 0.01769 -0.00935
Br16 0.10127 0.08230 -0.07453
Br17 -0.05329 0.02668 -0.01010
Br18 0.02720 0.02106 -0.01352
Br19 0.05135 -0.04419 0.07597
Br20 0.05701 -0.03626 0.01833
Br21 -0.02484 -0.00941 -0.05601
Br22 -0.02838 -0.06525 0.04147
Br23 -0.02618 -0.03523 -0.01131
Br24 -0.07059 0.06287 -0.01095
Br25 0.04855 0.04672 -0.00395
Br26 0.03105 0.00370 -0.00067
Br27 0.00399 -0.00055 0.02362
Br28 0.12569 0.04985 0.00011
Np1 -0.00825 -0.01347 -0.07066
Np2 -0.11732 -0.00639 0.04118
Np3 0.06415 0.03078 -0.00088
Np4 -0.07887 -0.01589 -0.03919
Np5 -0.15074 0.04379 -0.01746
```

A change of one cycle is a polarisation of one electron's charge times that vector over the volume. For the strain yz the phases change by 0.00453, -0.00636, 0.01613 over 4%. Multiplying by the unstrained vectors, dividing by 1278.47 Å³ and by the strain, and taking 1 e/Å² as 16.022 C/m² gives 0.001, -0.025, 0.052 C/m² along x, y and z. Here and below a 3×6 matrix has the polarisation along x, y and z as rows and the strains xx, yy, zz, yz, xz and xy as columns. With the atoms held, and averaged over the symmetry, the piezoelectric tensor e in C/m² is:

```
 0.003  -0.014   0.017   0.001   0.000  -0.033
-0.009   0.009   0.006  -0.025   0.002  -0.013
-0.001   0.011  -0.023   0.052  -0.008  -0.010
```

Real atoms don't stay put. The strain's forces on them, Λ, shift them by Φ⁻¹Λ, where Φ is the force constants, and the Born charges turn those shifts into a polarisation. The shifts, in Å for a strain of 1, are the following for one atom of each site, along x, y and z:

| Site | xx | yy | zz | yz | xz | xy |
| --- | --- | --- | --- | --- | --- | --- |
| K1 | -2.40 -2.20 -0.30 | -0.52 -2.01 -0.35 | -2.59 -1.47 3.22 | 0.80 1.19 0.80 | 0.50 0.10 -3.27 | -0.06 0.35 -0.43 |
| K2 | -0.48 -0.73 1.75 | -1.05 0.22 0.41 | 1.00 2.38 0.64 | -0.53 -1.10 -0.54 | 1.76 -1.32 0.97 | -0.21 -2.10 -0.58 |
| K3 | 0.59 -1.24 0.44 | 1.21 -1.05 -0.14 | -0.59 -7.85 0.13 | 0.87 2.54 -0.13 | 0.19 3.74 -0.37 | 0.50 1.75 0.24 |
| Br1 | 2.92 4.48 1.74 | 2.10 5.52 1.51 | 7.26 9.79 3.42 | -3.07 -6.40 -1.40 | -2.20 -1.61 -0.32 | 2.48 0.36 0.29 |
| Br2 | 3.63 -0.04 -0.23 | 1.14 2.63 -0.35 | 3.18 0.16 -0.50 | -1.72 -0.45 1.77 | -0.74 -0.31 1.54 | 0.39 1.03 -0.51 |
| Br3 | -0.01 -0.96 0.66 | 0.64 -1.48 1.28 | 0.58 1.46 -1.16 | 1.24 0.93 -2.09 | 0.43 1.10 -0.21 | -1.20 1.12 0.47 |
| Br4 | 0.30 3.95 -1.91 | 1.38 2.28 -1.81 | 2.57 9.77 -9.82 | -2.18 -4.94 2.75 | -0.60 -2.15 0.43 | 0.11 -0.24 -0.73 |
| Br5 | -1.68 -0.64 0.99 | 0.32 -0.79 0.68 | -0.29 0.19 -2.31 | 0.91 0.07 -1.90 | -0.10 0.70 -0.83 | -0.04 0.61 0.04 |
| Br6 | -0.89 0.53 0.26 | -1.83 1.79 0.40 | -1.62 0.27 1.93 | 2.53 0.17 0.12 | 2.02 0.07 -0.68 | -0.02 -0.74 1.06 |
| Br7 | -3.06 -0.03 0.69 | -4.05 0.63 -0.09 | -2.60 -0.28 3.82 | 1.81 0.34 -0.15 | 0.39 -0.24 -1.33 | 1.31 -2.17 0.94 |
| Br8 | 0.03 0.46 -0.30 | -1.99 1.74 -0.60 | 0.44 0.09 2.31 | 0.36 0.52 1.08 | 0.31 -0.24 -0.10 | 1.39 -1.10 0.15 |
| Br9 | -1.94 -0.02 1.11 | 0.95 -0.33 -0.21 | 0.27 0.57 3.50 | -0.58 -0.36 -0.26 | 0.41 0.52 -2.31 | -0.19 -0.08 -0.97 |
| Br10 | 0.99 -0.83 -1.31 | 1.27 0.87 -0.86 | 2.76 0.83 1.45 | -1.84 0.79 1.31 | -0.34 -0.64 1.57 | 0.37 -0.01 -0.45 |
| Br11 | 2.72 -1.21 -1.21 | 2.31 -2.04 -0.84 | 3.24 -3.89 -1.82 | -1.12 -0.11 -0.63 | -1.92 0.89 0.79 | -1.30 1.85 -0.38 |
| Br12 | 3.40 -1.17 1.02 | 0.56 -2.27 1.00 | -0.67 -1.77 1.83 | 0.00 0.55 -1.55 | -0.26 -0.51 1.03 | -2.18 0.56 -1.06 |
| Br13 | 0.07 1.60 1.94 | -2.82 2.55 0.33 | -2.35 1.81 2.07 | 1.41 -1.24 0.29 | 0.31 -0.88 0.01 | 1.23 -0.15 -1.45 |
| Br14 | -0.79 -0.34 0.97 | -0.45 -2.34 0.51 | -0.99 -0.73 -0.39 | 0.96 0.18 -2.28 | -0.68 0.10 -1.37 | -1.90 -0.05 -0.13 |
| Br15 | 1.88 0.38 -1.59 | 1.05 1.06 -1.04 | -0.54 -2.03 -2.79 | -0.28 -0.01 1.82 | 0.25 1.09 2.02 | 0.27 0.50 1.17 |
| Br16 | -1.24 0.92 -1.24 | -0.32 -1.12 -0.76 | -1.88 0.76 0.52 | 0.97 0.54 0.33 | -1.22 -0.13 -1.29 | -1.26 -0.78 -0.08 |
| Br17 | -1.07 -0.38 1.33 | -0.93 2.27 0.03 | -1.98 -0.95 -1.45 | 1.33 0.05 0.42 | 0.92 0.61 -1.65 | 0.82 -0.38 0.58 |
| Br18 | -3.46 -0.91 0.66 | -0.43 -1.16 1.41 | -0.82 -1.42 2.54 | 1.33 2.22 0.04 | 0.69 2.68 -1.21 | -1.23 0.13 0.19 |
| Br19 | 1.28 -0.28 -0.98 | -0.40 1.77 -0.88 | 2.97 -0.49 0.75 | -1.87 0.74 1.93 | 0.17 -0.61 1.28 | 1.37 -0.37 -0.42 |
| Br20 | 2.38 -2.51 0.15 | 0.75 -0.40 -0.32 | -0.11 -1.59 0.04 | -0.40 1.14 1.16 | 0.47 0.24 2.96 | -0.37 0.94 -1.44 |
| Br21 | 1.72 -0.32 -0.80 | -0.83 0.83 0.10 | 0.15 0.59 0.58 | 0.34 0.73 0.85 | 0.11 -1.44 2.88 | 0.72 -1.56 1.85 |
| Br22 | 3.02 -0.53 -1.05 | 1.49 0.36 0.11 | 1.89 -3.02 -1.81 | -1.65 0.81 0.36 | -0.49 0.03 3.29 | 0.01 2.44 1.19 |
| Br23 | 1.78 -2.60 1.51 | -0.48 -0.80 2.42 | -1.38 -0.27 0.39 | 0.91 0.45 -1.16 | 0.17 0.27 -0.11 | -0.64 0.37 1.27 |
| Br24 | -0.72 1.69 -0.03 | 0.24 0.54 0.14 | -2.61 -1.51 -2.29 | -0.11 -0.70 -0.31 | -1.27 -0.33 -1.11 | 0.74 -0.14 0.17 |
| Br25 | -0.78 1.39 -1.43 | 1.71 -1.05 -1.05 | -1.31 1.20 -3.63 | -0.92 -0.84 0.46 | 0.75 -0.46 0.66 | -1.07 -0.17 -0.56 |
| Br26 | -2.43 -0.14 -2.65 | 0.51 -2.14 -0.98 | -1.02 -0.39 -1.62 | 0.37 0.39 -0.36 | 0.11 0.11 1.50 | -0.49 0.08 -0.50 |
| Br27 | -1.09 1.45 1.14 | 0.82 -1.64 1.13 | 0.68 -0.34 0.34 | -1.05 1.03 -0.14 | -0.30 -0.87 -2.20 | 0.29 -1.03 -1.21 |
| Br28 | -4.60 -1.60 -0.05 | -1.69 -5.03 -0.40 | -1.52 -2.64 1.48 | 0.85 1.59 -2.44 | 0.14 0.03 -3.03 | 0.20 -0.73 0.66 |
| Np1 | 0.99 2.34 -0.12 | 1.06 2.10 -0.27 | 1.34 3.51 -2.04 | -1.32 -2.11 1.15 | -0.39 -0.81 0.24 | 0.64 0.00 -0.30 |
| Np2 | 2.02 -0.76 -0.91 | 0.68 -0.68 -0.32 | 0.03 -1.01 -0.23 | -0.16 0.25 0.10 | -0.41 -0.15 1.40 | -0.65 0.77 0.43 |
| Np3 | -1.00 -0.56 0.54 | -0.73 -0.07 0.69 | -1.62 -0.76 -0.62 | 1.12 0.20 -0.69 | 0.30 0.69 -0.84 | -0.89 -0.15 0.77 |
| Np4 | 0.54 0.11 -1.23 | 0.96 0.17 -1.00 | 0.17 -0.29 -0.57 | -0.52 0.22 0.89 | 0.33 -0.04 0.98 | -0.16 0.12 -0.60 |
| Np5 | -2.62 0.70 0.44 | -2.63 -0.92 0.12 | -2.02 -0.70 2.07 | 1.18 0.63 -1.59 | 0.18 -0.21 -1.30 | 1.02 -1.04 0.32 |

They add this to e, in C/m²:

```
 0.056  -0.002  -0.070   0.020   0.026   0.029
-0.037  -0.030  -0.070   0.033   0.053   0.024
 0.015  -0.041   0.047  -0.015  -0.040   0.030
```

So the whole tensor is:

```
 0.058  -0.016  -0.053   0.022   0.026  -0.004
-0.046  -0.021  -0.064   0.008   0.055   0.012
 0.014  -0.031   0.024   0.037  -0.048   0.020
```

Its largest entry has a size of 0.06 ± 0.01 C/m². Worked out again, it changes by 0.002 with every frequency raised by 0.27%, as the tests moved the first frozen mode, with its noise added in quadrature.

The same shifts lower the elastic constants by ΛᵀΦ⁻¹Λ/V, from a mean of 64.5 GPa for C₁₁, C₂₂ and C₃₃ with the atoms held to 14.4. At zero field, in GPa, they are:

```
14.1   9.2   6.2   0.2   0.7  -3.5
 9.2  12.8   5.9   0.3   1.7  -0.9
 6.2   5.9  16.3  -0.5   0.9   0.4
 0.2   0.3  -0.5   4.8  -1.3   1.3
 0.7   1.7   0.9  -1.3   3.9  -0.8
-3.5  -0.9   0.4   1.3  -0.8   7.5
```

The response to a stress is d = e C⁻¹, in pC/N:

```
13.37  -9.79  -5.35   5.89  12.58   5.14
-1.45  -1.19  -3.74   5.83  18.08   1.83
 4.31  -5.33   2.37   4.96  -9.39   2.07
```

Over all directions, the largest longitudinal coefficient, the charge on two faces for a force across them, is 16.0 ± 1.0 pC/N, along (0.96, 0.16, 0.25). Worked out again, it changes by 0.95 with every frequency raised by 0.27%, as the tests moved the first frozen mode, with its noise added in quadrature; by 0.07 with the field's response from the other k-mesh. In quadrature those give 0.95. The strained cells' mesh, cutoff and step weren't tested, and aren't in these error bars. In Kelvin's form, which doubles the shear constants, the lowest eigenvalue of the elastic constants is 3.2 GPa.

The log of the vibrations tells of how the relaxation changed the structure, the spins and the U.

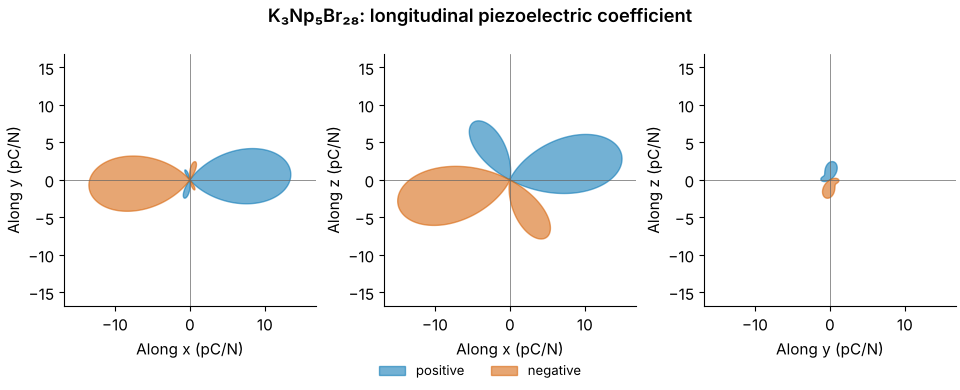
The longitudinal piezoelectric coefficient of polymorph S8 of K3Np5Br28 in the three Cartesian planes. The distance from the centre is its size along that direction, and the colour its sign. A plane that looks empty has almost none.

### Polarisation

The point group 1 is polar. A polarisation has a meaning only against a non-polar reference, and the nearest centrosymmetric arrangement that was found in this cell needs an atom to move by 1.41 Å, so none is given.

### Second harmonics

The second-harmonic coefficients weren't calculated, since third-order perturbation theory wasn't run for this cell.

The error bars are numerical, and rounded up. They leave out the functional's own error, which is usually the larger, and all effects of temperature.


These are this log's own runs. The modes and the unstrained crystal's tensors are from those of the earlier logs, whose wall times name their builds.

```
Our DFT code, r²SCAN+rVV10+U with spin, the stress and forces of a strained cell: 36 atoms (P1 at rest), 4×4×4 k-points, 396 eV, 11 s (median of 12 runs) on one NVIDIA H100 GPU
```

### Limits

All values are at 0 K, for a single domain.

## Infrared spectrum and reflectivity: polymorph S8 of K3Np5Br28

### The lines

A vibration absorbs infrared light if it moves charge. Its dipole p is the sum over the atoms of the Born charge times the mass-weighted eigenvector over the root of the mass. The modes are from r²SCAN+rVV10 with a Hubbard U of 3.42 eV on Np and the Born charges from HSE06, both in our DFT code. A line's strength, averaged over directions, is 974.88 |p|² in km/mol of cells, with p in e/√amu. For the strongest, at 198 cm⁻¹ (A), that is 974.88 × 0.17630 = 171.9 km/mol, and the cell holds one formula unit.

The log of the vibrations tells of how the relaxation changed the structure, the spins and the U.

| cm⁻¹ | µm | Symmetry | Strength (km/mol per formula unit) | Share of all (%) | Share along x, y, z (%) | Kinetic energy and motion |
| --- | --- | --- | --- | --- | --- | --- |
| 10.7 | 931.5 | A | 1.34 | 0.0 | 34 63 2 | Br 80%, Np 18% |
| 16.0 | 623.5 | A | 0.786 | 0.0 | 4 86 10 | Br 75%, Np 21% |
| 19.6 | 509.3 | A | 1.49 | 0.0 | 0 97 3 | Br 81% |
| 21.9 | 456.1 | A | 0.362 | 0.0 | 27 38 35 | Br 83% |
| 25.3 | 395.5 | A | 0.652 | 0.0 | 58 13 29 | Br 81%, Np 16% |
| 25.7 | 389.5 | A | 1.58 | 0.0 | 99 0 1 | Br 63%, Np 32% |
| 27.4 | 364.4 | A | 0.732 | 0.0 | 50 6 45 | Br 79%, Np 17% |
| 28.9 | 345.8 | A | 4.59 | 0.1 | 19 81 0 | Br 69%, Np 20% |
| 30.0 | 333.0 | A | 0.329 | 0.0 | 96 4 0 | Br 86% |
| 32.1 | 311.4 | A | 1.48 | 0.0 | 2 0 98 | Br 88% |
| 32.9 | 304.3 | A | 4.69 | 0.1 | 14 71 15 | Br 83% |
| 33.8 | 295.8 | A | 1.89 | 0.1 | 4 0 96 | Br 75%, Np 23% |
| 34.9 | 286.6 | A | 3.70 | 0.1 | 42 58 0 | Br 81%, Np 16% |
| 36.8 | 271.5 | A | 3.35 | 0.1 | 52 0 47 | Br 81% |
| 37.5 | 267.0 | A | 0.231 | 0.0 | 22 50 28 | Br 81%, Np 16% |
| 38.9 | 257.2 | A | 4.72 | 0.1 | 0 68 32 | Br 87% |
| 41.4 | 241.8 | A | 2.08 | 0.1 | 0 27 73 | Br 87% |
| 44.1 | 226.5 | A | 4.97 | 0.1 | 19 74 7 | Br 83% |
| 44.9 | 222.9 | A | 1.28 | 0.0 | 94 0 6 | Br 74%, Np 24% |
| 45.0 | 222.2 | A | 2.46 | 0.1 | 0 91 9 | Br 87% |
| 47.6 | 210.0 | A | 6.47 | 0.2 | 4 48 48 | Br 80% |
| 48.3 | 206.9 | A | 1.46 | 0.0 | 8 91 1 | Br 78%, Np 17% |
| 48.5 | 206.1 | A | 0.840 | 0.0 | 15 84 1 | Br 75%, Np 20% |
| 49.7 | 201.1 | A | 4.47 | 0.1 | 44 55 1 | Br 76% |
| 52.4 | 190.9 | A | 2.88 | 0.1 | 20 43 37 | Br 85% |
| 52.7 | 189.7 | A | 4.18 | 0.1 | 0 9 91 | Br 92% |
| 54.2 | 184.4 | A | 5.43 | 0.2 | 15 19 67 | Br 86% |
| 54.4 | 183.8 | A | 4.91 | 0.1 | 2 98 0 | Br 69%, Np 24% |
| 55.0 | 181.9 | A | 16.8 | 0.5 | 1 96 4 | Br 86% |
| 55.3 | 180.7 | A | 1.59 | 0.0 | 2 5 93 | Br 88% |
| 58.3 | 171.4 | A | 8.17 | 0.2 | 0 66 34 | Br 80% |
| 59.1 | 169.3 | A | 2.10 | 0.1 | 3 30 67 | Br 68%, Np 22% |
| 59.7 | 167.4 | A | 4.66 | 0.1 | 9 58 33 | Br 87% |
| 61.2 | 163.3 | A | 6.23 | 0.2 | 16 24 60 | Br 78%, Np 16% |
| 63.0 | 158.7 | A | 5.44 | 0.2 | 77 4 19 | Br 77%, Np 19% |
| 65.3 | 153.2 | A | 4.96 | 0.1 | 7 8 85 | Br 74% |
| 66.7 | 149.9 | A | 24.0 | 0.7 | 6 8 86 | Br 79% |
| 68.5 | 146.0 | A | 8.53 | 0.2 | 45 33 22 | Br 79% |
| 69.5 | 143.8 | A | 10.00 | 0.3 | 48 7 45 | Br 81% |
| 69.7 | 143.4 | A | 4.98 | 0.1 | 31 14 54 | Br 84% |
| 70.9 | 141.0 | A | 33.5 | 1.0 | 22 50 28 | Br 76%, Np 16% |
| 71.4 | 140.1 | A | 5.06 | 0.1 | 96 1 2 | Br 81% |
| 73.1 | 136.8 | A | 7.67 | 0.2 | 94 1 5 | Br 86% |
| 74.6 | 134.1 | A | 10.2 | 0.3 | 19 59 22 | Br 75%, Np 16% |
| 75.8 | 132.0 | A | 21.8 | 0.6 | 0 10 90 | Br 85% |
| 77.9 | 128.4 | A | 7.85 | 0.2 | 45 36 19 | Br 78%, Np 16% |
| 78.7 | 127.1 | A | 29.8 | 0.9 | 1 98 1 | Br 55%, K 28%, Np 17% |
| 79.9 | 125.2 | A | 7.24 | 0.2 | 2 10 88 | Br 58%, K 26%, Np 16% |
| 80.5 | 124.3 | A | 6.33 | 0.2 | 31 68 1 | Br 67%, Np 17%, K 16% |
| 82.4 | 121.4 | A | 23.8 | 0.7 | 0 91 9 | Br 66%, K 29% |
| 83.4 | 119.9 | A | 1.68 | 0.0 | 77 12 11 | Br 68%, Np 19% |
| 84.0 | 119.0 | A | 10.8 | 0.3 | 7 22 71 | Br 73% |
| 84.8 | 117.9 | A | 4.25 | 0.1 | 4 74 22 | Br 79% |
| 87.3 | 114.5 | A | 22.8 | 0.7 | 49 25 26 | Br 80% |
| 88.0 | 113.6 | A | 54.4 | 1.6 | 23 39 38 | Br 88% |
| 89.4 | 111.9 | A | 25.1 | 0.7 | 4 3 93 | Br 89% |
| 90.5 | 110.5 | A | 3.63 | 0.1 | 6 1 93 | Br 81%, Np 16% |
| 92.1 | 108.5 | A | 5.60 | 0.2 | 97 0 3 | Br 79% |
| 93.8 | 106.6 | A | 33.0 | 1.0 | 7 4 89 | Br 72%, Np 16% |
| 96.7 | 103.4 | A | 40.0 | 1.2 | 50 50 0 | Br 85% |
| 97.8 | 102.2 | A | 38.9 | 1.1 | 27 48 25 | Br 65%, K 23% |
| 98.4 | 101.6 | A | 29.3 | 0.9 | 96 1 2 | Br 52%, K 41% |
| 102.0 | 98.0 | A | 17.0 | 0.5 | 13 87 0 | Br 68%, K 27% |
| 105.7 | 94.6 | A | 66.7 | 1.9 | 27 32 41 | Br 86% |
| 109.0 | 91.8 | A | 41.8 | 1.2 | 1 7 92 | Br 94% |
| 110.1 | 90.9 | A | 126 | 3.7 | 4 4 91 | K 60%, Br 38% |
| 112.1 | 89.2 | A | 30.6 | 0.9 | 4 50 47 | Br 53%, K 45% |
| 114.4 | 87.4 | A | 23.8 | 0.7 | 40 32 29 | Br 91% |
| 115.7 | 86.4 | A | 65.2 | 1.9 | 24 0 76 | Br 83% |
| 118.0 | 84.8 | A | 17.3 | 0.5 | 21 69 10 | Br 90% |
| 120.6 | 82.9 | A | 16.9 | 0.5 | 3 1 97 | Br 87% |
| 122.7 | 81.5 | A | 10.5 | 0.3 | 10 30 60 | Br 66%, K 32% |
| 126.4 | 79.1 | A | 9.58 | 0.3 | 96 4 0 | Br 87% |
| 127.8 | 78.3 | A | 17.5 | 0.5 | 1 2 97 | Br 90% |
| 131.5 | 76.1 | A | 47.6 | 1.4 | 19 0 81 | Br 87% |
| 133.0 | 75.2 | A | 49.4 | 1.4 | 11 60 28 | Br 58%, K 39% |
| 134.6 | 74.3 | A | 140 | 4.1 | 60 35 5 | Br 64%, K 29% |
| 137.2 | 72.9 | A | 37.9 | 1.1 | 63 30 7 | Br 93% |
| 138.7 | 72.1 | A | 42.4 | 1.2 | 46 47 7 | Br 86% |
| 141.6 | 70.6 | A | 53.0 | 1.5 | 74 23 3 | Br 93% |
| 145.5 | 68.7 | A | 36.1 | 1.1 | 8 12 80 | Br 92% |
| 147.5 | 67.8 | A | 9.58 | 0.3 | 15 81 5 | Br 95% |
| 154.5 | 64.7 | A | 169 | 4.9 | 9 6 85 | Br 74%, Np 24% |
| 156.1 | 64.1 | A | 16.9 | 0.5 | 14 71 15 | Br 94% |
| 159.1 | 62.9 | A | 157 | 4.6 | 75 24 1 | K 56%, Br 40% |
| 161.7 | 61.9 | A | 55.2 | 1.6 | 2 31 67 | Br 77%, Np 21% |
| 165.1 | 60.6 | A | 148 | 4.3 | 6 2 92 | Br 84% |
| 167.5 | 59.7 | A | 36.4 | 1.1 | 5 2 94 | Br 75%, Np 18% |
| 169.4 | 59.0 | A | 87.5 | 2.5 | 5 35 60 | Br 78%, Np 16% |
| 173.5 | 57.6 | A | 141 | 4.1 | 15 79 5 | Br 83% |
| 175.6 | 57.0 | A | 15.8 | 0.5 | 4 39 57 | Br 76%, Np 22% |
| 177.5 | 56.3 | A | 35.7 | 1.0 | 30 37 33 | Br 71%, Np 27% |
| 187.6 | 53.3 | A | 154 | 4.5 | 52 1 47 | Br 79%, Np 21% |
| 188.1 | 53.2 | A | 17.1 | 0.5 | 45 51 4 | Br 82%, Np 18% |
| 189.5 | 52.8 | A | 79.9 | 2.3 | 57 43 0 | Br 79%, Np 20% |
| 191.4 | 52.2 | A | 24.1 | 0.7 | 88 0 12 | Br 83%, Np 16% |
| 195.9 | 51.0 | A | 60.0 | 1.7 | 64 2 34 | Br 82%, Np 18% |
| 198.0 | 50.5 | A | 172 | 5.0 | 23 76 2 | Br 75%, Np 24% |
| 204.6 | 48.9 | A | 84.9 | 2.5 | 21 41 38 | Br 62%, Np 37% |
| 209.3 | 47.8 | A | 122 | 3.6 | 98 1 1 | Br 72%, Np 27% |
| 210.9 | 47.4 | A | 120 | 3.5 | 7 0 93 | Br 73%, Np 27% |
| 213.0 | 47.0 | A | 66.6 | 1.9 | 61 6 34 | Br 67%, Np 32% |
| 218.3 | 45.8 | A | 147 | 4.3 | 100 0 0 | Br 66%, Np 34% |
| 221.9 | 45.1 | A | 51.9 | 1.5 | 16 50 34 | Br 95%; stretches Br–Br |
| 259.8 | 38.5 | A | 25.3 | 0.7 | 45 43 12 | Br 99%; stretches Br–Br |

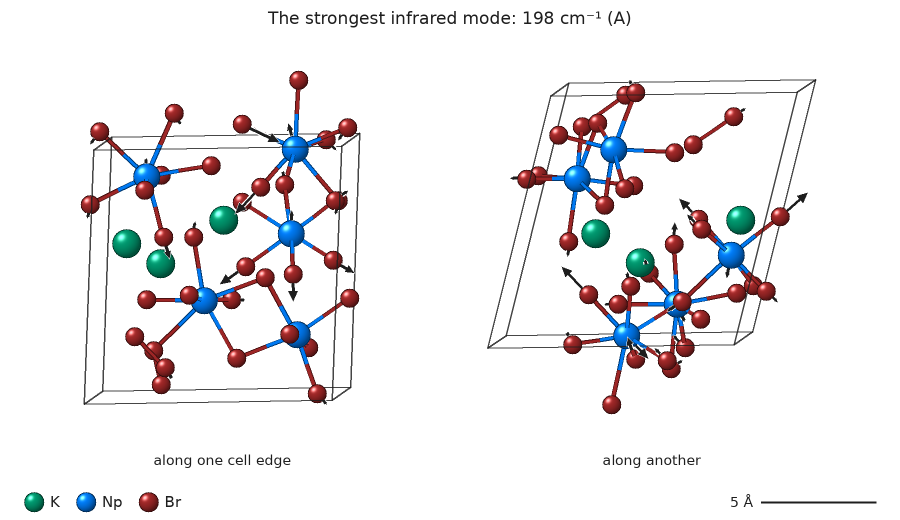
The strongest infrared mode of polymorph S8 of K3Np5Br28, at 198 cm⁻¹ (A). Its kinetic energy and motion: Br 75%, Np 24%. The arrows give the atoms' displacements, much enlarged and seen along two edges of the cell. Those under 15% of the largest are left out.

### The spectrum

A line's oscillator tensor is S(αβ) = 4π(e²/4πε₀) p(α) p(β)/V, with e²/4πε₀ = 14.400 eV Å and V = 1278.47 Å³, times 521.47² to put it in cm⁻². With ε∞, from the permittivity's run, in the last row:

| cm⁻¹ | S xx | yy | zz | yz | xz | xy |
| --- | --- | --- | --- | --- | --- | --- |
| 10.7 | 18 | 34 | 1 | -6 | -5 | 25 |
| 16.0 | 1 | 27 | 3 | -9 | -2 | 6 |
| 19.6 | 0 | 57 | 2 | 10 | 1 | 3 |
| 21.9 | 4 | 5 | 5 | 5 | 4 | 5 |
| 25.3 | 15 | 3 | 7 | -5 | 11 | -7 |
| 25.7 | 61 | 0 | 1 | 0 | 7 | 0 |
| 27.4 | 14 | 2 | 13 | 5 | -14 | -5 |
| 28.9 | 34 | 148 | 0 | -1 | 1 | -71 |
| 30.0 | 12 | 1 | 0 | 0 | 0 | -3 |
| 32.1 | 1 | 0 | 57 | 0 | -8 | 0 |
| 32.9 | 27 | 131 | 28 | -60 | 27 | -59 |
| 33.8 | 3 | 0 | 71 | -2 | -15 | 0 |
| 34.9 | 61 | 84 | 1 | -8 | 6 | -72 |
| 36.8 | 69 | 0 | 63 | -5 | -66 | 5 |
| 37.5 | 2 | 5 | 3 | -3 | -2 | 3 |
| 38.9 | 0 | 126 | 60 | -87 | 3 | -4 |
| 41.4 | 0 | 22 | 60 | 36 | -3 | -2 |
| 44.1 | 36 | 146 | 14 | -45 | 23 | -73 |
| 44.9 | 47 | 0 | 3 | 0 | -12 | 0 |
| 45.0 | 0 | 88 | 8 | -27 | 1 | -3 |
| 47.6 | 11 | 122 | 123 | 122 | -37 | -36 |
| 48.3 | 4 | 52 | 1 | 7 | 2 | 15 |
| 48.5 | 5 | 28 | 0 | 3 | -1 | -12 |
| 49.7 | 78 | 98 | 1 | 10 | -9 | -87 |
| 52.4 | 23 | 49 | 42 | -45 | -31 | 33 |
| 52.7 | 1 | 15 | 150 | -47 | 9 | -3 |
| 54.2 | 31 | 40 | 143 | 75 | -67 | -35 |
| 54.4 | 4 | 190 | 1 | 11 | 2 | 26 |
| 55.0 | 5 | 634 | 23 | -122 | 10 | -54 |
| 55.3 | 1 | 3 | 58 | -14 | -8 | 2 |
| 58.3 | 1 | 213 | 108 | -152 | 13 | -18 |
| 59.1 | 2 | 25 | 56 | -37 | 11 | -7 |
| 59.7 | 16 | 107 | 60 | -80 | -32 | 42 |
| 61.2 | 38 | 60 | 147 | -94 | -75 | 48 |
| 63.0 | 166 | 9 | 40 | -19 | 81 | -39 |
| 65.3 | 14 | 17 | 166 | -53 | -48 | 15 |
| 66.7 | 58 | 73 | 815 | -244 | 218 | -65 |
| 68.5 | 151 | 111 | 75 | -91 | -106 | 129 |
| 69.5 | 190 | 28 | 177 | 70 | -183 | -73 |
| 69.7 | 62 | 28 | 106 | -55 | -81 | 42 |
| 70.9 | 291 | 664 | 367 | -494 | 327 | -439 |
| 71.4 | 192 | 3 | 5 | 4 | 31 | 23 |
| 73.1 | 286 | 2 | 15 | 5 | 66 | 22 |
| 74.6 | 79 | 239 | 87 | -144 | -83 | 137 |
| 75.8 | 1 | 82 | 778 | -253 | -29 | 10 |
| 77.9 | 139 | 112 | 59 | -81 | -91 | 125 |
| 78.7 | 7 | 1157 | 11 | -113 | 9 | -89 |
| 79.9 | 5 | 29 | 252 | -86 | 35 | -12 |
| 80.5 | 77 | 170 | 3 | 21 | -14 | -115 |
| 82.4 | 2 | 854 | 86 | -271 | 12 | -38 |
| 83.4 | 51 | 8 | 7 | 8 | -19 | -20 |
| 84.0 | 32 | 91 | 302 | -166 | 98 | -54 |
| 84.8 | 6 | 124 | 38 | -68 | -15 | 27 |
| 87.3 | 437 | 228 | 236 | -232 | 321 | -315 |
| 88.0 | 500 | 840 | 807 | -823 | 635 | -648 |
| 89.4 | 44 | 25 | 920 | 151 | -202 | -33 |
| 90.5 | 9 | 1 | 133 | -13 | 34 | -3 |
| 92.1 | 214 | 0 | 7 | -1 | -38 | 5 |
| 93.8 | 95 | 46 | 1163 | -232 | -333 | 66 |
| 96.7 | 785 | 790 | 3 | -45 | 45 | -788 |
| 97.8 | 411 | 742 | 381 | -531 | 396 | -552 |
| 98.4 | 1114 | 16 | 26 | 21 | 171 | 136 |
| 102.0 | 86 | 584 | 0 | -13 | -5 | 225 |
| 105.7 | 707 | 849 | 1079 | -957 | 873 | -775 |
| 109.0 | 16 | 120 | 1515 | -427 | 157 | -44 |
| 110.1 | 212 | 216 | 4558 | 992 | 984 | 214 |
| 112.1 | 44 | 598 | 564 | -581 | 157 | -162 |
| 114.4 | 373 | 298 | 269 | -283 | 317 | -333 |
| 115.7 | 613 | 4 | 1956 | -84 | -1095 | 47 |
| 118.0 | 145 | 473 | 66 | -176 | 97 | -262 |
| 120.6 | 17 | 6 | 646 | -61 | -105 | 10 |
| 122.7 | 41 | 124 | 249 | -175 | -101 | 71 |
| 126.4 | 364 | 14 | 0 | 1 | -5 | -71 |
| 127.8 | 8 | 11 | 673 | -85 | -72 | 9 |
| 131.5 | 361 | 0 | 1517 | 8 | -740 | -4 |
| 133.0 | 218 | 1178 | 552 | -807 | 347 | -507 |
| 134.6 | 3307 | 1917 | 294 | -751 | 986 | -2518 |
| 137.2 | 944 | 447 | 106 | 218 | -316 | -650 |
| 138.7 | 772 | 793 | 111 | 296 | -292 | -782 |
| 141.6 | 1549 | 481 | 64 | -175 | 315 | -863 |
| 145.5 | 109 | 177 | 1140 | 450 | -352 | -139 |
| 147.5 | 56 | 305 | 18 | 73 | -31 | -130 |
| 154.5 | 613 | 368 | 5698 | -1449 | 1869 | -475 |
| 156.1 | 94 | 471 | 101 | 218 | -97 | -210 |
| 159.1 | 4642 | 1493 | 68 | -319 | 562 | -2633 |
| 161.7 | 37 | 676 | 1466 | -995 | -233 | 158 |
| 165.1 | 348 | 127 | 5364 | -824 | 1366 | -210 |
| 167.5 | 66 | 26 | 1346 | 189 | -298 | -42 |
| 169.4 | 175 | 1222 | 2057 | -1586 | 599 | -462 |
| 173.5 | 857 | 4403 | 294 | -1138 | 502 | -1942 |
| 175.6 | 23 | 246 | 355 | 295 | 91 | 76 |
| 177.5 | 420 | 521 | 469 | 494 | 444 | 468 |
| 187.6 | 3134 | 79 | 2869 | 477 | -2999 | -499 |
| 188.1 | 305 | 344 | 26 | 95 | 90 | 324 |
| 189.5 | 1810 | 1343 | 2 | -48 | -55 | 1559 |
| 191.4 | 840 | 1 | 112 | 12 | -306 | -32 |
| 195.9 | 1519 | 53 | 798 | -206 | 1101 | -284 |
| 198.0 | 1530 | 5149 | 106 | -740 | -404 | 2807 |
| 204.6 | 696 | 1374 | 1283 | 1328 | 945 | 978 |
| 209.3 | 4740 | 67 | 27 | -43 | 360 | -563 |
| 210.9 | 318 | 0 | 4410 | 24 | 1183 | 6 |
| 213.0 | 1592 | 150 | 887 | 365 | -1188 | -489 |
| 218.3 | 5785 | 16 | 1 | 3 | 59 | 305 |
| 221.9 | 330 | 1026 | 694 | -844 | 478 | -582 |
| 259.8 | 451 | 434 | 115 | -224 | 228 | -443 |
| ε∞ | 3.873 | 3.794 | 4.025 | -0.568 | 0.369 | -0.569 |

Each line is a damped oscillator, which adds S/(ω₀² − ω² − iγω) to ε∞. A harmonic calculation gives no γ, so for drawing and tabulating the curves it is set to 3 cm⁻¹ plus 2% of ω₀, which is a setting and not a result. The peaks' heights rest on that, and their areas don't. With the complex index N = √ε, the reflectivity at normal incidence is |(N − 1)/(N + 1)|² and the absorption coefficient is 4πω Im N, with ω in cm⁻¹. Where a line is strong enough for its longitudinal frequency to lie well above it compared with the damping, the real part of the permittivity along its polarisation is negative over much of the range between the two, so light of that polarisation is strongly reflected there (a reststrahlen band), with a peak reflectivity that depends on the assumed damping. The permittivity has off-diagonal entries, which mix the polarisations, so these curves from its diagonal are approximate.

| cm⁻¹ | ε xx (real, imaginary) | ε yy (real, imaginary) | ε zz (real, imaginary) | Reflectivity along x, y, z (%) | Mean absorption (cm⁻¹) |
| --- | --- | --- | --- | --- | --- |
| 4 | 6.71, 0.03 | 7.66, 0.07 | 7.83, 0.01 | 19.6 22.0 22.4 | 0.365 |
| 8 | 6.84, 0.17 | 7.95, 0.33 | 7.88, 0.04 | 20.0 22.7 22.5 | 3.24 |
| 12 | 6.40, 0.35 | 7.22, 0.73 | 7.91, 0.07 | 18.8 21.1 22.6 | 10.9 |
| 16 | 6.61, 0.13 | 7.52, 0.83 | 8.00, 0.13 | 19.4 21.8 22.8 | 13.4 |
| 20 | 6.85, 0.19 | 7.14, 1.08 | 8.13, 0.16 | 20.0 21.1 23.1 | 22.3 |
| 24 | 7.18, 0.66 | 7.52, 0.51 | 8.30, 0.25 | 21.0 21.7 23.5 | 26.1 |
| 28 | 6.49, 0.87 | 8.14, 1.54 | 8.48, 0.43 | 19.3 23.7 23.9 | 60.3 |
| 32 | 6.56, 0.69 | 7.51, 1.69 | 8.74, 1.22 | 19.4 22.4 24.7 | 86.7 |
| 36 | 6.25, 0.99 | 6.89, 1.36 | 8.15, 1.09 | 18.7 20.7 23.4 | 97.6 |
| 40 | 6.23, 0.40 | 7.07, 1.38 | 8.02, 0.98 | 18.4 21.1 23.1 | 85.6 |
| 44 | 6.57, 0.67 | 7.64, 2.02 | 8.34, 0.77 | 19.4 23.0 23.7 | 115 |
| 48 | 6.57, 0.62 | 7.32, 2.25 | 8.59, 1.19 | 19.4 22.5 24.4 | 148 |
| 52 | 6.51, 0.58 | 7.92, 2.48 | 9.16, 1.72 | 19.2 24.0 25.9 | 182 |
| 56 | 6.76, 0.46 | 5.26, 3.86 | 8.48, 1.74 | 19.8 21.6 24.5 | 277 |
| 60 | 7.32, 0.73 | 5.15, 2.16 | 8.90, 2.04 | 21.3 17.4 25.6 | 236 |
| 64 | 7.31, 1.24 | 6.28, 1.25 | 9.75, 2.67 | 21.6 19.0 27.6 | 241 |
| 68 | 7.81, 2.18 | 7.44, 2.13 | 7.79, 4.20 | 23.5 22.7 26.1 | 427 |
| 72 | 5.93, 2.95 | 6.42, 3.13 | 7.19, 3.12 | 20.7 22.0 23.4 | 530 |
| 76 | 5.67, 1.45 | 7.28, 3.43 | 7.14, 3.72 | 17.6 24.1 24.3 | 508 |
| 80 | 6.28, 1.18 | 5.20, 5.00 | 7.42, 2.53 | 19.0 24.5 23.1 | 569 |
| 84 | 7.15, 1.46 | 3.98, 3.82 | 8.55, 3.01 | 21.4 19.9 25.8 | 582 |
| 88 | 6.60, 3.00 | 3.79, 3.77 | 8.32, 5.46 | 22.1 19.5 28.9 | 868 |
| 92 | 6.65, 2.24 | 4.30, 1.91 | 6.52, 4.27 | 21.1 14.7 24.3 | 645 |
| 96 | 7.17, 4.03 | 5.39, 3.44 | 6.01, 3.24 | 24.9 20.7 21.4 | 834 |
| 100 | 3.74, 3.34 | 3.74, 2.87 | 7.51, 2.43 | 17.9 16.3 23.2 | 810 |
| 104 | 4.83, 2.08 | 3.93, 2.70 | 10.26, 4.11 | 16.4 16.1 29.7 | 757 |
| 108 | 4.71, 1.71 | 3.58, 2.25 | 10.29, 9.54 | 15.4 13.9 36.6 | 1051 |
| 112 | 5.42, 1.63 | 3.66, 2.35 | 1.55, 9.20 | 17.2 14.4 37.8 | 1363 |
| 116 | 5.01, 2.17 | 3.56, 1.72 | 1.11, 6.21 | 17.1 12.2 31.0 | 1228 |
| 120 | 5.25, 1.19 | 3.74, 1.23 | 1.86, 3.46 | 16.1 11.5 18.3 | 800 |
| 124 | 6.31, 1.25 | 4.51, 0.97 | 3.00, 2.37 | 19.1 13.6 13.3 | 580 |
| 128 | 7.08, 1.89 | 5.58, 1.28 | 4.24, 2.90 | 21.6 17.2 17.3 | 692 |
| 132 | 8.06, 4.09 | 6.35, 3.41 | 3.55, 3.87 | 26.4 22.4 19.7 | 1259 |
| 136 | 4.49, 5.93 | 3.35, 4.13 | 3.14, 2.21 | 26.7 20.6 12.9 | 1594 |
| 140 | 3.12, 4.22 | 2.61, 2.65 | 4.39, 1.62 | 20.9 14.0 14.3 | 1265 |
| 144 | 2.66, 2.41 | 3.03, 1.57 | 5.59, 2.25 | 13.0 10.3 18.6 | 957 |
| 148 | 3.92, 1.45 | 3.60, 1.30 | 5.93, 2.54 | 12.5 11.2 19.9 | 748 |
| 152 | 5.29, 1.75 | 4.47, 1.29 | 7.60, 4.71 | 17.0 13.9 26.7 | 953 |
| 156 | 5.90, 3.47 | 4.79, 2.22 | 3.44, 6.41 | 21.7 16.7 28.2 | 1677 |
| 160 | 2.67, 5.01 | 3.96, 2.79 | 4.55, 4.78 | 24.1 16.4 23.3 | 1945 |
| 164 | 2.38, 2.18 | 3.96, 2.00 | 4.03, 7.54 | 11.6 14.0 31.1 | 1816 |
| 168 | 3.29, 1.47 | 4.93, 2.66 | -0.06, 6.51 | 10.7 18.0 35.3 | 1962 |
| 172 | 4.01, 1.58 | 4.29, 4.56 | -0.61, 3.45 | 13.1 22.5 30.3 | 2026 |
| 176 | 4.14, 1.56 | 1.29, 3.59 | 0.49, 2.22 | 13.4 20.2 16.4 | 1804 |
| 180 | 4.81, 1.43 | 1.76, 1.67 | 1.34, 1.53 | 15.2 8.4 7.8 | 1123 |
| 184 | 6.00, 2.34 | 2.90, 1.28 | 2.50, 1.78 | 19.7 9.0 9.9 | 1057 |
| 188 | 4.96, 4.85 | 3.48, 2.01 | 1.81, 2.89 | 23.9 12.9 15.4 | 1896 |
| 192 | 3.02, 3.74 | 3.30, 2.09 | 1.55, 1.66 | 19.0 12.8 8.4 | 1687 |
| 196 | 3.18, 3.41 | 3.73, 3.45 | 2.05, 1.52 | 17.7 18.3 7.9 | 1794 |
| 200 | 2.86, 2.62 | 0.97, 3.45 | 2.53, 1.30 | 14.1 20.6 8.0 | 1890 |
| 204 | 3.96, 2.65 | 0.93, 2.09 | 3.04, 1.93 | 16.0 12.9 11.6 | 1697 |
| 208 | 4.09, 4.39 | 0.99, 1.14 | 3.09, 2.69 | 21.8 5.8 14.7 | 1914 |
| 212 | 2.06, 4.43 | 1.51, 0.69 | 1.09, 3.59 | 22.5 2.8 20.8 | 2324 |
| 216 | 1.85, 4.26 | 1.91, 0.55 | 0.44, 1.64 | 22.0 3.4 13.2 | 1964 |
| 220 | -0.45, 3.84 | 2.16, 0.74 | 1.06, 1.01 | 30.1 4.8 4.6 | 1995 |
| 224 | -0.35, 1.62 | 1.87, 0.64 | 1.19, 0.70 | 24.3 3.5 2.4 | 1447 |
| 228 | 0.46, 0.79 | 2.03, 0.30 | 1.52, 0.37 | 7.2 3.3 1.6 | 697 |
| 232 | 1.04, 0.47 | 2.25, 0.18 | 1.82, 0.24 | 1.3 4.1 2.4 | 364 |
| 236 | 1.45, 0.32 | 2.41, 0.13 | 2.04, 0.17 | 1.3 4.7 3.2 | 234 |
| 240 | 1.75, 0.24 | 2.54, 0.10 | 2.22, 0.14 | 2.1 5.3 3.9 | 171 |
| 244 | 1.98, 0.19 | 2.65, 0.09 | 2.36, 0.11 | 3.0 5.7 4.5 | 137 |
| 248 | 2.18, 0.17 | 2.75, 0.09 | 2.49, 0.10 | 3.8 6.1 5.0 | 119 |
| 252 | 2.35, 0.17 | 2.84, 0.10 | 2.59, 0.09 | 4.5 6.5 5.5 | 118 |
| 256 | 2.49, 0.21 | 2.93, 0.16 | 2.69, 0.10 | 5.1 6.9 5.9 | 155 |
| 260 | 2.48, 0.30 | 2.87, 0.25 | 2.74, 0.11 | 5.1 6.7 6.1 | 219 |
| 264 | 2.48, 0.18 | 2.83, 0.14 | 2.78, 0.08 | 5.0 6.5 6.3 | 134 |
| 268 | 2.58, 0.11 | 2.89, 0.08 | 2.85, 0.06 | 5.4 6.7 6.6 | 82.0 |
| 272 | 2.67, 0.08 | 2.96, 0.05 | 2.91, 0.05 | 5.8 7.0 6.8 | 61.1 |
| 276 | 2.75, 0.06 | 3.01, 0.04 | 2.97, 0.04 | 6.1 7.2 7.1 | 50.3 |
| 280 | 2.82, 0.05 | 3.05, 0.03 | 3.02, 0.04 | 6.4 7.4 7.3 | 43.5 |
| 284 | 2.87, 0.05 | 3.09, 0.03 | 3.06, 0.03 | 6.7 7.5 7.4 | 38.5 |
| 288 | 2.93, 0.04 | 3.12, 0.03 | 3.11, 0.03 | 6.9 7.7 7.6 | 34.8 |
| 292 | 2.97, 0.04 | 3.15, 0.02 | 3.14, 0.03 | 7.1 7.8 7.8 | 31.7 |
| 296 | 3.02, 0.03 | 3.18, 0.02 | 3.18, 0.03 | 7.2 7.9 7.9 | 29.2 |
| 300 | 3.05, 0.03 | 3.20, 0.02 | 3.21, 0.03 | 7.4 8.0 8.1 | 27.0 |

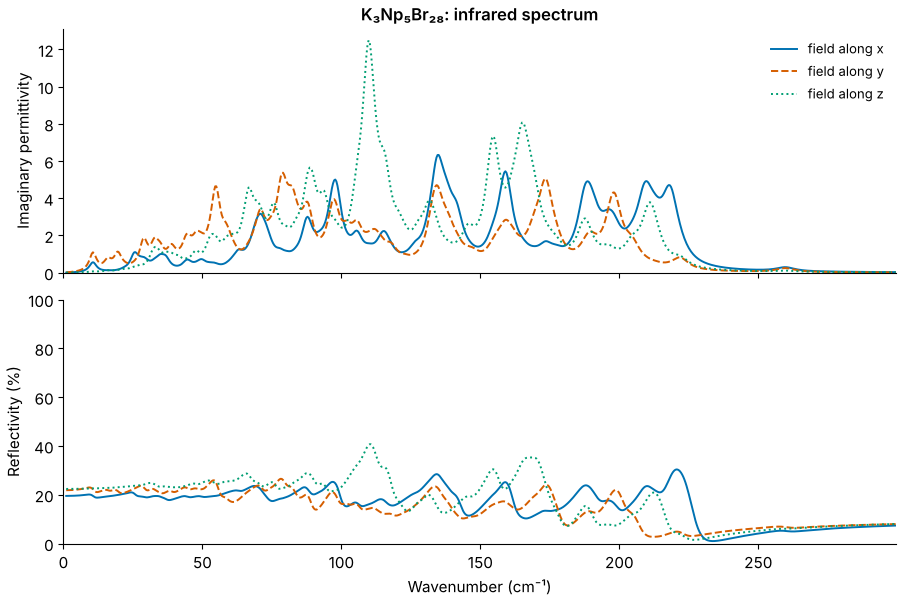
The imaginary permittivity (top) and the reflectivity at normal incidence (bottom) of polymorph S8 of K3Np5Br28, for light polarised along each Cartesian axis. Each line has an assumed width of 3 cm⁻¹ plus 2% of its frequency.

Without damping, the widest bands of negative permittivity are 218–227 cm⁻¹ along x; 198–202 cm⁻¹ along y; 211–217 cm⁻¹ along z (a break under 0.5 cm⁻¹ doesn't end one).

### Error bars

The whole strength is 3440 ± 4 km/mol per formula unit. Worked out again, it changes by 3.8 with the field's response from the other k-mesh.

The error bars are numerical, and rounded up. They leave out the functional's own error, which is usually the larger, and all effects of temperature.

### Limits

Widths are assumed. Overtones, combinations, free carriers and the shifts that a powder's grains cause are left out.

## Phonon polaritons: polymorph S8 of K3Np5Br28

The modes are from r²SCAN+rVV10 with a Hubbard U of 3.42 eV on Np, and the response to a field from HSE06, in our DFT code. The log of the vibrations tells of how the relaxation changed the structure, the spins and the U.

Light and a polar vibration of the same frequency mix into a phonon polariton. Its wave vector is k = 2πν√ε(ν), where ε(ν) is ε∞ plus each mode's S/(ν₀² − ν²). The strengths S follow from the Born charges and the modes, and are printed in the log of the infrared spectrum.

With ε∞ of 3.873, 3.794 and 4.025 along x, y and z, and without damping, these give the following. A dash marks a negative permittivity, at which no wave travels. Only the diagonal is used, which is approximate in a crystal of this low symmetry.

| cm⁻¹ | ε xx | ε yy | ε zz | k/2π along x, y, z's fields (cm⁻¹) |
| --- | --- | --- | --- | --- |
| 5.4 | 6.75 | 7.75 | 7.84 | 14 15 15 |
| 10.4 | 9.16 | 12.29 | 8.07 | 31 36 30 |
| 15.4 | 6.61 | 8.76 | 8.14 | 40 46 44 |
| 20.4 | 6.94 | 5.53 | 8.15 | 54 48 58 |
| 25.4 | 8.80 | 7.37 | 7.24 | 75 69 68 |
| 30.4 | 5.68 | 6.60 | 9.20 | 72 78 92 |
| 35.4 | 5.10 | 4.50 | 8.05 | 80 75 100 |
| 40.4 | 6.25 | 6.82 | 8.31 | 101 106 116 |
| 45.4 | 5.36 | 4.35 | 8.42 | 105 95 132 |
| 50.4 | 5.43 | 6.11 | 9.28 | 117 125 154 |
| 55.4 | 6.20 | -8.89 | -2.53 | 138 – – |
| 60.4 | 7.72 | 3.80 | 9.17 | 168 118 183 |
| 65.4 | 6.85 | 6.06 | 1.56 | 171 161 82 |
| 70.4 | 9.67 | 14.80 | 9.15 | 219 271 213 |
| 75.4 | 4.57 | 7.66 | 20.48 | 161 209 341 |
| 80.4 | 13.22 | 18.98 | 4.94 | 292 350 179 |
| 85.4 | 8.50 | 3.29 | 9.05 | 249 155 257 |
| 90.4 | 6.64 | 2.46 | 13.89 | 233 142 337 |
| 95.4 | 10.62 | 8.66 | 3.45 | 311 281 177 |
| 100.4 | 1.65 | 4.16 | 7.62 | 129 205 277 |
| 105.4 | 17.39 | 18.83 | 31.81 | 440 457 594 |
| 110.4 | 2.46 | 1.72 | -57.46 | 173 145 – |
| 115.4 | 11.51 | 2.43 | 23.88 | 391 180 564 |
| 120.4 | 5.54 | 3.57 | 16.37 | 283 228 487 |
| 125.4 | 7.98 | 4.91 | 4.03 | 354 278 252 |
| 130.4 | 10.09 | 7.81 | 8.84 | 414 364 388 |
| 135.4 | -6.80 | -4.11 | 0.99 | – – 135 |
| 140.4 | 5.10 | 2.20 | 4.58 | 317 208 300 |
| 145.4 | 5.84 | 8.84 | 40.94 | 352 432 930 |
| 150.4 | 4.95 | 4.05 | 8.51 | 335 303 439 |
| 155.4 | 5.85 | 6.17 | -14.37 | 376 386 – |
| 160.4 | -6.86 | 2.26 | 8.20 | – 241 459 |
| 165.4 | -0.60 | 3.43 | -42.66 | – 307 – |
| 170.4 | 3.59 | 3.50 | -7.99 | 323 319 – |
| 175.4 | 3.97 | 1.32 | 6.42 | 350 201 444 |
| 180.4 | 4.92 | 1.27 | 1.20 | 400 204 198 |
| 185.4 | 9.59 | 3.81 | 5.04 | 574 362 416 |
| 190.4 | -1.62 | -0.71 | 0.02 | – – 27 |
| 195.4 | 11.33 | 7.12 | 5.99 | 658 521 478 |
| 200.4 | 1.80 | -2.56 | 2.74 | 269 – 332 |
| 205.4 | 3.57 | -3.50 | -0.20 | 388 – – |
| 210.4 | -3.80 | 1.05 | 21.95 | – 216 986 |
| 215.4 | 3.11 | 1.77 | -1.13 | 380 287 – |
| 220.4 | -5.14 | 3.42 | 1.77 | – 408 293 |
| 225.4 | -0.64 | 1.52 | 0.99 | – 278 224 |
| 230.4 | 0.69 | 2.11 | 1.65 | 192 335 296 |
| 235.4 | 1.33 | 2.37 | 1.99 | 272 362 332 |
| 240.4 | 1.74 | 2.54 | 2.22 | 317 383 358 |
| 245.4 | 2.04 | 2.69 | 2.40 | 350 402 380 |
| 250.4 | 2.28 | 2.82 | 2.55 | 378 420 400 |
| 255.4 | 2.55 | 3.00 | 2.69 | 408 442 419 |
| 260.4 | 1.00 | 1.44 | 2.36 | 260 313 400 |
| 265.4 | 2.45 | 2.80 | 2.79 | 416 444 443 |
| 270.4 | 2.62 | 2.92 | 2.88 | 438 462 459 |
| 275.4 | 2.73 | 2.99 | 2.96 | 455 477 474 |
| 280.4 | 2.82 | 3.05 | 3.02 | 471 490 487 |
| 285.4 | 2.89 | 3.10 | 3.08 | 485 502 501 |
| 290.4 | 2.95 | 3.14 | 3.13 | 499 514 514 |
| 295.4 | 3.01 | 3.17 | 3.17 | 512 526 526 |
| 300.4 | 3.06 | 3.20 | 3.21 | 525 538 539 |
| 305.4 | 3.10 | 3.23 | 3.25 | 538 549 551 |
| 310.4 | 3.14 | 3.26 | 3.29 | 550 560 563 |
| 315.4 | 3.18 | 3.28 | 3.32 | 562 572 575 |
| 320.4 | 3.21 | 3.31 | 3.35 | 574 583 586 |
| 325.4 | 3.24 | 3.33 | 3.38 | 586 593 598 |

Where some of the whole tensor's principal values are negative and others positive the crystal is hyperbolic, and guides light on cones. These are the ranges over which the number of negative values stays the same, leaving out those narrower than 3 cm⁻¹:

| From (cm⁻¹) | To (cm⁻¹) | Signs |
| --- | --- | --- |
| 169 | 173 | one principal value negative |
| 198 | 203 | one principal value negative |
| 205 | 208 | one principal value negative |
| 214 | 218 | one principal value negative |
| 218 | 222 | one principal value negative |
| 224 | 227 | one principal value negative |

A flat face binds a surface polariton near where ε rises through −1, and a small sphere resonates where it rises through −2. Taking each axis as if it were isotropic, and leaving out crossings that lie within 1 cm⁻¹ of a mode with strength along that axis:

| Axis | ε = −1 (cm⁻¹) | ε = −2 (cm⁻¹) |
| --- | --- | --- |
| x | 100, 136, 143, 199, 214, 225 | 99, 136, 143, 223 |
| y | 136, 201, 206 | 136, 201, 206 |
| z | 113, 216 | 172, 215 |

With a break of under 0.5 cm⁻¹ taken as none, the widest band in which ε is under −1 is 218.3–224.6 cm⁻¹ along x, 198.0–201.2 cm⁻¹ along y and 110.1–113.2 cm⁻¹ along z. Such a band can end within 1 cm⁻¹ of a mode, and so at a crossing that the table leaves out.

Along z the end at 113.2 cm⁻¹ is only a weak mode's break. With breaks of under 2 cm⁻¹ passed over, as a little damping would close them, the band goes on to 118.3 cm⁻¹.

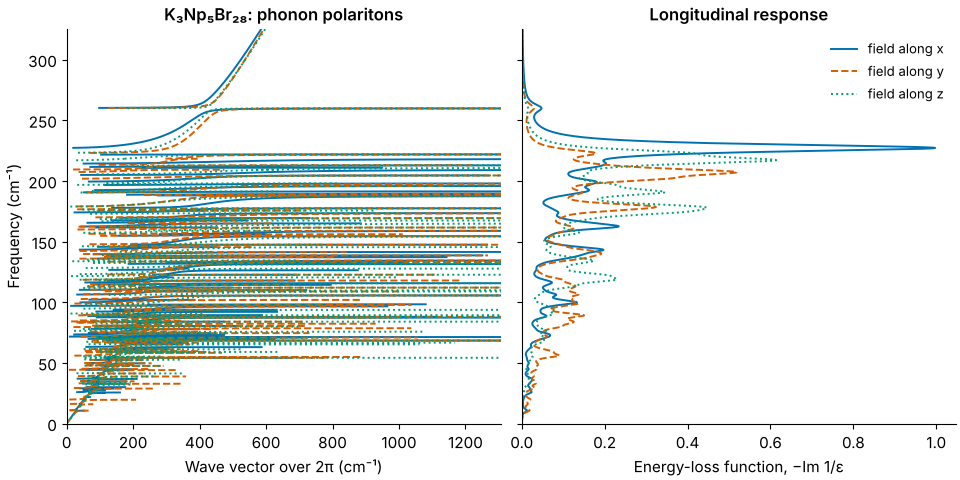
Left: the dispersion of light in polymorph S8 of K3Np5Br28, without damping, for a field along each Cartesian axis. No wave travels where a curve is missing. Right: the energy-loss function with the assumed widths, which peaks at the longitudinal frequencies.

The widest ranges over which it is hyperbolic without a break, on a grid with steps of 0.05 cm⁻¹, are 218–227, 209–218 and 174–181 cm⁻¹.

## Isotope shifts of the vibrations: polymorph S8 of K3Np5Br28

The modes are from r²SCAN+rVV10 with a Hubbard U of 3.42 eV on Np, in our DFT code. The log of the vibrations tells of how the relaxation changed the structure, the spins and the U.

Changing an isotope changes the masses and leaves the force constants alone, so the shifts show which atoms each line belongs to. The dynamical matrix was built again from the force constants that were calculated for the vibrations at Γ, with each of the elements below in turn given another mass, and modes were paired by the overlap of their eigenvectors. A star marks a pair whose squared overlap is under 0.7, where the new mass mixes neighbouring modes and the shift means little. The masses are physical constants.

| Element | Usual mass (amu) | Substituted mass (amu) |
| --- | --- | --- |
| K | 39.098 | 40.962 |
| Br | 79.904 | 80.916 |

| cm⁻¹ | Symmetry | K's share (%), and shift with ⁴¹K (cm⁻¹) | Br's share (%), and shift with ⁸¹Br (cm⁻¹) |
| --- | --- | --- | --- |
| 10.7 | A | 3, -0.01 | 80, -0.05 |
| 16.0 | A | 4, -0.02 | 75, -0.08 |
| 19.6 | A | 5, -0.02 | 81, -0.10 |
| 21.9 | A | 5, -0.02 | 83, -0.11 |
| 25.3 | A | 4, -0.02 | 81, -0.13 |
| 25.7 | A | 5, -0.03 | 63, -0.10 |
| 27.4 | A | 4, -0.03 | 79, -0.14 |
| 28.9 | A | 10, -0.07 | 69, -0.13 |
| 30.0 | A | 3, -0.03 | 86, -0.16 |
| 32.1 | A | 3, -0.02 | 88, -0.18 |
| 32.9 | A | 4, -0.03 | 83, -0.17 |
| 33.8 | A | 2, -0.01 | 75, -0.16 |
| 34.9 | A | 3, -0.02 | 81, -0.18 |
| 36.8 | A | 10, -0.09 | 81, -0.19 |
| 37.5 | A | 3, -0.02 | 81, -0.19 |
| 38.9 | A | 4, -0.04 | 87, -0.21 |
| 41.4 | A | 4, -0.04 | 87, -0.23 |
| 44.1 | A | 9, -0.09 | 83, -0.23 |
| 44.9 | A | 3, -0.03 | 74, -0.21 |
| 45.0 | A | 4, -0.05 | 87, -0.25 |
| 47.6 | A | 10, -0.11 | 80, -0.24 |
| 48.3 | A | 5, -0.06 | 78, -0.24 |
| 48.5 | A | 5, -0.05 | 75, -0.23 |
| 49.7 | A | 9, -0.10 | 76, -0.24 |
| 52.4 | A | 4, -0.05 | 85, -0.28 |
| 52.7 | A | 1, -0.01 | 92, -0.30 |
| 54.2 | A | 2, -0.02 | 86, -0.29 |
| 54.4 | A | 8, -0.10 | 69, -0.24 |
| 55.0 | A | 3, -0.04 | 86, -0.30 |
| 55.3 | A | 3, -0.04 | 88, -0.31 |
| 58.3 | A | 5, -0.08 | 80, -0.29 |
| 59.1 | A | 10, -0.14 | 68, -0.25 |
| 59.7 | A | 4, -0.05 | 87, -0.32 |
| 61.2 | A | 6, -0.08 | 78, -0.30 |
| 63.0 | A | 3, -0.05 | 77, -0.31 |
| 65.3 | A | 15, -0.23 | 74, -0.30 |
| 66.7 | A | 10, -0.17 | 79, -0.33 |
| 68.5 | A | 7, -0.12 | 79, -0.34 |
| 69.5 | A | 5, -0.08 | 81, -0.35 |
| 69.7 | A | 2, -0.04 | 84, -0.37 |
| 70.9 | A | 8, -0.15 | 76, -0.34 |
| 71.4 | A | 12, -0.20 | 81, -0.36 |
| 73.1 | A | 2, -0.04 | 86, -0.39 |
| 74.6 | A | 8, -0.17 | 75, -0.35 |
| 75.8 | A | 6, -0.10 | 85, -0.40 |
| 77.9 | A | 6, -0.20 | 78, -0.38 |
| 78.7 | A | 28, -0.43 | 55, -0.27 |
| 79.9 | A | 26, -0.54 | 58, -0.30 |
| 80.5 | A | 16, -0.25 | 67, -0.33 |
| 82.4 | A | 29, -0.57 | 66, -0.34 |
| 83.4 | A | 13, -0.24 | 68, -0.36 |
| 84.0 | A | 12, -0.24 | 73, -0.39 |
| 84.8 | A | 11, -0.20 | 79, -0.42 |
| 87.3 | A | 13, -0.26 | 80, -0.44 |
| 88.0 | A | 4, -0.07 | 88, -0.49 |
| 89.4 | A | 2, -0.04 | 89, -0.50 |
| 90.5 | A | 3, -0.07 | 81, -0.46 |
| 92.1 | A | 11, -0.21 | 79, -0.46 |
| 93.8 | A | 12, -0.29 | 72, -0.42 |
| 96.7 | A | 5, -0.13 | 85, -0.52 |
| 97.8 | A | 23, -0.55* | 65, -0.40 |
| 98.4 | A | 41, -0.81* | 52, -0.32 |
| 102.0 | A | 27, -0.65 | 68, -0.44 |
| 105.7 | A | 11, -0.31 | 86, -0.57 |
| 109.0 | A | 2, 0.02 | 94, -0.64 |
| 110.1 | A | 60, -1.55 | 38, -0.26 |
| 112.1 | A | 45, -1.15 | 53, -0.37 |
| 114.4 | A | 6, -0.22 | 91, -0.65 |
| 115.7 | A | 14, -0.38 | 83, -0.61 |
| 118.0 | A | 8, -0.23 | 90, -0.66 |
| 120.6 | A | 10, -0.34 | 87, -0.66 |
| 122.7 | A | 32, -0.73 | 66, -0.49 |
| 126.4 | A | 3, -0.08 | 87, -0.69 |
| 127.8 | A | 2, -0.08 | 90, -0.72 |
| 131.5 | A | 6, -0.67* | 87, -0.73 |
| 133.0 | A | 39, -1.08* | 58, -0.51 |
| 134.6 | A | 29, -0.49 | 64, -0.50 |
| 137.2 | A | 1, -0.03 | 93, -0.80 |
| 138.7 | A | 3, -0.07 | 86, -0.74 |
| 141.6 | A | 3, -0.08 | 93, -0.82 |
| 145.5 | A | 1, -0.04 | 92, -0.84 |
| 147.5 | A | 1, -0.04 | 95, -0.88 |
| 154.5 | A | 2, -0.10 | 74, -0.72 |
| 156.1 | A | 2, -0.22 | 94, -0.93 |
| 159.1 | A | 56, -2.00 | 40, -0.41 |
| 161.7 | A | 2, -0.05 | 77, -0.78 |
| 165.1 | A | 2, -0.06 | 84, -0.87 |
| 167.5 | A | 7, -0.23 | 75, -0.79 |
| 169.4 | A | 6, -0.19 | 78, -0.82 |
| 173.5 | A | 2, -0.07 | 83, -0.90 |
| 175.6 | A | 2, -0.07 | 76, -0.84 |
| 177.5 | A | 2, -0.07 | 71, -0.79 |
| 187.6 | A | 0, 0.00 | 79, -0.94 |
| 188.1 | A | 0, -0.01 | 82, -0.96 |
| 189.5 | A | 0, -0.01 | 79, -0.94 |
| 191.4 | A | 1, -0.03 | 83, -1.00 |
| 195.9 | A | 0, -0.01 | 82, -1.01 |
| 198.0 | A | 0, -0.01 | 75, -0.93 |
| 204.6 | A | 1, -0.03 | 62, -0.79 |
| 209.3 | A | 0, -0.01 | 72, -0.95 |
| 210.9 | A | 0, -0.01 | 73, -0.96 |
| 213.0 | A | 1, -0.04 | 67, -0.89 |
| 218.3 | A | 0, -0.01 | 66, -0.90 |
| 221.9 | A | 0, -0.01 | 95, -1.32 |
| 259.8 | A | 0, -0.01 | 99, -1.62 |

For a small change of mass, or a mode that the element dominates, and unless the mode mixes with a near one of its own symmetry, a shift is close to ω[√(1 − s(1 − m/m′)) − 1], where m and m′ are the two masses and s is the element's share of the kinetic energy. That is exact for a diatomic molecule, and for any mode to first order in the change of mass. For the mode at 159 cm⁻¹ (A) with ⁴¹K that is 159.1 × [√(1 − 0.560 × 0.0455) − 1] = -2.04 cm⁻¹, against -2.00 from the whole matrix. The shifts are harmonic, and leave out the change of volume and the disorder of a mixture of isotopes.

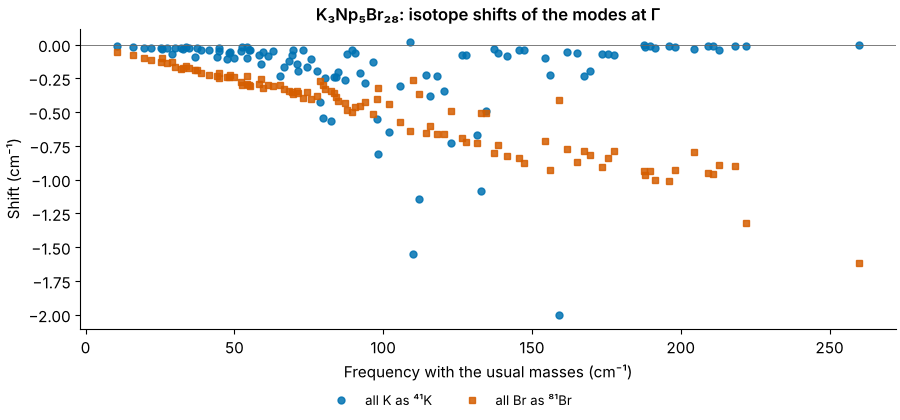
How far each real mode at Γ of polymorph S8 of K3Np5Br28 moves when all atoms of one element are given another isotope's mass.

